# Simulated properties of LuTiFeIrPt, polymorph F3

LuTiFeIrPt is treated as an alloy, with no charges. A structure search gave the polymorphs and their orderings their names. “The learned potential” is the interatomic potential of that search. PET-MAD and PET-OMat are open learned potentials, and are named wherever they're used. Our DFT code, like VASP, is a plane-wave DFT code. These logs supplement a report on the compound, whose other calculations supply the inputs that aren't derived here.

S230, an ordered state of polymorph F3, as relaxed in r²SCAN+rVV10 with no U, in fractional coordinates:
P1; a 6.520, b 8.577, c 11.984, α 100.3, β 97.9, γ 90.0
Lu 0.708 0.460 0.828
Lu 0.651 0.650 0.595
Lu 0.852 0.352 0.397
Lu 0.651 0.154 0.595
Lu 0.354 0.852 0.400
Lu 0.148 0.658 0.595
Lu 0.349 0.352 0.393
Lu 0.149 0.146 0.595
Ti 0.793 0.046 0.167
Ti 0.849 0.851 0.392
Ti 0.792 0.542 0.162
Ti 0.710 0.961 0.829
Ti 0.294 0.042 0.170
Ti 0.209 0.460 0.830
Ti 0.294 0.550 0.172
Ti 0.207 0.961 0.829
Fe 0.751 0.758 0.998
Fe 0.002 0.003 0.002
Fe 0.752 0.248 0.000
Fe 0.022 0.505 0.005
Fe 0.251 0.754 0.004
Fe 0.502 0.003 0.002
Fe 0.251 0.254 0.003
Fe 0.483 0.505 0.006
Ir 0.034 0.796 0.171
Ir 0.446 0.719 0.832
Ir 0.046 0.296 0.172
Ir 0.448 0.203 0.832
Ir 0.554 0.796 0.171
Ir 0.970 0.720 0.830
Ir 0.543 0.295 0.172
Ir 0.968 0.202 0.830
Pt 0.400 0.414 0.644
Pt 0.077 0.080 0.346
Pt 0.419 0.916 0.653
Pt 0.073 0.599 0.346
Pt 0.924 0.414 0.646
Pt 0.600 0.081 0.347
Pt 0.907 0.915 0.645
Pt 0.603 0.598 0.346
Lu has 14 or 15 neighbours at 2.71–3.62 Å (uncounted ones from 3.55); Ti has 12 to 14 neighbours at 2.46–3.60 Å (uncounted ones from 3.26); Fe has 6 to 12 neighbours at 2.46–2.97 Å (uncounted ones from 2.81); Ir has 8 to 11 neighbours at 2.54–3.26 Å (uncounted ones from 2.87, among them Ir); Pt has 7 neighbours at 2.61–2.96 Å (uncounted ones from 2.90, among them Ir).

F1-1, one ordering of polymorph F3, as relaxed in r²SCAN+rVV10 with no U, in fractional coordinates:
Immm; a 3.362, b 4.199, c 23.091, α 90.0, β 90.0, γ 90.0
Lu 4i 0.000 0.000 0.800
Ti 4j 0.000 0.500 0.918
Fe 2a 0.000 0.000 0.000
Fe 2c 0.500 0.500 0.000
Ir 4j 0.500 0.000 0.918
Pt 4i 0.000 0.000 0.671
Lu has 15 neighbours at 2.77–3.55 Å; Ti has 12 neighbours at 2.54–3.43 Å (uncounted ones from 3.36, among them Ti); Fe has 12 neighbours at 2.53–2.83 Å; Ir has 12 neighbours at 2.53–3.21 Å; Pt has 7 neighbours at 2.65–2.98 Å (uncounted ones from 2.94, among them Ir).

A calculation below may use another cell or other axes, or relax the structure again.

## The vibrations under pressure: polymorph F3 of LuTiFeIrPt

The state of this polymorph that was run is S230.

The modes are from r²SCAN+rVV10, in our DFT code. The log of the vibrations tells of the spins.

Pressure shortens bonds and usually raises their frequencies, and a mode that falls instead may point to a coming distortion. The elastic constants and the atoms' shifts under strain, from strained cells, gave the cell and the atoms for a small pressure of each sign. Each of those cells then had its force constants calculated as the relaxed one had, by displacements of 0.015 Å in r²SCAN+rVV10, in our DFT code.

The relaxed cell was strained in each of the six ways, in both senses, with the atoms held at their fractional places. The stress in GPa, positive in tension, and the forces in eV/Å are from r²SCAN+rVV10 on a mesh of 6×5×4 k-points. Shears are engineering strains, and tensors are listed as xx, yy, zz, yz, xz and xy. Our DFT code returned:

```
strain xx +1%
stress 2.1838 1.3061 1.1386 -0.0010 -0.0019 -0.0038
Ti1 0.00993 -0.01068 0.08294
Ti2 -0.00077 0.00053 0.01925
Ti3 0.00846 0.00778 0.06728
Ti4 0.01632 -0.00218 -0.07644
Ti5 -0.00757 -0.00691 0.06424
Ti6 -0.00792 -0.00232 -0.06966
Ti7 -0.00830 0.00624 0.05651
Ti8 -0.01434 0.00185 -0.06693
Fe1 0.00377 0.00208 -0.00401
Fe2 -0.00354 0.00041 0.00292
Fe3 0.00654 -0.00507 0.00236
Fe4 0.04953 0.00401 0.00641
Fe5 -0.00945 -0.00884 -0.00692
Fe6 0.00310 0.00096 0.00442
Fe7 -0.00671 0.00381 0.00795
Fe8 -0.03957 0.00244 0.00467
Lu1 0.00464 0.00186 -0.06115
Lu2 0.01122 0.00719 0.00397
Lu3 0.00335 -0.00079 -0.01188
Lu4 0.01058 -0.00672 0.00500
Lu5 0.00267 -0.00020 -0.01856
Lu6 -0.01254 0.01072 0.01299
Lu7 -0.00301 -0.00057 -0.00161
Lu8 -0.01101 -0.01088 0.01306
Ir1 -0.03954 0.00408 -0.07913
Ir2 -0.04725 0.01862 0.09665
Ir3 0.01261 -0.00370 -0.07330
Ir4 -0.04184 -0.02027 0.08837
Ir5 0.03698 0.00835 -0.08318
Ir6 0.04699 0.02532 0.07431
Ir7 -0.01535 -0.00783 -0.07858
Ir8 0.04043 -0.02356 0.06775
Pt1 -0.01315 0.00053 0.05337
Pt2 -0.02210 -0.01265 -0.05815
Pt3 0.00569 0.00133 0.04511
Pt4 -0.02889 0.01369 -0.05627
Pt5 0.01571 0.00032 0.05573
Pt6 0.01850 -0.01100 -0.05525
Pt7 -0.00091 0.00042 0.02194
Pt8 0.02669 0.01154 -0.05626

strain xx -1%
stress -1.9419 -2.1423 -1.4112 -0.0032 -0.0064 -0.0023
Ti1 -0.00151 0.00014 -0.05688
Ti2 0.00477 0.00438 0.03630
Ti3 -0.00269 0.00071 -0.05453
Ti4 -0.00784 -0.00024 0.04892
Ti5 0.00221 0.02292 -0.05229
Ti6 0.00204 -0.00933 0.03567
Ti7 0.00204 -0.02308 -0.05248
Ti8 0.00667 0.00880 0.04311
Fe1 -0.00063 -0.01661 -0.00582
Fe2 0.00431 -0.00031 -0.00497
Fe3 -0.00012 0.01603 -0.00856
Fe4 -0.04883 0.00060 -0.00593
Fe5 0.00173 0.00653 -0.00675
Fe6 -0.00381 0.00127 -0.00689
Fe7 0.00107 -0.00855 -0.01361
Fe8 0.04712 -0.00052 -0.00393
Lu1 -0.00089 -0.00161 0.04305
Lu2 -0.01147 -0.01144 -0.02345
Lu3 -0.00130 -0.00137 0.04510
Lu4 -0.00935 0.01156 -0.02439
Lu5 -0.00322 -0.00062 0.05489
Lu6 0.00823 -0.00023 -0.03853
Lu7 0.00381 0.00231 0.04412
Lu8 0.00762 0.00154 -0.03729
Ir1 0.05186 -0.00210 0.09601
Ir2 0.03934 -0.01951 -0.09639
Ir3 -0.01847 0.00227 0.08203
Ir4 0.03671 0.01922 -0.09196
Ir5 -0.05335 -0.00002 0.08926
Ir6 -0.03928 -0.02866 -0.07756
Ir7 0.01688 0.00210 0.08441
Ir8 -0.03744 0.02743 -0.08040
Pt1 0.01027 -0.00125 -0.03111
Pt2 0.01841 0.00619 0.04143
Pt3 0.00511 0.00293 -0.03150
Pt4 0.01918 -0.00927 0.03859
Pt5 -0.00838 -0.00068 -0.03690
Pt6 -0.01862 0.00696 0.04093
Pt7 -0.00338 0.00202 -0.01581
Pt8 -0.01878 -0.01059 0.03410

strain yy +1%
stress 1.8516 2.2395 1.1488 -0.0046 -0.0059 -0.0026
Ti1 -0.00079 -0.02517 0.00599
Ti2 0.00356 -0.00107 -0.05548
Ti3 0.00007 0.02393 0.01505
Ti4 0.00509 0.00390 -0.01097
Ti5 0.00170 0.02231 -0.00233
Ti6 0.00139 -0.00548 -0.02357
Ti7 -0.00058 -0.02208 -0.00322
Ti8 -0.00334 0.00635 -0.01690
Fe1 -0.00032 -0.00182 0.00446
Fe2 0.00686 -0.00019 -0.00192
Fe3 0.00055 0.00173 -0.00566
Fe4 0.02201 0.00315 0.02579
Fe5 -0.00126 -0.00523 0.00036
Fe6 -0.00633 0.00087 -0.00152
Fe7 0.00007 0.00024 -0.00627
Fe8 -0.02003 0.00187 0.02452
Lu1 -0.00092 -0.00418 -0.01855
Lu2 0.00268 0.01487 0.06414
Lu3 -0.00156 0.00215 -0.06222
Lu4 0.00460 -0.01440 0.06443
Lu5 -0.00033 0.00317 -0.05481
Lu6 -0.00502 -0.00068 0.06465
Lu7 0.00345 -0.00214 -0.04461
Lu8 -0.00617 0.00159 0.06439
Ir1 -0.00057 0.00034 0.04032
Ir2 -0.00015 0.01554 -0.02377
Ir3 -0.02228 -0.00038 0.01814
Ir4 0.00801 -0.01834 -0.01911
Ir5 0.00012 0.00294 0.03593
Ir6 -0.00133 0.01827 -0.01113
Ir7 0.02008 -0.00136 0.01995
Ir8 -0.00947 -0.02139 -0.01258
Pt1 -0.01397 -0.00069 -0.01946
Pt2 -0.01019 -0.00988 -0.00581
Pt3 -0.00061 0.00248 0.00175
Pt4 -0.01478 0.00921 -0.00441
Pt5 0.01564 -0.00021 -0.02169
Pt6 0.00820 -0.01005 -0.00472
Pt7 0.00273 0.00136 -0.01486
Pt8 0.01321 0.00848 -0.00431

strain yy -1%
stress -1.5884 -3.1242 -1.4133 0.0011 -0.0024 -0.0033
Ti1 0.00435 0.01264 0.01231
Ti2 -0.00092 0.00646 0.10942
Ti3 0.00249 -0.01306 -0.00497
Ti4 -0.00102 -0.00510 -0.01109
Ti5 -0.00265 -0.01411 0.00633
Ti6 -0.00370 -0.00682 -0.00552
Ti7 -0.00230 0.01330 0.00232
Ti8 0.00048 0.00592 0.00201
Fe1 0.00053 -0.00978 -0.00792
Fe2 -0.00653 0.00046 0.00134
Fe3 0.00279 0.00677 -0.00276
Fe4 -0.01457 0.00136 -0.02485
Fe5 -0.00309 0.00591 -0.01036
Fe6 0.00717 0.00134 0.00395
Fe7 -0.00247 -0.00799 -0.00048
Fe8 0.01742 0.00007 -0.02242
Lu1 0.00250 0.00349 0.00078
Lu2 -0.00321 -0.01960 -0.08317
Lu3 0.00295 -0.00507 0.09450
Lu4 -0.00335 0.01981 -0.08260
Lu5 0.00012 -0.00482 0.08688
Lu6 0.00092 0.01380 -0.09025
Lu7 -0.00220 0.00482 0.08376
Lu8 0.00268 -0.01377 -0.08795
Ir1 0.00591 0.00021 -0.02750
Ir2 -0.01136 -0.01977 0.01655
Ir3 0.01779 -0.00038 -0.01013
Ir4 -0.01517 0.02063 0.01133
Ir5 -0.00861 0.00234 -0.03179
Ir6 0.01247 -0.02454 0.00635
Ir7 -0.02012 -0.00223 -0.01276
Ir8 0.01452 0.02741 0.00120
Pt1 0.00834 0.00019 0.04439
Pt2 0.00416 0.00246 -0.00864
Pt3 0.01373 0.00166 0.01239
Pt4 0.00075 -0.00375 -0.01193
Pt5 -0.00582 -0.00004 0.04313
Pt6 -0.00537 0.00542 -0.00768
Pt7 -0.00906 0.00111 0.02134
Pt8 -0.00058 -0.00682 -0.01559

strain zz +1%
stress 1.4393 0.8657 2.3815 -0.0012 -0.0039 -0.0030
Ti1 0.00283 -0.00901 0.07397
Ti2 0.00543 0.00310 -0.00286
Ti3 0.00123 0.00750 0.07009
Ti4 -0.00432 0.00114 -0.07082
Ti5 -0.00141 0.00231 0.05243
Ti6 -0.00293 -0.00781 -0.05359
Ti7 -0.00119 -0.00404 0.02069
Ti8 0.00557 0.00844 -0.06088
Fe1 -0.00068 -0.00580 0.02930
Fe2 -0.00547 0.00066 0.00053
Fe3 0.00065 0.00243 0.00083
Fe4 -0.00345 0.00263 0.01484
Fe5 -0.00132 0.00425 -0.02634
Fe6 0.00570 0.00168 0.00388
Fe7 -0.00018 -0.00846 -0.01394
Fe8 0.00593 0.00165 0.01542
Lu1 0.00297 -0.00034 -0.08408
Lu2 -0.00436 -0.00636 -0.02909
Lu3 -0.00127 -0.00267 0.02118
Lu4 -0.00192 0.00659 -0.03112
Lu5 -0.00299 -0.00164 0.02459
Lu6 0.00218 0.01142 -0.02637
Lu7 0.00214 0.00228 0.00278
Lu8 0.00130 -0.01121 -0.02848
Ir1 0.01424 0.00468 -0.03656
Ir2 -0.01152 0.02308 0.05613
Ir3 0.00454 -0.00333 -0.03413
Ir4 -0.01455 -0.02513 0.05724
Ir5 -0.01623 0.00679 -0.03851
Ir6 0.01102 0.01415 0.05180
Ir7 -0.00658 -0.00508 -0.03275
Ir8 0.01324 -0.01605 0.04950
Pt1 0.00784 -0.00018 0.06279
Pt2 -0.01291 -0.01932 -0.06711
Pt3 0.00751 0.00214 0.07025
Pt4 -0.01009 0.01902 -0.06502
Pt5 -0.00440 0.00032 0.05701
Pt6 0.01062 -0.01871 -0.06537
Pt7 -0.00596 0.00088 0.09902
Pt8 0.00878 0.01794 -0.06728

strain zz -1%
stress -1.1106 -1.7018 -2.7667 -0.0023 -0.0049 -0.0028
Ti1 0.00010 -0.01050 -0.06326
Ti2 -0.00276 0.00171 0.05452
Ti3 0.00091 0.01013 -0.06812
Ti4 0.00843 -0.00012 0.05370
Ti5 0.00092 0.00342 -0.05455
Ti6 0.00164 -0.00461 0.02966
Ti7 -0.00138 -0.00298 -0.02567
Ti8 -0.00830 0.00448 0.04960
Fe1 0.00025 -0.00557 -0.03357
Fe2 0.00513 0.00011 -0.00054
Fe3 0.00239 0.00600 -0.01139
Fe4 0.00862 0.00162 -0.01329
Fe5 -0.00245 -0.00646 0.02210
Fe6 -0.00405 0.00091 -0.00095
Fe7 -0.00183 0.00337 0.00614
Fe8 -0.00676 0.00011 -0.01271
Lu1 -0.00183 -0.00171 0.07227
Lu2 0.00393 0.00258 0.01762
Lu3 0.00243 0.00039 0.00504
Lu4 0.00334 -0.00208 0.02057
Lu5 0.00278 0.00042 0.00143
Lu6 -0.00638 0.00084 0.00797
Lu7 -0.00050 -0.00001 0.03263
Lu8 -0.00507 0.00013 0.01197
Ir1 -0.01234 -0.00437 0.05083
Ir2 -0.00030 -0.02864 -0.06648
Ir3 -0.01082 0.00348 0.04434
Ir4 0.00737 0.02774 -0.06658
Ir5 0.01174 -0.00185 0.04437
Ir6 0.00002 -0.02131 -0.05812
Ir7 0.00838 0.00216 0.04297
Ir8 -0.00823 0.02190 -0.06095
Pt1 -0.01635 -0.00052 -0.03945
Pt2 0.00546 0.01312 0.05287
Pt3 0.00571 0.00224 -0.05856
Pt4 -0.00605 -0.01482 0.04922
Pt5 0.01671 -0.00067 -0.03786
Pt6 -0.00631 0.01503 0.05317
Pt7 -0.00061 0.00162 -0.09871
Pt8 0.00606 -0.01735 0.04778

strain yz +2%
stress 0.1884 -0.4492 -0.1483 1.7660 -0.0027 -0.0022
Ti1 0.00167 -0.06506 0.02559
Ti2 0.00178 0.02877 0.02741
Ti3 0.00094 -0.03936 -0.01191
Ti4 0.00255 0.04613 -0.01229
Ti5 -0.00034 -0.02992 -0.00434
Ti6 -0.00007 0.03803 -0.01504
Ti7 -0.00123 -0.02392 0.00154
Ti8 -0.00224 0.03863 -0.00672
Fe1 -0.00092 -0.03041 -0.00514
Fe2 0.00560 0.00570 -0.00242
Fe3 0.00254 0.00271 0.00066
Fe4 0.00177 0.04723 0.00175
Fe5 -0.00130 0.03063 -0.00042
Fe6 -0.00538 0.00589 -0.00078
Fe7 -0.00168 0.00885 -0.00768
Fe8 0.00046 0.04312 0.00253
Lu1 0.00061 0.06532 -0.00686
Lu2 0.01498 0.02605 -0.03001
Lu3 0.00031 -0.02495 0.00663
Lu4 -0.01357 0.03067 0.01496
Lu5 -0.00056 -0.01627 0.01062
Lu6 -0.01711 0.03678 0.00375
Lu7 0.00056 0.00251 0.02126
Lu8 0.01308 0.02455 -0.02401
Ir1 0.00783 0.04000 0.00947
Ir2 -0.00124 -0.02894 0.03663
Ir3 -0.00876 0.00522 -0.00113
Ir4 -0.00924 -0.02488 -0.04302
Ir5 -0.00989 0.04137 0.00478
Ir6 0.00123 -0.02465 0.02860
Ir7 0.00732 0.00570 -0.00006
Ir8 0.00722 -0.01561 -0.03677
Pt1 -0.00429 -0.06891 0.00858
Pt2 -0.02339 -0.01267 -0.01749
Pt3 0.00764 -0.02059 0.00044
Pt4 0.01026 -0.00409 0.01757
Pt5 0.00558 -0.06981 0.00585
Pt6 0.02375 -0.01076 -0.01566
Pt7 -0.00462 -0.05759 -0.00266
Pt8 -0.01186 -0.00553 0.01575

strain yz -2%
stress 0.1832 -0.4374 -0.1504 -1.7688 -0.0037 -0.0033
Ti1 0.00180 0.04579 -0.00942
Ti2 0.00092 -0.02355 0.01766
Ti3 0.00169 0.05657 0.02004
Ti4 0.00283 -0.04415 -0.01039
Ti5 -0.00065 0.03473 0.00434
Ti6 -0.00205 -0.05085 -0.01338
Ti7 -0.00160 0.01753 -0.00373
Ti8 -0.00157 -0.02476 -0.01090
Fe1 0.00079 0.01769 0.00745
Fe2 -0.00440 -0.00536 0.00281
Fe3 0.00117 0.00737 -0.00958
Fe4 0.00889 -0.04220 -0.00301
Fe5 -0.00291 -0.03225 -0.00544
Fe6 0.00527 -0.00369 0.00418
Fe7 -0.00108 -0.01436 -0.00079
Fe8 -0.00663 -0.04085 -0.00282
Lu1 0.00105 -0.06798 -0.00954
Lu2 -0.01399 -0.02868 0.01465
Lu3 0.00122 0.02210 0.01799
Lu4 0.01623 -0.02700 -0.02876
Lu5 0.00001 0.01515 0.01842
Lu6 0.01202 -0.02201 -0.02349
Lu7 0.00016 -0.00024 0.01286
Lu8 -0.01766 -0.03822 0.00625
Ir1 -0.00788 -0.03984 -0.00251
Ir2 -0.01225 0.02214 -0.04329
Ir3 0.00495 -0.00481 0.00846
Ir4 0.00012 0.02854 0.03863
Ir5 0.00752 -0.03693 -0.00530
Ir6 0.01120 0.01591 -0.03318
Ir7 -0.00774 -0.00852 0.00772
Ir8 -0.00036 0.02240 0.02816
Pt1 -0.00399 0.06828 0.00579
Pt2 0.01508 0.00760 0.01847
Pt3 0.00719 0.02473 0.00021
Pt4 -0.02739 0.00703 -0.01902
Pt5 0.00596 0.06937 0.00530
Pt6 -0.01815 0.00843 0.01893
Pt7 -0.00384 0.06005 -0.00347
Pt8 0.02802 0.00475 -0.02034

strain xz +2%
stress 0.1370 -0.3793 -0.1904 -0.0010 1.3958 -0.0023
Ti1 0.06492 -0.00771 0.00701
Ti2 -0.02937 0.00222 0.03218
Ti3 0.04616 0.00685 0.00362
Ti4 -0.05353 0.00210 -0.01286
Ti5 0.03582 0.00198 -0.00114
Ti6 -0.03227 -0.00557 -0.01341
Ti7 0.03147 -0.00224 -0.00233
Ti8 -0.02274 0.00574 0.00120
Fe1 0.02058 -0.00445 -0.00125
Fe2 -0.00339 0.00548 0.01168
Fe3 0.00628 0.00264 -0.00317
Fe4 -0.01304 -0.00361 -0.04204
Fe5 -0.00767 -0.00048 0.00003
Fe6 0.00495 -0.00443 -0.01435
Fe7 0.00883 -0.00189 -0.00358
Fe8 -0.01557 0.00588 0.03986
Lu1 -0.03361 -0.00204 0.00014
Lu2 0.05972 0.00849 -0.01119
Lu3 -0.06339 -0.00107 0.01662
Lu4 0.06277 -0.00827 -0.00844
Lu5 -0.07932 -0.00084 0.00915
Lu6 0.07787 -0.00550 -0.00897
Lu7 -0.05974 0.00125 0.02158
Lu8 0.07836 0.00624 -0.00996
Ir1 -0.11249 -0.00004 0.01954
Ir2 0.09163 0.00490 -0.04028
Ir3 -0.08439 -0.00215 0.04439
Ir4 0.08664 -0.00647 -0.05542
Ir5 -0.10696 0.00252 0.00858
Ir6 0.08435 -0.01025 0.01096
Ir7 -0.07853 0.00043 -0.01839
Ir8 0.08116 0.00960 0.02479
Pt1 0.04602 -0.00012 0.04496
Pt2 -0.05341 -0.01732 -0.01220
Pt3 0.03276 0.00234 0.00117
Pt4 -0.05534 0.01581 0.00353
Pt5 0.06479 -0.00041 -0.03747
Pt6 -0.04429 0.01123 0.01123
Pt7 -0.00048 0.00128 -0.00597
Pt8 -0.03554 -0.01223 -0.00981

strain xz -2%
stress 0.1281 -0.3719 -0.1920 -0.0025 -1.4048 -0.0032
Ti1 -0.06004 -0.00825 0.00443
Ti2 0.03231 0.00248 0.01917
Ti3 -0.04250 0.00754 -0.00048
Ti4 0.05917 0.00134 -0.00020
Ti5 -0.03776 0.00378 0.00365
Ti6 0.03034 -0.00633 -0.00791
Ti7 -0.03544 -0.00399 -0.00091
Ti8 0.01842 0.00696 -0.01707
Fe1 -0.01976 -0.00171 -0.00195
Fe2 0.00282 -0.00580 -0.01379
Fe3 -0.00198 0.00068 -0.00490
Fe4 0.01902 0.00753 0.04100
Fe5 0.00285 -0.00312 -0.00147
Fe6 -0.00304 0.00593 0.01371
Fe7 -0.01254 0.00000 -0.00475
Fe8 0.01472 -0.00443 -0.04041
Lu1 0.03487 -0.00174 -0.00612
Lu2 -0.05947 -0.01209 -0.00387
Lu3 0.06545 -0.00127 0.01523
Lu4 -0.06099 0.01275 -0.00559
Lu5 0.07875 -0.00028 0.01995
Lu6 -0.08262 0.01771 -0.01408
Lu7 0.06020 0.00091 0.02026
Lu8 -0.08247 -0.01729 -0.01090
Ir1 0.11578 0.00069 0.01382
Ir2 -0.10236 -0.00820 0.01014
Ir3 0.07937 0.00159 -0.01861
Ir4 -0.09517 0.00691 0.02741
Ir5 0.09987 0.00323 0.01537
Ir6 -0.07377 0.00497 -0.03513
Ir7 0.07920 -0.00443 0.04352
Ir8 -0.07477 -0.00580 -0.05388
Pt1 -0.05711 -0.00061 -0.03916
Pt2 0.04511 0.00915 0.01214
Pt3 -0.01970 0.00175 -0.00390
Pt4 0.03717 -0.00970 -0.00592
Pt5 -0.04982 0.00008 0.03943
Pt6 0.04955 -0.01674 -0.00950
Pt7 -0.00613 0.00096 -0.00218
Pt8 0.05243 0.01476 0.00342

strain xy +2%
stress 0.1093 -0.5021 -0.1093 -0.0014 -0.0038 1.8546
Ti1 -0.01768 -0.00742 0.00785
Ti2 -0.00084 0.00536 0.02952
Ti3 0.01996 0.00805 0.00328
Ti4 0.00642 0.01086 -0.01188
Ti5 -0.00396 0.00048 0.00137
Ti6 -0.00196 -0.00679 -0.01400
Ti7 0.00386 -0.00369 0.00031
Ti8 -0.00369 -0.00181 -0.01005
Fe1 0.01745 -0.00568 0.00003
Fe2 0.00048 0.00981 0.00403
Fe3 -0.01284 0.00840 -0.00354
Fe4 0.00073 0.02689 -0.00188
Fe5 -0.00304 -0.00384 -0.00061
Fe6 0.00059 -0.00791 -0.00044
Fe7 -0.00064 -0.00514 -0.00543
Fe8 -0.00152 -0.02175 0.00487
Lu1 0.00098 -0.00213 -0.00877
Lu2 0.00777 -0.00092 -0.00106
Lu3 0.00097 -0.00412 0.01788
Lu4 -0.00737 0.00633 -0.02210
Lu5 0.00040 0.00001 0.01775
Lu6 0.00994 0.00435 -0.02634
Lu7 -0.00012 0.00481 0.02108
Lu8 -0.01380 -0.01096 -0.00291
Ir1 0.00269 -0.02577 0.01137
Ir2 -0.01434 0.00945 -0.00687
Ir3 -0.00554 -0.01159 -0.00767
Ir4 0.00407 0.01306 0.00522
Ir5 0.00086 0.02893 -0.01085
Ir6 0.00438 -0.01408 0.00334
Ir7 -0.00529 0.01010 0.01023
Ir8 0.00472 -0.01037 -0.00912
Pt1 -0.00453 -0.02871 0.01545
Pt2 -0.00397 -0.00017 -0.01953
Pt3 0.00687 -0.00821 0.01225
Pt4 -0.00742 0.00146 -0.00257
Pt5 0.00624 0.02944 0.01457
Pt6 0.00475 -0.00655 0.00055
Pt7 -0.00294 0.00911 0.00663
Pt8 0.00733 0.00061 -0.02197

strain xy -2%
stress 0.1126 -0.5035 -0.1088 -0.0024 -0.0048 -1.8610
Ti1 0.02152 -0.00966 0.00758
Ti2 0.00328 -0.00058 0.02873
Ti3 -0.01744 0.00743 0.00267
Ti4 -0.00110 -0.00956 -0.01026
Ti5 0.00268 0.00236 0.00037
Ti6 -0.00132 -0.00617 -0.01413
Ti7 -0.00689 -0.00075 0.00026
Ti8 -0.00079 0.01535 -0.00896
Fe1 -0.01712 -0.00880 0.00192
Fe2 -0.00051 -0.00900 -0.00195
Fe3 0.01698 0.00363 -0.00528
Fe4 0.00387 -0.02268 0.00483
Fe5 -0.00154 0.00273 -0.00321
Fe6 -0.00017 0.01038 0.00506
Fe7 -0.00223 -0.00081 -0.00273
Fe8 0.00208 0.02323 -0.00075
Lu1 0.00143 -0.00010 -0.00982
Lu2 -0.00843 -0.00448 -0.02287
Lu3 0.00086 0.00148 0.01823
Lu4 0.00835 -0.00018 -0.00040
Lu5 -0.00061 -0.00181 0.01860
Lu6 -0.01360 0.00991 -0.00423
Lu7 0.00111 -0.00199 0.02096
Lu8 0.01077 -0.00218 -0.02554
Ir1 -0.00173 0.02549 -0.00603
Ir2 0.00192 -0.01273 0.00302
Ir3 0.00203 0.01253 0.00956
Ir4 -0.01194 -0.01300 -0.00708
Ir5 -0.00440 -0.02437 0.00823
Ir6 0.00746 0.00687 -0.00685
Ir7 0.00447 -0.01247 -0.00750
Ir8 0.00150 0.01596 0.00140
Pt1 -0.00527 0.02794 0.01608
Pt2 -0.00437 -0.00685 -0.00105
Pt3 0.00720 0.01247 0.01158
Pt4 -0.01020 0.00376 -0.01976
Pt5 0.00778 -0.02974 0.01448
Pt6 0.00030 0.00228 -0.01880
Pt7 -0.00490 -0.00668 0.00729
Pt8 0.00895 0.00072 -0.00366
```

### The squeezed cell

Its vectors, as rows in Å, are:

```
 6.4975   0.0003  -0.0004
-0.0007   8.5169  -0.0006
-1.6424  -2.1300  11.6256
```

It returned this stress in GPa, positive in tension:

```
-1.9779  -0.0010   0.0011
-0.0010  -1.8717  -0.0025
 0.0011  -0.0025  -1.9173
```

So its pressure is +1.9224 GPa from the relaxed cell's -0.0001, at a volume -1.20% from it. The largest force left on an atom is 16.8 meV/Å. Its displaced cells returned these forces in eV/Å, with the shifts in Å:

```
at rest
Ti1 0.00634 0.00554 0.01384
Ti2 0.00103 -0.00074 0.00306
Ti3 0.00460 -0.00582 0.01242
Ti4 0.00522 0.00236 -0.01160
Ti5 -0.00579 0.00174 0.01565
Ti6 -0.00481 0.00029 -0.01302
Ti7 -0.00441 -0.00175 0.01202
Ti8 -0.00563 -0.00050 -0.01294
Fe1 0.00366 -0.00274 -0.00388
Fe2 0.00091 0.00018 -0.00232
Fe3 0.00420 0.00021 0.00036
Fe4 -0.00097 0.00143 -0.00194
Fe5 -0.00492 -0.00137 -0.00225
Fe6 -0.00195 0.00010 -0.00588
Fe7 -0.00429 0.00023 0.00077
Fe8 0.00486 0.00116 -0.00269
Lu1 0.00291 -0.00137 -0.00405
Lu2 0.00152 0.00042 -0.00274
Lu3 0.00078 0.00023 0.00240
Lu4 0.00141 -0.00011 -0.00177
Lu5 -0.00049 -0.00081 0.00395
Lu6 -0.00187 -0.00082 -0.00292
Lu7 -0.00089 0.00031 0.00310
Lu8 -0.00134 0.00070 -0.00183
Ir1 0.00042 0.00095 -0.00540
Ir2 -0.00146 0.00552 0.01395
Ir3 0.00408 -0.00037 -0.00488
Ir4 -0.00262 -0.00570 0.01237
Ir5 -0.00166 0.00221 -0.00611
Ir6 0.00235 0.00396 0.00494
Ir7 -0.00390 -0.00206 -0.00667
Ir8 0.00280 -0.00405 0.00409
Pt1 0.00035 0.00001 -0.00011
Pt2 0.00122 -0.00010 -0.00469
Pt3 -0.00019 -0.00038 0.00445
Pt4 0.00096 0.00093 -0.00433
Pt5 0.00024 -0.00003 0.00111
Pt6 -0.00189 -0.00008 -0.00446
Pt7 0.00042 -0.00033 0.00217
Pt8 -0.00115 0.00065 -0.00417

Ti1 moved by 0.01500 0.00000 0.00000
Ti1 -0.14917 0.00552 0.01297
Ti2 -0.00260 -0.00071 0.00327
Ti3 -0.00025 -0.00584 0.01243
Ti4 0.00249 0.00241 -0.01175
Ti5 0.03345 0.00170 0.01550
Ti6 -0.00370 0.00028 -0.01299
Ti7 0.00853 -0.00175 0.01206
Ti8 0.00102 -0.00050 -0.01313
Fe1 -0.00220 -0.00271 -0.00389
Fe2 0.01281 0.00021 -0.01516
Fe3 -0.00234 0.00017 0.00034
Fe4 -0.00152 0.00135 -0.00023
Fe5 -0.00072 -0.00142 -0.00238
Fe6 0.00936 0.00000 0.00697
Fe7 0.00023 0.00030 0.00072
Fe8 0.00422 0.00125 -0.00452
Lu1 0.00173 -0.00136 -0.00395
Lu2 0.00193 0.00042 -0.00304
Lu3 -0.00324 0.00024 0.00248
Lu4 0.00064 -0.00042 -0.00516
Lu5 0.00504 -0.00086 0.00352
Lu6 -0.00180 -0.00080 -0.00274
Lu7 0.00454 0.00030 0.00315
Lu8 -0.00290 0.00098 0.00164
Ir1 0.01318 -0.01106 -0.00299
Ir2 -0.00147 0.00421 0.01314
Ir3 0.01488 0.00968 -0.00179
Ir4 -0.00268 -0.00435 0.01168
Ir5 0.01104 0.01351 -0.00855
Ir6 0.00233 0.00537 0.00570
Ir7 0.00644 -0.01139 -0.00979
Ir8 0.00289 -0.00560 0.00471
Pt1 -0.00016 0.00001 -0.00060
Pt2 0.02154 -0.00046 0.02185
Pt3 -0.00099 -0.00034 0.00489
Pt4 0.00111 0.00048 -0.00669
Pt5 0.00022 0.00002 0.00176
Pt6 0.01749 0.00041 -0.02950
Pt7 -0.00001 -0.00038 0.00189
Pt8 -0.00133 0.00112 -0.00183

Ti1 moved by -0.01500 0.00000 0.00000
Ti1 0.16187 0.00583 0.01311
Ti2 0.00466 -0.00080 0.00284
Ti3 0.00945 -0.00578 0.01246
Ti4 0.00794 0.00231 -0.01151
Ti5 -0.04505 0.00168 0.01568
Ti6 -0.00592 0.00030 -0.01316
Ti7 -0.01734 -0.00171 0.01195
Ti8 -0.01229 -0.00048 -0.01296
Fe1 0.00952 -0.00257 -0.00365
Fe2 -0.01053 0.00011 0.01005
Fe3 0.01073 -0.00001 0.00069
Fe4 -0.00038 0.00153 -0.00364
Fe5 -0.00913 -0.00134 -0.00218
Fe6 -0.01375 0.00017 -0.01920
Fe7 -0.00880 0.00016 0.00074
Fe8 0.00546 0.00109 -0.00085
Lu1 0.00411 -0.00139 -0.00411
Lu2 0.00111 0.00043 -0.00244
Lu3 0.00481 0.00020 0.00226
Lu4 0.00224 0.00019 0.00173
Lu5 -0.00603 -0.00085 0.00443
Lu6 -0.00195 -0.00083 -0.00312
Lu7 -0.00633 0.00038 0.00312
Lu8 0.00017 0.00042 -0.00521
Ir1 -0.01179 0.01211 -0.00775
Ir2 -0.00148 0.00685 0.01472
Ir3 -0.00607 -0.00954 -0.00793
Ir4 -0.00260 -0.00707 0.01305
Ir5 -0.01493 -0.00996 -0.00362
Ir6 0.00239 0.00258 0.00418
Ir7 -0.01490 0.00817 -0.00353
Ir8 0.00274 -0.00252 0.00345
Pt1 0.00086 -0.00002 0.00035
Pt2 -0.01857 0.00018 -0.03010
Pt3 0.00061 -0.00040 0.00400
Pt4 0.00078 0.00137 -0.00198
Pt5 0.00027 -0.00008 0.00046
Pt6 -0.02180 -0.00064 0.02170
Pt7 0.00087 -0.00028 0.00248
Pt8 -0.00094 0.00017 -0.00651

Ti1 moved by 0.00000 0.01500 0.00000
Ti1 0.00622 -0.13124 0.01458
Ti2 0.00099 0.00426 -0.00864
Ti3 0.00460 0.00662 0.01237
Ti4 0.00535 0.00232 -0.01130
Ti5 -0.00580 -0.00646 0.01588
Ti6 -0.00482 0.00105 -0.01274
Ti7 -0.00448 0.02173 0.01266
Ti8 -0.00572 -0.00309 -0.01284
Fe1 0.00361 0.01251 0.01842
Fe2 0.00035 0.00313 -0.00174
Fe3 0.00432 0.01722 -0.02284
Fe4 -0.00100 -0.00246 -0.00183
Fe5 -0.00508 0.00048 0.00111
Fe6 -0.00139 0.00290 -0.00520
Fe7 -0.00419 0.00187 -0.00316
Fe8 0.00498 -0.00285 -0.00264
Lu1 0.00289 -0.00032 -0.00389
Lu2 0.00153 0.00041 -0.00257
Lu3 0.00080 0.00659 0.01588
Lu4 0.00150 -0.00040 -0.00211
Lu5 -0.00049 -0.00145 0.00089
Lu6 -0.00190 -0.00072 -0.00310
Lu7 -0.00088 -0.00061 0.00678
Lu8 -0.00143 0.00058 -0.00192
Ir1 -0.01656 0.01872 -0.00746
Ir2 -0.00161 0.00526 0.01313
Ir3 0.02259 0.01665 -0.00393
Ir4 -0.00281 -0.00542 0.01281
Ir5 0.01580 0.02040 -0.00860
Ir6 0.00240 0.00393 0.00429
Ir7 -0.02265 0.01510 -0.00558
Ir8 0.00298 -0.00346 0.00451
Pt1 0.00037 -0.00023 -0.00039
Pt2 -0.00061 0.00101 -0.00605
Pt3 -0.00023 -0.00041 0.00466
Pt4 0.00143 -0.00194 -0.00379
Pt5 0.00027 -0.00020 0.00078
Pt6 -0.00009 0.00110 -0.00566
Pt7 0.00047 -0.00030 0.00286
Pt8 -0.00166 -0.00225 -0.00362

Ti1 moved by 0.00000 -0.01500 0.00000
Ti1 0.00648 0.14295 0.01378
Ti2 0.00108 -0.00580 0.01504
Ti3 0.00461 -0.01848 0.01238
Ti4 0.00509 0.00235 -0.01171
Ti5 -0.00578 0.01001 0.01535
Ti6 -0.00480 -0.00045 -0.01333
Ti7 -0.00434 -0.02533 0.01132
Ti8 -0.00556 0.00207 -0.01280
Fe1 0.00372 -0.01834 -0.02683
Fe2 0.00151 -0.00278 -0.00310
Fe3 0.00409 -0.01651 0.02314
Fe4 -0.00091 0.00533 -0.00196
Fe5 -0.00477 -0.00314 -0.00575
Fe6 -0.00257 -0.00269 -0.00676
Fe7 -0.00439 -0.00148 0.00470
Fe8 0.00472 0.00517 -0.00265
Lu1 0.00294 -0.00240 -0.00419
Lu2 0.00150 0.00042 -0.00288
Lu3 0.00077 -0.00607 -0.01083
Lu4 0.00133 0.00017 -0.00143
Lu5 -0.00049 -0.00008 0.00707
Lu6 -0.00184 -0.00093 -0.00272
Lu7 -0.00091 0.00114 -0.00051
Lu8 -0.00125 0.00082 -0.00175
Ir1 0.01873 -0.01813 -0.00320
Ir2 -0.00133 0.00568 0.01474
Ir3 -0.01308 -0.01624 -0.00582
Ir4 -0.00247 -0.00585 0.01183
Ir5 -0.02047 -0.01730 -0.00348
Ir6 0.00231 0.00390 0.00554
Ir7 0.01348 -0.01808 -0.00776
Ir8 0.00266 -0.00452 0.00357
Pt1 0.00032 0.00025 0.00014
Pt2 0.00291 -0.00121 -0.00328
Pt3 -0.00014 -0.00036 0.00419
Pt4 0.00046 0.00380 -0.00493
Pt5 0.00023 0.00015 0.00141
Pt6 -0.00355 -0.00125 -0.00321
Pt7 0.00037 -0.00036 0.00142
Pt8 -0.00061 0.00354 -0.00476

Ti1 moved by -0.00206 -0.00268 0.01461
Ti1 0.02792 0.03032 -0.14638
Ti2 0.00159 -0.01424 0.01484
Ti3 0.00524 -0.00794 0.01074
Ti4 0.00568 0.00193 -0.00518
Ti5 -0.01112 0.00331 0.00735
Ti6 -0.00490 -0.00008 -0.01149
Ti7 -0.00615 -0.00537 0.01139
Ti8 -0.00640 0.00018 -0.01019
Fe1 0.00441 0.00961 0.00333
Fe2 -0.01566 -0.00056 0.01920
Fe3 0.00492 -0.01873 0.01623
Fe4 0.00107 0.00190 -0.00011
Fe5 -0.00551 0.00247 -0.00415
Fe6 0.01160 -0.00069 0.01288
Fe7 -0.00491 -0.00395 0.00018
Fe8 0.00295 0.00173 -0.00039
Lu1 0.00307 -0.00134 -0.00403
Lu2 0.00154 0.00079 -0.00240
Lu3 0.00145 0.01303 0.01358
Lu4 0.00239 -0.00015 0.00390
Lu5 -0.00123 -0.01055 0.00579
Lu6 -0.00195 -0.00051 -0.00298
Lu7 -0.00182 0.00859 0.00385
Lu8 -0.00200 0.00061 0.00204
Ir1 -0.00104 0.00068 -0.00373
Ir2 -0.00257 0.00314 0.01214
Ir3 -0.00416 -0.00696 -0.00197
Ir4 -0.00297 -0.00335 0.01063
Ir5 -0.00380 -0.00117 -0.00350
Ir6 0.00324 0.00103 0.00292
Ir7 0.00152 -0.00600 -0.00294
Ir8 0.00318 -0.00123 0.00192
Pt1 0.00049 -0.00036 -0.00136
Pt2 0.02909 0.00025 0.02474
Pt3 -0.00029 0.00021 0.00129
Pt4 0.00113 0.00192 -0.00492
Pt5 0.00022 -0.00026 -0.00005
Pt6 -0.03539 0.00029 0.03202
Pt7 0.00054 -0.00012 0.00018
Pt8 -0.00131 0.00159 -0.00536

Ti1 moved by 0.00206 0.00268 -0.01461
Ti1 -0.01480 -0.01941 0.17154
Ti2 0.00053 0.01237 -0.00831
Ti3 0.00396 -0.00374 0.01405
Ti4 0.00473 0.00282 -0.01789
Ti5 -0.00052 0.00021 0.02401
Ti6 -0.00471 0.00065 -0.01460
Ti7 -0.00266 0.00180 0.01260
Ti8 -0.00483 -0.00116 -0.01558
Fe1 0.00288 -0.01517 -0.01100
Fe2 0.01856 0.00088 -0.02487
Fe3 0.00343 0.01958 -0.01570
Fe4 -0.00296 0.00100 -0.00382
Fe5 -0.00431 -0.00530 -0.00033
Fe6 -0.01640 0.00088 -0.02536
Fe7 -0.00363 0.00445 0.00136
Fe8 0.00672 0.00063 -0.00503
Lu1 0.00275 -0.00143 -0.00395
Lu2 0.00149 0.00004 -0.00308
Lu3 0.00015 -0.01226 -0.00856
Lu4 0.00045 -0.00007 -0.00730
Lu5 0.00019 0.00878 0.00216
Lu6 -0.00180 -0.00113 -0.00287
Lu7 0.00000 -0.00784 0.00237
Lu8 -0.00068 0.00078 -0.00561
Ir1 0.00188 0.00114 -0.00698
Ir2 -0.00037 0.00788 0.01567
Ir3 0.01249 0.00644 -0.00763
Ir4 -0.00235 -0.00803 0.01404
Ir5 0.00037 0.00539 -0.00866
Ir6 0.00147 0.00692 0.00692
Ir7 -0.00945 0.00203 -0.01029
Ir8 0.00250 -0.00690 0.00622
Pt1 0.00021 0.00037 0.00111
Pt2 -0.02543 -0.00050 -0.03292
Pt3 -0.00006 -0.00097 0.00756
Pt4 0.00079 -0.00006 -0.00372
Pt5 0.00027 0.00020 0.00225
Pt6 0.02987 -0.00047 -0.03897
Pt7 0.00028 -0.00053 0.00411
Pt8 -0.00098 -0.00029 -0.00295

Ti2 moved by 0.01500 0.00000 0.00000
Ti1 0.00271 0.00548 0.01388
Ti2 -0.14597 -0.00073 0.00124
Ti3 0.00117 -0.00576 0.01271
Ti4 0.00393 0.00240 -0.01147
Ti5 0.00112 0.00175 0.01568
Ti6 -0.00466 0.00027 -0.01310
Ti7 0.00245 -0.00177 0.01185
Ti8 -0.00770 -0.00048 -0.01303
Fe1 0.00297 -0.00271 -0.00375
Fe2 0.00140 -0.00055 -0.00155
Fe3 0.00428 0.00017 0.00049
Fe4 -0.00101 0.00201 -0.00134
Fe5 -0.00202 -0.00134 -0.00237
Fe6 -0.00254 0.00086 -0.00661
Fe7 -0.00513 0.00020 0.00068
Fe8 0.00461 0.00052 -0.00335
Lu1 0.00339 -0.00137 -0.00407
Lu2 0.00316 0.00429 -0.00711
Lu3 -0.00662 0.00021 0.00258
Lu4 0.00303 -0.00403 -0.00613
Lu5 0.06303 -0.00087 0.00395
Lu6 -0.00019 -0.00519 0.00216
Lu7 0.00557 0.00039 0.00297
Lu8 0.00058 0.00509 0.00329
Ir1 0.00118 0.00092 -0.00331
Ir2 -0.00161 0.00544 0.01394
Ir3 0.00389 -0.00032 -0.00003
Ir4 -0.00277 -0.00569 0.01215
Ir5 -0.00061 0.00226 -0.00837
Ir6 0.00101 0.00399 0.00496
Ir7 -0.00387 -0.00208 -0.01164
Ir8 0.00143 -0.00390 0.00429
Pt1 0.00004 -0.00002 -0.00017
Pt2 0.01675 0.01233 -0.00778
Pt3 -0.00143 -0.00036 0.00454
Pt4 0.01681 -0.01218 -0.00752
Pt5 0.00072 -0.00002 0.00138
Pt6 0.01284 -0.01145 -0.00155
Pt7 0.01430 -0.00044 0.00259
Pt8 0.01380 0.01267 -0.00110

Ti2 moved by -0.01500 0.00000 0.00000
Ti1 0.00997 0.00557 0.01384
Ti2 0.14811 -0.00077 0.00555
Ti3 0.00803 -0.00586 0.01215
Ti4 0.00653 0.00231 -0.01178
Ti5 -0.01270 0.00179 0.01553
Ti6 -0.00497 0.00032 -0.01295
Ti7 -0.01126 -0.00181 0.01213
Ti8 -0.00360 -0.00053 -0.01290
Fe1 0.00435 -0.00277 -0.00402
Fe2 0.00043 0.00090 -0.00306
Fe3 0.00411 0.00024 0.00022
Fe4 -0.00091 0.00086 -0.00252
Fe5 -0.00781 -0.00141 -0.00212
Fe6 -0.00140 -0.00066 -0.00513
Fe7 -0.00345 0.00025 0.00087
Fe8 0.00509 0.00181 -0.00203
Lu1 0.00245 -0.00136 -0.00404
Lu2 -0.00013 -0.00354 0.00172
Lu3 0.00819 0.00025 0.00230
Lu4 -0.00020 0.00390 0.00271
Lu5 -0.06407 -0.00079 0.00402
Lu6 -0.00356 0.00347 -0.00791
Lu7 -0.00736 0.00023 0.00322
Lu8 -0.00326 -0.00360 -0.00684
Ir1 -0.00007 0.00098 -0.00749
Ir2 -0.00131 0.00560 0.01390
Ir3 0.00417 -0.00043 -0.00974
Ir4 -0.00248 -0.00569 0.01255
Ir5 -0.00302 0.00216 -0.00387
Ir6 0.00369 0.00391 0.00490
Ir7 -0.00382 -0.00204 -0.00172
Ir8 0.00419 -0.00416 0.00388
Pt1 0.00066 0.00004 -0.00007
Pt2 -0.01362 -0.01163 -0.00186
Pt3 0.00107 -0.00041 0.00427
Pt4 -0.01423 0.01315 -0.00140
Pt5 -0.00023 -0.00003 0.00084
Pt6 -0.01730 0.01220 -0.00763
Pt7 -0.01350 -0.00022 0.00194
Pt8 -0.01674 -0.01227 -0.00748

Ti2 moved by 0.00000 0.01500 0.00000
Ti1 0.00639 0.01057 0.00103
Ti2 0.00106 -0.14578 0.00408
Ti3 0.00459 -0.00110 0.02406
Ti4 0.00528 0.00208 -0.01201
Ti5 -0.00580 0.00179 0.00552
Ti6 -0.00480 0.00056 -0.01225
Ti7 -0.00444 -0.00170 0.02178
Ti8 -0.00558 -0.00009 -0.01339
Fe1 0.00381 -0.00338 -0.00398
Fe2 0.00101 0.00048 -0.00227
Fe3 0.00406 0.00093 0.00058
Fe4 -0.00117 0.00169 -0.00196
Fe5 -0.00516 -0.00197 -0.00230
Fe6 -0.00208 0.00073 -0.00575
Fe7 -0.00411 0.00067 0.00087
Fe8 0.00510 0.00157 -0.00268
Lu1 0.00289 -0.00130 -0.00393
Lu2 0.00535 0.00507 -0.00971
Lu3 0.00077 0.01285 0.00210
Lu4 -0.00257 0.00477 0.00546
Lu5 -0.00046 -0.01058 0.00401
Lu6 -0.00644 0.00434 -0.01069
Lu7 -0.00087 0.01397 0.00298
Lu8 0.00340 0.00632 0.00620
Ir1 0.00055 0.00289 -0.00558
Ir2 -0.00145 0.00574 0.01385
Ir3 0.00424 -0.00463 -0.00485
Ir4 -0.00246 -0.00561 0.01232
Ir5 -0.00178 0.00416 -0.00618
Ir6 0.00227 0.00593 0.00378
Ir7 -0.00400 -0.00620 -0.00657
Ir8 0.00263 -0.00213 0.00533
Pt1 0.00036 0.00021 -0.00025
Pt2 0.02375 0.02274 -0.00944
Pt3 -0.00029 -0.00099 0.00459
Pt4 -0.02054 0.02349 0.00052
Pt5 0.00023 0.00012 0.00092
Pt6 -0.02462 0.02310 -0.00942
Pt7 0.00047 0.00504 0.00235
Pt8 0.02048 0.02362 0.00087

Ti2 moved by 0.00000 -0.01500 0.00000
Ti1 0.00630 0.00052 0.02648
Ti2 0.00097 0.14439 0.00377
Ti3 0.00461 -0.01054 0.00057
Ti4 0.00516 0.00264 -0.01120
Ti5 -0.00579 0.00170 0.02561
Ti6 -0.00483 0.00002 -0.01381
Ti7 -0.00437 -0.00181 0.00209
Ti8 -0.00570 -0.00090 -0.01251
Fe1 0.00350 -0.00209 -0.00373
Fe2 0.00081 -0.00013 -0.00238
Fe3 0.00433 -0.00051 0.00017
Fe4 -0.00075 0.00118 -0.00193
Fe5 -0.00468 -0.00079 -0.00217
Fe6 -0.00184 -0.00052 -0.00603
Fe7 -0.00446 -0.00022 0.00066
Fe8 0.00460 0.00076 -0.00270
Lu1 0.00295 -0.00144 -0.00418
Lu2 -0.00245 -0.00434 0.00442
Lu3 0.00081 -0.01241 0.00276
Lu4 0.00527 -0.00489 -0.00881
Lu5 -0.00048 0.00898 0.00388
Lu6 0.00284 -0.00608 0.00505
Lu7 -0.00092 -0.01337 0.00324
Lu8 -0.00593 -0.00482 -0.00966
Ir1 0.00048 -0.00099 -0.00532
Ir2 -0.00148 0.00529 0.01403
Ir3 0.00394 0.00388 -0.00495
Ir4 -0.00280 -0.00578 0.01242
Ir5 -0.00173 0.00026 -0.00616
Ir6 0.00243 0.00199 0.00608
Ir7 -0.00381 0.00207 -0.00683
Ir8 0.00300 -0.00596 0.00284
Pt1 0.00034 -0.00019 0.00003
Pt2 -0.01995 -0.02159 -0.00034
Pt3 -0.00008 0.00022 0.00431
Pt4 0.02383 -0.02305 -0.00961
Pt5 0.00026 -0.00017 0.00131
Pt6 0.01947 -0.02186 0.00010
Pt7 0.00036 -0.00571 0.00213
Pt8 -0.02415 -0.02378 -0.00963

Ti2 moved by -0.00206 -0.00268 0.01461
Ti1 0.00705 -0.00665 0.02540
Ti2 0.01904 0.02496 -0.05621
Ti3 0.00511 0.00335 0.01811
Ti4 0.00281 0.00201 -0.00737
Ti5 -0.00684 0.00019 0.01941
Ti6 -0.00502 0.00046 -0.01264
Ti7 -0.00538 -0.00012 0.01182
Ti8 -0.00335 -0.00063 -0.00986
Fe1 0.00388 -0.00301 0.00072
Fe2 0.00085 0.00056 -0.00348
Fe3 0.00435 0.00028 0.00052
Fe4 -0.00090 0.00081 -0.00336
Fe5 -0.00537 -0.00159 0.00138
Fe6 -0.00182 0.00022 -0.00726
Fe7 -0.00430 0.00044 0.00063
Fe8 0.00483 0.00073 -0.00376
Lu1 0.00287 -0.00120 -0.00390
Lu2 -0.00295 -0.00774 0.00448
Lu3 0.00180 -0.00191 0.00096
Lu4 -0.00172 0.00644 0.00264
Lu5 -0.00958 0.00085 -0.00250
Lu6 0.00322 -0.00864 0.00384
Lu7 -0.00182 -0.00216 0.00022
Lu8 0.00215 0.00677 0.00187
Ir1 0.00929 0.00057 -0.00681
Ir2 -0.00200 0.00535 0.01364
Ir3 0.00383 0.00052 -0.00462
Ir4 -0.00287 -0.00551 0.01222
Ir5 -0.01083 0.00203 -0.00707
Ir6 0.00281 0.00671 0.00391
Ir7 -0.00373 -0.00140 -0.00515
Ir8 0.00300 -0.00731 0.00263
Pt1 0.00039 -0.00006 -0.00119
Pt2 -0.01516 -0.01525 0.00357
Pt3 0.00026 -0.00025 0.00440
Pt4 -0.00809 0.00879 0.00238
Pt5 0.00028 -0.00008 0.00122
Pt6 0.01052 -0.01228 0.00280
Pt7 -0.00022 -0.00127 -0.00498
Pt8 0.00367 0.00501 0.00141

Ti2 moved by 0.00206 0.00268 -0.01461
Ti1 0.00563 0.01820 0.00188
Ti2 -0.01722 -0.02710 0.06277
Ti3 0.00406 -0.01528 0.00653
Ti4 0.00761 0.00270 -0.01578
Ti5 -0.00471 0.00338 0.01193
Ti6 -0.00460 0.00013 -0.01343
Ti7 -0.00341 -0.00344 0.01229
Ti8 -0.00791 -0.00037 -0.01603
Fe1 0.00343 -0.00246 -0.00856
Fe2 0.00093 -0.00021 -0.00112
Fe3 0.00405 0.00015 0.00021
Fe4 -0.00103 0.00206 -0.00051
Fe5 -0.00444 -0.00118 -0.00593
Fe6 -0.00206 -0.00001 -0.00448
Fe7 -0.00427 0.00003 0.00092
Fe8 0.00489 0.00159 -0.00161
Lu1 0.00296 -0.00153 -0.00421
Lu2 0.00574 0.00822 -0.00978
Lu3 -0.00025 0.00239 0.00382
Lu4 0.00442 -0.00645 -0.00614
Lu5 0.00858 -0.00246 0.01039
Lu6 -0.00673 0.00673 -0.00958
Lu7 0.00005 0.00278 0.00590
Lu8 -0.00471 -0.00522 -0.00555
Ir1 -0.00833 0.00133 -0.00452
Ir2 -0.00092 0.00569 0.01422
Ir3 0.00431 -0.00125 -0.00512
Ir4 -0.00239 -0.00589 0.01250
Ir5 0.00738 0.00239 -0.00571
Ir6 0.00188 0.00122 0.00599
Ir7 -0.00404 -0.00271 -0.00820
Ir8 0.00261 -0.00080 0.00556
Pt1 0.00031 0.00010 0.00096
Pt2 0.01793 0.01555 -0.01298
Pt3 -0.00059 -0.00052 0.00449
Pt4 0.00991 -0.00697 -0.01097
Pt5 0.00021 0.00004 0.00100
Pt6 -0.01439 0.01231 -0.01170
Pt7 0.00098 0.00052 0.01019
Pt8 -0.00582 -0.00367 -0.00966

Ti3 moved by 0.01500 0.00000 0.00000
Ti1 0.00150 0.00553 0.01385
Ti2 -0.00240 -0.00075 0.00311
Ti3 -0.14742 -0.00583 0.01129
Ti4 0.00417 0.00230 -0.01163
Ti5 0.00797 0.00178 0.01559
Ti6 0.00303 0.00026 -0.01305
Ti7 0.03391 -0.00172 0.01200
Ti8 -0.00529 -0.00049 -0.01291
Fe1 -0.00069 -0.00279 -0.00381
Fe2 0.00066 0.00031 -0.00022
Fe3 -0.00077 0.00028 0.00046
Fe4 0.00916 0.00119 -0.01402
Fe5 -0.00022 -0.00138 -0.00238
Fe6 -0.00233 -0.00006 -0.00800
Fe7 0.00063 0.00017 0.00070
Fe8 0.01466 0.00152 0.00935
Lu1 0.00064 -0.00135 -0.00401
Lu2 0.00050 0.00069 -0.00616
Lu3 -0.00321 0.00022 0.00280
Lu4 0.00173 -0.00008 -0.00214
Lu5 0.00500 -0.00077 0.00388
Lu6 -0.00311 -0.00110 0.00057
Lu7 0.00441 0.00027 0.00281
Lu8 -0.00133 0.00071 -0.00155
Ir1 0.01228 0.01095 -0.00326
Ir2 -0.00092 0.00666 0.01389
Ir3 0.01383 -0.00871 -0.00200
Ir4 -0.00218 -0.00676 0.01240
Ir5 0.01006 -0.00710 -0.00828
Ir6 0.00322 0.00290 0.00488
Ir7 0.00535 0.00559 -0.00957
Ir8 0.00349 -0.00295 0.00393
Pt1 -0.00043 -0.00001 0.00022
Pt2 0.00132 0.00034 -0.00704
Pt3 -0.00079 -0.00033 0.00380
Pt4 0.01931 0.00151 0.01909
Pt5 -0.00003 -0.00004 0.00090
Pt6 -0.00200 -0.00054 -0.00214
Pt7 -0.00003 -0.00037 0.00285
Pt8 0.01637 -0.00002 -0.02619

Ti3 moved by -0.01500 0.00000 0.00000
Ti1 0.01120 0.00553 0.01390
Ti2 0.00446 -0.00072 0.00301
Ti3 0.15659 -0.00605 0.01218
Ti4 0.00626 0.00242 -0.01150
Ti5 -0.01954 0.00167 0.01566
Ti6 -0.01265 0.00031 -0.01329
Ti7 -0.04274 -0.00169 0.01206
Ti8 -0.00598 -0.00051 -0.01307
Fe1 0.00802 -0.00289 -0.00376
Fe2 0.00123 0.00003 -0.00441
Fe3 0.00917 0.00041 0.00052
Fe4 -0.01065 0.00172 0.00970
Fe5 -0.00962 -0.00137 -0.00219
Fe6 -0.00166 0.00025 -0.00374
Fe7 -0.00920 0.00027 0.00075
Fe8 -0.00539 0.00085 -0.01517
Lu1 0.00519 -0.00139 -0.00420
Lu2 0.00259 0.00012 0.00078
Lu3 0.00478 0.00025 0.00197
Lu4 0.00110 -0.00013 -0.00139
Lu5 -0.00598 -0.00078 0.00406
Lu6 -0.00069 -0.00054 -0.00634
Lu7 -0.00620 0.00028 0.00346
Lu8 -0.00134 0.00068 -0.00212
Ir1 -0.01089 -0.00823 -0.00746
Ir2 -0.00203 0.00439 0.01399
Ir3 -0.00503 0.00713 -0.00772
Ir4 -0.00308 -0.00462 0.01231
Ir5 -0.01394 0.01236 -0.00387
Ir6 0.00148 0.00502 0.00497
Ir7 -0.01379 -0.01056 -0.00373
Ir8 0.00213 -0.00513 0.00424
Pt1 0.00112 0.00005 -0.00045
Pt2 0.00110 -0.00054 -0.00234
Pt3 0.00042 -0.00045 0.00506
Pt4 -0.01694 0.00041 -0.02675
Pt5 0.00054 -0.00001 0.00136
Pt6 -0.00177 0.00039 -0.00679
Pt7 0.00088 -0.00030 0.00149
Pt8 -0.01910 0.00139 0.01885

Ti3 moved by 0.00000 0.01500 0.00000
Ti1 0.00631 0.01820 0.01394
Ti2 0.00108 0.00400 0.01361
Ti3 0.00473 -0.13693 0.01175
Ti4 0.00505 0.00331 -0.01174
Ti5 -0.00572 0.02633 0.01498
Ti6 -0.00483 -0.00223 -0.01278
Ti7 -0.00434 -0.01006 0.01177
Ti8 -0.00552 0.00044 -0.01282
Fe1 0.00367 0.01353 -0.02437
Fe2 0.00100 -0.00366 -0.00237
Fe3 0.00411 0.01787 0.02078
Fe4 -0.00043 0.00520 -0.00280
Fe5 -0.00475 -0.00002 -0.00547
Fe6 -0.00203 -0.00380 -0.00596
Fe7 -0.00447 0.00175 0.00450
Fe8 0.00435 0.00491 -0.00363
Lu1 0.00295 -0.00131 -0.00397
Lu2 0.00151 0.00005 -0.00286
Lu3 0.00077 0.00601 -0.00922
Lu4 0.00131 0.00000 -0.00142
Lu5 -0.00050 -0.00159 0.00704
Lu6 -0.00184 -0.00114 -0.00289
Lu7 -0.00090 -0.00063 -0.00050
Lu8 -0.00125 0.00083 -0.00155
Ir1 0.01743 0.01843 -0.00364
Ir2 -0.00113 0.00530 0.01438
Ir3 -0.01182 0.01392 -0.00552
Ir4 -0.00244 -0.00652 0.01205
Ir5 -0.01913 0.01977 -0.00398
Ir6 0.00209 0.00390 0.00520
Ir7 0.01213 0.01230 -0.00715
Ir8 0.00259 -0.00481 0.00380
Pt1 0.00029 -0.00006 0.00013
Pt2 0.00070 -0.00299 -0.00519
Pt3 -0.00010 -0.00050 0.00415
Pt4 0.00247 0.00183 -0.00303
Pt5 0.00027 0.00000 0.00136
Pt6 -0.00134 -0.00305 -0.00497
Pt7 0.00036 -0.00020 0.00141
Pt8 -0.00261 0.00161 -0.00303

Ti3 moved by 0.00000 -0.01500 0.00000
Ti1 0.00638 -0.00689 0.01366
Ti2 0.00098 -0.00545 -0.00725
Ti3 0.00447 0.12470 0.01361
Ti4 0.00539 0.00141 -0.01145
Ti5 -0.00587 -0.02275 0.01629
Ti6 -0.00479 0.00281 -0.01298
Ti7 -0.00448 0.00650 0.01220
Ti8 -0.00576 -0.00145 -0.01309
Fe1 0.00366 -0.01860 0.01599
Fe2 0.00083 0.00399 -0.00218
Fe3 0.00429 -0.01782 -0.02046
Fe4 -0.00137 -0.00234 -0.00127
Fe5 -0.00509 -0.00279 0.00086
Fe6 -0.00191 0.00398 -0.00569
Fe7 -0.00411 -0.00123 -0.00294
Fe8 0.00523 -0.00258 -0.00193
Lu1 0.00288 -0.00141 -0.00405
Lu2 0.00154 0.00078 -0.00263
Lu3 0.00080 -0.00560 0.01424
Lu4 0.00152 -0.00022 -0.00210
Lu5 -0.00048 -0.00013 0.00091
Lu6 -0.00191 -0.00050 -0.00297
Lu7 -0.00089 0.00134 0.00677
Lu8 -0.00143 0.00058 -0.00209
Ir1 -0.01532 -0.01524 -0.00699
Ir2 -0.00180 0.00583 0.01348
Ir3 0.02130 -0.01578 -0.00420
Ir4 -0.00285 -0.00494 0.01261
Ir5 0.01452 -0.01405 -0.00808
Ir6 0.00261 0.00411 0.00465
Ir7 -0.02127 -0.01754 -0.00618
Ir8 0.00307 -0.00335 0.00431
Pt1 0.00042 0.00009 -0.00040
Pt2 0.00171 0.00279 -0.00425
Pt3 -0.00028 -0.00028 0.00473
Pt4 -0.00072 0.00002 -0.00558
Pt5 0.00022 -0.00004 0.00082
Pt6 -0.00242 0.00289 -0.00401
Pt7 0.00049 -0.00047 0.00290
Pt8 0.00048 -0.00033 -0.00525

Ti3 moved by -0.00206 -0.00268 0.01461
Ti1 0.00700 0.00326 0.01216
Ti2 0.00179 0.01000 0.00921
Ti3 0.02523 0.01647 -0.13434
Ti4 0.00537 0.00186 -0.01081
Ti5 -0.00766 -0.00333 0.01377
Ti6 -0.00588 0.00058 -0.00838
Ti7 -0.00973 -0.00052 0.00267
Ti8 -0.00569 -0.00055 -0.01132
Fe1 0.00425 -0.01930 0.00932
Fe2 0.00264 0.00127 -0.00109
Fe3 0.00490 0.01205 0.00684
Fe4 -0.01707 0.00121 0.01946
Fe5 -0.00566 -0.00626 -0.00329
Fe6 -0.00364 0.00131 -0.00372
Fe7 -0.00493 0.00383 -0.00158
Fe8 0.01834 0.00086 0.01601
Lu1 0.00328 -0.00122 -0.00243
Lu2 0.00266 -0.00011 0.00262
Lu3 0.00142 -0.01358 0.01676
Lu4 0.00158 0.00022 -0.00130
Lu5 -0.00132 0.00898 0.00431
Lu6 -0.00275 -0.00110 0.00098
Lu7 -0.00170 -0.00745 0.00523
Lu8 -0.00156 0.00080 -0.00201
Ir1 -0.00614 -0.00379 -0.00409
Ir2 -0.00162 0.00763 0.01264
Ir3 0.00269 -0.00049 -0.00142
Ir4 -0.00206 -0.00763 0.01122
Ir5 0.00176 -0.00007 -0.00403
Ir6 0.00234 0.00602 0.00362
Ir7 -0.00504 -0.00432 -0.00243
Ir8 0.00208 -0.00591 0.00292
Pt1 0.00049 0.00039 -0.00215
Pt2 0.00133 -0.00009 -0.00488
Pt3 -0.00009 -0.00089 0.00250
Pt4 0.02597 0.00022 0.02282
Pt5 0.00025 0.00025 -0.00053
Pt6 -0.00214 -0.00001 -0.00529
Pt7 0.00042 -0.00054 0.00089
Pt8 -0.03108 -0.00004 0.02911

Ti3 moved by 0.00206 0.00268 -0.01461
Ti1 0.00568 0.00776 0.01553
Ti2 0.00031 -0.01121 -0.00291
Ti3 -0.01569 -0.02835 0.15681
Ti4 0.00506 0.00288 -0.01232
Ti5 -0.00390 0.00676 0.01757
Ti6 -0.00368 -0.00003 -0.01776
Ti7 0.00083 -0.00300 0.02148
Ti8 -0.00558 -0.00043 -0.01462
Fe1 0.00305 0.01417 -0.01735
Fe2 -0.00077 -0.00094 -0.00359
Fe3 0.00349 -0.01161 -0.00603
Fe4 0.01606 0.00172 -0.02417
Fe5 -0.00415 0.00358 -0.00122
Fe6 -0.00036 -0.00112 -0.00807
Fe7 -0.00362 -0.00347 0.00315
Fe8 -0.00935 0.00151 -0.02194
Lu1 0.00254 -0.00154 -0.00569
Lu2 0.00039 0.00094 -0.00797
Lu3 0.00018 0.01357 -0.01149
Lu4 0.00125 -0.00044 -0.00224
Lu5 0.00029 -0.01044 0.00363
Lu6 -0.00100 -0.00054 -0.00677
Lu7 -0.00012 0.00791 0.00100
Lu8 -0.00112 0.00060 -0.00166
Ir1 0.00705 0.00581 -0.00657
Ir2 -0.00137 0.00341 0.01520
Ir3 0.00554 -0.00031 -0.00828
Ir4 -0.00323 -0.00377 0.01346
Ir5 -0.00513 0.00457 -0.00809
Ir6 0.00242 0.00187 0.00620
Ir7 -0.00295 0.00003 -0.01086
Ir8 0.00358 -0.00218 0.00521
Pt1 0.00020 -0.00036 0.00191
Pt2 0.00113 -0.00010 -0.00450
Pt3 -0.00028 0.00010 0.00638
Pt4 -0.02301 0.00173 -0.03036
Pt5 0.00025 -0.00029 0.00272
Pt6 -0.00167 -0.00013 -0.00364
Pt7 0.00043 -0.00013 0.00345
Pt8 0.02731 0.00146 -0.03563

Ti4 moved by 0.01500 0.00000 0.00000
Ti1 0.00362 0.00568 0.01399
Ti2 -0.00030 -0.00068 0.00036
Ti3 0.00356 -0.00600 0.01235
Ti4 -0.14651 0.00229 -0.01713
Ti5 -0.00072 0.00183 0.01579
Ti6 0.00723 0.00033 -0.01261
Ti7 -0.00424 -0.00186 0.01215
Ti8 0.03504 -0.00046 -0.01331
Fe1 -0.00205 -0.00223 -0.00443
Fe2 0.01138 0.00018 0.00673
Fe3 -0.00090 -0.00025 -0.00007
Fe4 -0.00115 0.00153 -0.00424
Fe5 -0.00216 -0.00138 -0.00228
Fe6 0.00806 0.00005 -0.01429
Fe7 -0.00103 0.00028 0.00084
Fe8 0.00457 0.00112 -0.00063
Lu1 -0.00307 -0.00141 -0.00404
Lu2 -0.00141 0.00055 -0.00276
Lu3 0.00120 0.00019 0.00252
Lu4 -0.00159 -0.00024 -0.00145
Lu5 -0.00205 -0.00086 0.00663
Lu6 0.00348 -0.00058 -0.00322
Lu7 -0.00098 0.00034 0.00282
Lu8 0.00394 0.00043 -0.00239
Ir1 0.00135 0.00292 -0.00531
Ir2 0.00917 0.01380 0.01597
Ir3 0.00405 -0.00169 -0.00554
Ir4 0.00891 -0.01447 0.01448
Ir5 -0.00091 0.00020 -0.00589
Ir6 0.01486 -0.00728 0.00254
Ir7 -0.00381 -0.00072 -0.00607
Ir8 0.01633 0.00778 0.00152
Pt1 0.00030 0.00008 -0.00208
Pt2 0.00056 -0.00018 -0.00433
Pt3 0.02157 -0.00032 0.03030
Pt4 0.00049 0.00107 -0.00505
Pt5 -0.00035 -0.00007 0.00345
Pt6 -0.00239 -0.00003 -0.00472
Pt7 0.01731 -0.00049 -0.01734
Pt8 -0.00128 0.00056 -0.00328

Ti4 moved by -0.01500 0.00000 0.00000
Ti1 0.00907 0.00542 0.01375
Ti2 0.00230 -0.00080 0.00564
Ti3 0.00565 -0.00566 0.01239
Ti4 0.15696 0.00237 -0.00430
Ti5 -0.01087 0.00168 0.01568
Ti6 -0.01685 0.00024 -0.01333
Ti7 -0.00457 -0.00166 0.01196
Ti8 -0.04622 -0.00052 -0.01236
Fe1 0.00938 -0.00304 -0.00365
Fe2 -0.00920 0.00017 -0.01105
Fe3 0.00930 0.00046 0.00052
Fe4 -0.00075 0.00133 0.00032
Fe5 -0.00768 -0.00136 -0.00216
Fe6 -0.01234 0.00015 0.00283
Fe7 -0.00754 0.00018 0.00078
Fe8 0.00513 0.00121 -0.00479
Lu1 0.00888 -0.00134 -0.00403
Lu2 0.00445 0.00030 -0.00267
Lu3 0.00036 0.00027 0.00229
Lu4 0.00443 -0.00001 -0.00204
Lu5 0.00112 -0.00076 0.00120
Lu6 -0.00723 -0.00114 -0.00270
Lu7 -0.00079 0.00027 0.00341
Lu8 -0.00662 0.00105 -0.00135
Ir1 -0.00046 -0.00100 -0.00543
Ir2 -0.01277 -0.00360 0.01190
Ir3 0.00414 0.00092 -0.00415
Ir4 -0.01486 0.00396 0.01022
Ir5 -0.00246 0.00427 -0.00630
Ir6 -0.00946 0.01432 0.00730
Ir7 -0.00401 -0.00345 -0.00725
Ir8 -0.00999 -0.01494 0.00659
Pt1 0.00040 -0.00006 0.00187
Pt2 0.00190 -0.00005 -0.00506
Pt3 -0.02264 -0.00045 -0.02264
Pt4 0.00143 0.00080 -0.00358
Pt5 0.00085 0.00002 -0.00121
Pt6 -0.00141 -0.00014 -0.00424
Pt7 -0.01589 -0.00018 0.02070
Pt8 -0.00102 0.00074 -0.00505

Ti4 moved by 0.00000 0.01500 0.00000
Ti1 0.00640 0.00551 0.01329
Ti2 0.00106 -0.00102 0.00265
Ti3 0.00454 -0.00486 0.01204
Ti4 0.00510 -0.11633 -0.01059
Ti5 -0.00585 -0.00087 0.01523
Ti6 -0.00473 0.02429 -0.01236
Ti7 -0.00441 -0.00078 0.01192
Ti8 -0.00564 -0.00792 -0.01259
Fe1 0.00381 0.01298 -0.02350
Fe2 0.00098 0.00289 -0.00222
Fe3 0.00410 0.01449 0.01954
Fe4 -0.00076 -0.00117 -0.00208
Fe5 -0.00522 0.00017 -0.00578
Fe6 -0.00205 0.00285 -0.00583
Fe7 -0.00400 0.00174 0.00467
Fe8 0.00466 -0.00142 -0.00278
Lu1 0.00290 0.00395 -0.00361
Lu2 0.00166 0.00569 0.00847
Lu3 0.00082 0.00024 0.00245
Lu4 0.00135 0.00533 -0.01313
Lu5 -0.00052 -0.00118 0.00375
Lu6 -0.00202 -0.00192 -0.00104
Lu7 -0.00092 0.00051 0.00305
Lu8 -0.00123 -0.00051 -0.00376
Ir1 0.00047 0.00066 -0.00511
Ir2 0.01282 0.01736 0.01383
Ir3 0.00445 -0.00033 -0.00477
Ir4 -0.01968 0.00810 0.01187
Ir5 -0.00146 0.00215 -0.00578
Ir6 -0.01382 0.01804 0.00608
Ir7 -0.00442 -0.00194 -0.00653
Ir8 0.02177 0.01229 0.00261
Pt1 0.00036 -0.00203 -0.00032
Pt2 0.00118 -0.00047 -0.00427
Pt3 -0.00010 0.00205 0.00425
Pt4 0.00092 0.00089 -0.00433
Pt5 0.00018 -0.00239 0.00100
Pt6 -0.00186 -0.00007 -0.00398
Pt7 0.00035 0.00215 0.00197
Pt8 -0.00116 0.00088 -0.00430

Ti4 moved by 0.00000 -0.01500 0.00000
Ti1 0.00630 0.00554 0.01420
Ti2 0.00098 -0.00046 0.00344
Ti3 0.00466 -0.00676 0.01275
Ti4 0.00516 0.12090 -0.01338
Ti5 -0.00572 0.00438 0.01584
Ti6 -0.00488 -0.02371 -0.01359
Ti7 -0.00441 -0.00273 0.01214
Ti8 -0.00567 0.00687 -0.01324
Fe1 0.00350 -0.01877 0.01606
Fe2 0.00086 -0.00255 -0.00227
Fe3 0.00429 -0.01380 -0.01845
Fe4 -0.00113 0.00405 -0.00187
Fe5 -0.00462 -0.00284 0.00135
Fe6 -0.00191 -0.00265 -0.00574
Fe7 -0.00456 -0.00136 -0.00305
Fe8 0.00502 0.00375 -0.00268
Lu1 0.00292 -0.00665 -0.00440
Lu2 0.00138 -0.00491 -0.01413
Lu3 0.00074 0.00021 0.00233
Lu4 0.00148 -0.00551 0.00942
Lu5 -0.00046 -0.00044 0.00415
Lu6 -0.00172 0.00037 -0.00481
Lu7 -0.00086 0.00009 0.00311
Lu8 -0.00144 0.00183 0.00009
Ir1 0.00041 0.00114 -0.00556
Ir2 -0.01701 -0.00722 0.01413
Ir3 0.00371 -0.00032 -0.00490
Ir4 0.01313 -0.01849 0.01289
Ir5 -0.00192 0.00216 -0.00635
Ir6 0.01988 -0.01110 0.00379
Ir7 -0.00339 -0.00208 -0.00674
Ir8 -0.01476 -0.01930 0.00553
Pt1 0.00034 0.00206 0.00011
Pt2 0.00126 0.00024 -0.00507
Pt3 -0.00017 -0.00282 0.00457
Pt4 0.00099 0.00098 -0.00430
Pt5 0.00030 0.00234 0.00124
Pt6 -0.00192 -0.00010 -0.00490
Pt7 0.00044 -0.00282 0.00228
Pt8 -0.00113 0.00043 -0.00399

Ti4 moved by -0.00206 -0.00268 0.01461
Ti1 0.00662 0.00574 0.02030
Ti2 0.00135 -0.00110 0.00758
Ti3 0.00470 -0.00612 0.01316
Ti4 0.01976 0.02507 -0.15459
Ti5 -0.00611 0.00138 0.01813
Ti6 -0.00623 -0.00377 -0.01288
Ti7 -0.00435 -0.00185 0.01390
Ti8 -0.01039 0.00080 -0.01846
Fe1 0.00405 -0.02185 0.01225
Fe2 0.01195 -0.00072 0.01176
Fe3 0.00467 0.01227 0.00902
Fe4 -0.00287 0.00212 -0.00152
Fe5 -0.00526 -0.00370 -0.00265
Fe6 -0.01580 -0.00068 0.01027
Fe7 -0.00471 0.00243 -0.00129
Fe8 0.00675 0.00173 -0.00279
Lu1 0.00358 -0.00269 -0.00494
Lu2 0.00205 0.01191 0.00700
Lu3 0.00065 0.00047 0.00312
Lu4 0.00179 -0.01353 0.01214
Lu5 -0.00101 -0.00094 0.00806
Lu6 -0.00226 0.00896 -0.00098
Lu7 -0.00079 0.00039 0.00352
Lu8 -0.00159 -0.00872 0.00134
Ir1 -0.00025 0.00342 -0.00652
Ir2 -0.00771 -0.00177 0.01577
Ir3 0.00395 -0.00237 -0.00576
Ir4 -0.00445 -0.00289 0.01432
Ir5 -0.00084 0.00503 -0.00765
Ir6 0.00587 -0.00116 0.00819
Ir7 -0.00352 -0.00440 -0.00782
Ir8 0.00094 -0.00446 0.00787
Pt1 0.00072 0.00036 -0.00115
Pt2 0.00092 0.00026 -0.00722
Pt3 0.02417 -0.00081 0.03028
Pt4 0.00079 0.00084 -0.00622
Pt5 -0.00020 0.00032 -0.00036
Pt6 -0.00175 0.00011 -0.00654
Pt7 -0.02394 -0.00072 0.02739
Pt8 -0.00119 0.00066 -0.00607

Ti4 moved by 0.00206 0.00268 -0.01461
Ti1 0.00612 0.00537 0.00742
Ti2 0.00071 -0.00039 -0.00160
Ti3 0.00452 -0.00555 0.01158
Ti4 -0.00951 -0.02000 0.13399
Ti5 -0.00554 0.00209 0.01310
Ti6 -0.00340 0.00435 -0.01307
Ti7 -0.00447 -0.00166 0.01021
Ti8 -0.00089 -0.00177 -0.00729
Fe1 0.00335 0.01586 -0.01977
Fe2 -0.00943 0.00106 -0.01587
Fe3 0.00379 -0.01181 -0.00840
Fe4 0.00094 0.00078 -0.00237
Fe5 -0.00461 0.00090 -0.00188
Fe6 0.01103 0.00088 -0.02137
Fe7 -0.00389 -0.00197 0.00279
Fe8 0.00297 0.00061 -0.00259
Lu1 0.00227 -0.00005 -0.00310
Lu2 0.00096 -0.01135 -0.01265
Lu3 0.00092 -0.00001 0.00170
Lu4 0.00099 0.01372 -0.01609
Lu5 0.00002 -0.00068 -0.00024
Lu6 -0.00144 -0.01078 -0.00490
Lu7 -0.00101 0.00023 0.00269
Lu8 -0.00104 0.01029 -0.00503
Ir1 0.00110 -0.00148 -0.00422
Ir2 0.00461 0.01253 0.01192
Ir3 0.00423 0.00162 -0.00392
Ir4 -0.00083 -0.00829 0.01022
Ir5 -0.00251 -0.00050 -0.00453
Ir6 -0.00105 0.00887 0.00151
Ir7 -0.00430 0.00021 -0.00548
Ir8 0.00481 -0.00335 0.00013
Pt1 -0.00003 -0.00034 0.00089
Pt2 0.00151 -0.00047 -0.00216
Pt3 -0.02570 0.00002 -0.02248
Pt4 0.00111 0.00102 -0.00241
Pt5 0.00069 -0.00038 0.00255
Pt6 -0.00201 -0.00028 -0.00234
Pt7 0.02619 0.00002 -0.02472
Pt8 -0.00109 0.00065 -0.00225

Ti5 moved by 0.01500 0.00000 0.00000
Ti1 0.04560 0.00560 0.01383
Ti2 0.00794 -0.00083 0.00300
Ti3 0.01836 -0.00576 0.01242
Ti4 0.01029 0.00229 -0.01127
Ti5 -0.14900 0.00188 0.01474
Ti6 -0.00665 0.00024 -0.01324
Ti7 -0.00684 -0.00178 0.01202
Ti8 -0.00837 -0.00046 -0.01302
Fe1 0.00828 -0.00279 -0.00385
Fe2 0.00993 0.00022 0.00822
Fe3 0.00826 0.00021 0.00040
Fe4 -0.00086 0.00141 -0.00427
Fe5 -0.01004 -0.00108 -0.00199
Fe6 0.00734 0.00012 -0.01709
Fe7 -0.00853 0.00006 0.00099
Fe8 0.00524 0.00114 -0.00030
Lu1 0.00309 -0.00135 -0.00408
Lu2 0.00134 0.00042 -0.00256
Lu3 0.00610 0.00032 0.00233
Lu4 -0.00026 0.00012 0.00091
Lu5 -0.00412 -0.00088 0.00434
Lu6 -0.00165 -0.00078 -0.00304
Lu7 -0.00483 0.00025 0.00309
Lu8 -0.00237 0.00045 -0.00439
Ir1 0.00837 0.00629 -0.00795
Ir2 -0.00050 0.00697 0.01374
Ir3 0.01221 -0.00602 -0.00778
Ir4 -0.00187 -0.00752 0.01233
Ir5 0.00668 -0.00392 -0.00355
Ir6 0.00308 0.00240 0.00515
Ir7 0.00495 0.00441 -0.00376
Ir8 0.00352 -0.00210 0.00412
Pt1 0.00029 0.00001 0.00035
Pt2 0.01965 -0.00081 -0.02355
Pt3 -0.00040 -0.00039 0.00426
Pt4 0.00030 0.00114 -0.00198
Pt5 -0.00016 -0.00009 0.00048
Pt6 0.01740 0.00043 0.01529
Pt7 -0.00024 -0.00026 0.00218
Pt8 -0.00149 0.00046 -0.00654

Ti5 moved by -0.01500 0.00000 0.00000
Ti1 -0.03289 0.00561 0.01363
Ti2 -0.00588 -0.00082 0.00324
Ti3 -0.00916 -0.00591 0.01236
Ti4 0.00014 0.00242 -0.01209
Ti5 0.13734 0.00178 0.01526
Ti6 -0.00297 0.00035 -0.01278
Ti7 -0.00197 -0.00179 0.01212
Ti8 -0.00291 -0.00054 -0.01294
Fe1 -0.00095 -0.00270 -0.00402
Fe2 -0.00854 0.00015 -0.01327
Fe3 0.00014 0.00020 0.00031
Fe4 -0.00114 0.00144 0.00036
Fe5 0.00020 -0.00142 -0.00228
Fe6 -0.01083 0.00011 0.00493
Fe7 -0.00004 0.00022 0.00078
Fe8 0.00456 0.00117 -0.00511
Lu1 0.00274 -0.00140 -0.00407
Lu2 0.00170 0.00041 -0.00292
Lu3 -0.00453 0.00021 0.00253
Lu4 0.00302 -0.00034 -0.00435
Lu5 0.00314 -0.00072 0.00350
Lu6 -0.00209 -0.00085 -0.00280
Lu7 0.00304 0.00030 0.00305
Lu8 -0.00024 0.00094 0.00085
Ir1 -0.00815 -0.00523 -0.00285
Ir2 -0.00239 0.00408 0.01415
Ir3 -0.00466 0.00600 -0.00199
Ir4 -0.00337 -0.00389 0.01238
Ir5 -0.00940 0.00751 -0.00869
Ir6 0.00158 0.00553 0.00469
Ir7 -0.01214 -0.00780 -0.00960
Ir8 0.00208 -0.00600 0.00404
Pt1 0.00041 0.00001 -0.00058
Pt2 -0.01787 0.00064 0.01524
Pt3 0.00005 -0.00037 0.00466
Pt4 0.00161 0.00074 -0.00668
Pt5 0.00065 0.00003 0.00171
Pt6 -0.02053 -0.00056 -0.02315
Pt7 0.00107 -0.00038 0.00214
Pt8 -0.00080 0.00086 -0.00179

Ti5 moved by 0.00000 0.01500 0.00000
Ti1 0.00635 -0.00264 0.01393
Ti2 0.00101 -0.00066 0.00145
Ti3 0.00465 0.01869 0.01173
Ti4 0.00529 -0.00031 -0.01233
Ti5 -0.00573 -0.11905 0.01410
Ti6 -0.00484 0.00166 -0.01338
Ti7 -0.00443 0.00614 0.01231
Ti8 -0.00575 -0.00107 -0.01347
Fe1 0.00371 -0.00230 -0.00092
Fe2 0.00048 0.00324 -0.00231
Fe3 0.00411 0.00137 -0.00299
Fe4 -0.00101 -0.00215 -0.00236
Fe5 -0.00482 0.01591 0.01635
Fe6 -0.00153 0.00306 -0.00576
Fe7 -0.00440 0.01619 -0.01855
Fe8 0.00492 -0.00242 -0.00301
Lu1 0.00291 -0.00063 -0.00377
Lu2 0.00159 0.00084 -0.00252
Lu3 0.00077 -0.00089 0.00553
Lu4 0.00145 -0.00060 -0.00204
Lu5 -0.00047 0.00562 -0.00827
Lu6 -0.00197 -0.00061 -0.00268
Lu7 -0.00095 0.00781 0.01841
Lu8 -0.00136 0.00012 -0.00217
Ir1 0.01829 0.01192 -0.00583
Ir2 -0.00135 0.00565 0.01377
Ir3 -0.00742 0.01328 -0.00390
Ir4 -0.00318 -0.00558 0.01327
Ir5 -0.01977 0.01318 -0.00692
Ir6 0.00238 0.00431 0.00497
Ir7 0.00783 0.01176 -0.00564
Ir8 0.00328 -0.00410 0.00491
Pt1 0.00044 0.00002 -0.00056
Pt2 0.00154 0.00337 -0.00552
Pt3 -0.00019 -0.00051 0.00484
Pt4 0.00077 -0.00138 -0.00450
Pt5 0.00014 -0.00014 0.00077
Pt6 -0.00222 0.00342 -0.00521
Pt7 0.00047 -0.00075 0.00262
Pt8 -0.00094 -0.00174 -0.00435

Ti5 moved by 0.00000 -0.01500 0.00000
Ti1 0.00634 0.01384 0.01376
Ti2 0.00105 -0.00075 0.00472
Ti3 0.00455 -0.03040 0.01308
Ti4 0.00515 0.00493 -0.01066
Ti5 -0.00586 0.12216 0.01785
Ti6 -0.00477 -0.00105 -0.01275
Ti7 -0.00439 -0.00965 0.01170
Ti8 -0.00553 0.00003 -0.01229
Fe1 0.00361 -0.00307 -0.00713
Fe2 0.00132 -0.00290 -0.00251
Fe3 0.00429 -0.00104 0.00376
Fe4 -0.00093 0.00499 -0.00143
Fe5 -0.00503 -0.01897 -0.02152
Fe6 -0.00237 -0.00287 -0.00616
Fe7 -0.00418 -0.01537 0.01967
Fe8 0.00480 0.00472 -0.00229
Lu1 0.00292 -0.00205 -0.00438
Lu2 0.00145 -0.00003 -0.00293
Lu3 0.00079 0.00126 -0.00065
Lu4 0.00137 0.00040 -0.00149
Lu5 -0.00051 -0.00731 0.01641
Lu6 -0.00177 -0.00104 -0.00314
Lu7 -0.00084 -0.00711 -0.01186
Lu8 -0.00131 0.00129 -0.00149
Ir1 -0.01859 -0.01095 -0.00483
Ir2 -0.00157 0.00530 0.01414
Ir3 0.01442 -0.01292 -0.00584
Ir4 -0.00208 -0.00571 0.01137
Ir5 0.01759 -0.00969 -0.00520
Ir6 0.00230 0.00355 0.00490
Ir7 -0.01446 -0.01476 -0.00770
Ir8 0.00234 -0.00387 0.00317
Pt1 0.00026 0.00000 0.00031
Pt2 0.00101 -0.00355 -0.00380
Pt3 -0.00018 -0.00025 0.00401
Pt4 0.00117 0.00321 -0.00421
Pt5 0.00036 0.00009 0.00143
Pt6 -0.00168 -0.00354 -0.00366
Pt7 0.00038 0.00010 0.00167
Pt8 -0.00138 0.00301 -0.00402

Ti5 moved by -0.00206 -0.00268 0.01461
Ti1 0.00084 0.00727 0.00556
Ti2 0.00013 -0.01060 0.00536
Ti3 0.00268 -0.01085 0.01053
Ti4 0.00459 0.00253 -0.00905
Ti5 0.01382 0.02137 -0.12919
Ti6 -0.00460 -0.00018 -0.01098
Ti7 -0.00411 -0.00356 0.01069
Ti8 -0.00542 -0.00026 -0.00772
Fe1 0.00297 0.00108 -0.00507
Fe2 0.01216 -0.00029 0.01504
Fe3 0.00361 -0.00426 -0.00004
Fe4 -0.00216 0.00219 0.00036
Fe5 -0.00419 0.01190 0.00605
Fe6 -0.01551 -0.00032 0.01474
Fe7 -0.00365 -0.01636 0.01287
Fe8 0.00608 0.00192 -0.00126
Lu1 0.00296 -0.00151 -0.00287
Lu2 0.00158 0.00043 -0.00261
Lu3 0.00000 0.00888 0.00323
Lu4 0.00130 0.00007 0.00157
Lu5 -0.00008 -0.01455 0.01921
Lu6 -0.00189 -0.00065 -0.00260
Lu7 -0.00018 0.01267 0.01446
Lu8 -0.00073 0.00081 0.00229
Ir1 -0.00119 0.00058 -0.00210
Ir2 -0.00130 0.00277 0.01200
Ir3 0.00886 -0.00481 -0.00017
Ir4 -0.00192 -0.00294 0.01023
Ir5 -0.00244 0.00357 -0.00318
Ir6 0.00217 0.00150 0.00325
Ir7 -0.01117 -0.00819 -0.00275
Ir8 0.00213 -0.00151 0.00214
Pt1 0.00025 -0.00021 -0.00161
Pt2 -0.02552 -0.00021 0.02238
Pt3 -0.00006 -0.00016 0.00232
Pt4 0.00115 0.00122 -0.00501
Pt5 0.00021 -0.00022 -0.00054
Pt6 0.01948 -0.00021 0.01691
Pt7 0.00043 0.00001 -0.00021
Pt8 -0.00124 0.00107 -0.00424

Ti5 moved by 0.00206 0.00268 -0.01461
Ti1 0.01182 0.00382 0.02221
Ti2 0.00188 0.00898 0.00083
Ti3 0.00655 -0.00080 0.01434
Ti4 0.00591 0.00217 -0.01417
Ti5 -0.02506 -0.01800 0.15903
Ti6 -0.00503 0.00076 -0.01502
Ti7 -0.00471 -0.00003 0.01338
Ti8 -0.00590 -0.00073 -0.01812
Fe1 0.00439 -0.00663 -0.00269
Fe2 -0.01105 0.00068 -0.02037
Fe3 0.00483 0.00473 0.00078
Fe4 0.00019 0.00066 -0.00432
Fe5 -0.00569 -0.01477 -0.01048
Fe6 0.01247 0.00057 -0.02747
Fe7 -0.00497 0.01727 -0.01159
Fe8 0.00368 0.00037 -0.00420
Lu1 0.00287 -0.00123 -0.00527
Lu2 0.00147 0.00039 -0.00288
Lu3 0.00153 -0.00830 0.00161
Lu4 0.00154 -0.00028 -0.00507
Lu5 -0.00086 0.01252 -0.01084
Lu6 -0.00186 -0.00099 -0.00325
Lu7 -0.00158 -0.01182 -0.00805
Lu8 -0.00193 0.00059 -0.00586
Ir1 0.00193 0.00112 -0.00866
Ir2 -0.00160 0.00833 0.01587
Ir3 -0.00082 0.00420 -0.00954
Ir4 -0.00330 -0.00851 0.01449
Ir5 -0.00088 0.00073 -0.00900
Ir6 0.00250 0.00644 0.00659
Ir7 0.00354 0.00427 -0.01052
Ir8 0.00346 -0.00661 0.00601
Pt1 0.00044 0.00023 0.00139
Pt2 0.02658 0.00004 -0.03030
Pt3 -0.00031 -0.00061 0.00656
Pt4 0.00076 0.00065 -0.00365
Pt5 0.00029 0.00016 0.00275
Pt6 -0.02236 0.00007 -0.02500
Pt7 0.00042 -0.00067 0.00453
Pt8 -0.00105 0.00024 -0.00409

Ti6 moved by 0.01500 0.00000 0.00000
Ti1 0.00746 0.00553 0.01394
Ti2 0.00119 -0.00073 0.00288
Ti3 0.01244 -0.00584 0.01243
Ti4 0.01726 0.00243 -0.01132
Ti5 -0.00763 0.00171 0.01557
Ti6 -0.16329 0.00007 -0.01469
Ti7 -0.01070 -0.00170 0.01201
Ti8 -0.01527 -0.00049 -0.01284
Fe1 0.00783 -0.00276 -0.00374
Fe2 0.00057 0.00001 0.00006
Fe3 0.00749 0.00025 0.00052
Fe4 0.01173 0.00146 -0.00744
Fe5 -0.00875 -0.00151 -0.00239
Fe6 -0.00240 0.00027 -0.00817
Fe7 -0.00876 0.00038 0.00062
Fe8 0.01786 0.00117 0.00370
Lu1 0.05543 -0.00140 -0.00387
Lu2 0.00669 0.00047 -0.00308
Lu3 -0.00045 0.00018 0.00591
Lu4 0.00659 -0.00014 -0.00175
Lu5 -0.00015 -0.00082 0.00382
Lu6 -0.00531 -0.00086 -0.00244
Lu7 -0.00190 0.00028 -0.00044
Lu8 -0.00452 0.00076 -0.00175
Ir1 0.00070 0.00230 -0.00508
Ir2 0.01038 0.01082 0.01169
Ir3 0.00523 -0.00161 -0.00401
Ir4 0.00860 -0.01055 0.00985
Ir5 -0.00169 0.00092 -0.00634
Ir6 0.01281 0.00065 0.00691
Ir7 -0.00301 -0.00082 -0.00728
Ir8 0.01270 -0.00105 0.00635
Pt1 0.01681 -0.00008 -0.01884
Pt2 0.00101 0.00003 -0.00378
Pt3 -0.00108 -0.00040 0.00668
Pt4 0.00057 0.00086 -0.00499
Pt5 0.01801 0.00002 0.02027
Pt6 -0.00243 -0.00019 -0.00521
Pt7 -0.00009 -0.00035 -0.00033
Pt8 -0.00184 0.00068 -0.00343

Ti6 moved by -0.01500 0.00000 0.00000
Ti1 0.00524 0.00554 0.01382
Ti2 0.00088 -0.00077 0.00327
Ti3 -0.00323 -0.00580 0.01248
Ti4 -0.00682 0.00228 -0.01184
Ti5 -0.00395 0.00178 0.01567
Ti6 0.15362 0.00045 -0.01012
Ti7 0.00188 -0.00180 0.01221
Ti8 0.00398 -0.00049 -0.01309
Fe1 -0.00050 -0.00274 -0.00400
Fe2 0.00123 0.00034 -0.00474
Fe3 0.00092 0.00020 0.00022
Fe4 -0.01403 0.00140 0.00392
Fe5 -0.00109 -0.00137 -0.00231
Fe6 -0.00149 -0.00008 -0.00360
Fe7 0.00019 0.00023 0.00072
Fe8 -0.00779 0.00115 -0.00872
Lu1 -0.04956 -0.00134 -0.00417
Lu2 -0.00365 0.00043 -0.00243
Lu3 0.00206 0.00027 -0.00118
Lu4 -0.00376 -0.00015 -0.00180
Lu5 -0.00084 -0.00081 0.00407
Lu6 0.00156 -0.00077 -0.00337
Lu7 0.00009 0.00034 0.00655
Lu8 0.00184 0.00064 -0.00185
Ir1 0.00015 -0.00041 -0.00570
Ir2 -0.01275 0.00098 0.01622
Ir3 0.00289 0.00087 -0.00571
Ir4 -0.01328 -0.00160 0.01490
Ir5 -0.00164 0.00349 -0.00586
Ir6 -0.00864 0.00799 0.00297
Ir7 -0.00475 -0.00329 -0.00604
Ir8 -0.00762 -0.00776 0.00183
Pt1 -0.01572 0.00010 0.01769
Pt2 0.00143 -0.00024 -0.00559
Pt3 0.00070 -0.00037 0.00220
Pt4 0.00134 0.00098 -0.00370
Pt5 -0.01794 -0.00007 -0.01902
Pt6 -0.00135 0.00006 -0.00367
Pt7 0.00095 -0.00031 0.00465
Pt8 -0.00045 0.00059 -0.00490

Ti6 moved by 0.00000 0.01500 0.00000
Ti1 0.00634 0.00628 0.01363
Ti2 0.00101 -0.00048 0.00327
Ti3 0.00458 -0.00833 0.01215
Ti4 0.00526 0.02635 -0.01132
Ti5 -0.00585 0.00312 0.01544
Ti6 -0.00503 -0.11353 -0.01324
Ti7 -0.00436 -0.00200 0.01195
Ti8 -0.00560 0.01699 -0.01280
Fe1 0.00372 -0.00075 0.00032
Fe2 0.00074 -0.00287 -0.00238
Fe3 0.00417 0.00189 -0.00321
Fe4 -0.00106 0.00425 -0.00179
Fe5 -0.00504 0.01245 0.01632
Fe6 -0.00178 -0.00282 -0.00598
Fe7 -0.00420 0.01434 -0.01778
Fe8 0.00501 0.00367 -0.00250
Lu1 0.00293 -0.00965 -0.00406
Lu2 0.00156 -0.00074 -0.00550
Lu3 0.00076 0.00017 0.00214
Lu4 0.00140 -0.00135 0.00103
Lu5 -0.00046 -0.00064 0.00402
Lu6 -0.00177 0.00371 -0.01259
Lu7 -0.00086 0.00026 0.00307
Lu8 -0.00144 0.00507 0.00771
Ir1 0.00067 0.00078 -0.00608
Ir2 0.01529 0.01856 0.01222
Ir3 0.00353 -0.00069 -0.00392
Ir4 -0.01781 0.00558 0.01397
Ir5 -0.00179 0.00194 -0.00677
Ir6 -0.01344 0.01586 0.00274
Ir7 -0.00344 -0.00261 -0.00592
Ir8 0.01707 0.00625 0.00602
Pt1 0.00032 0.00157 -0.00019
Pt2 0.00129 -0.00005 -0.00484
Pt3 -0.00024 -0.00301 0.00437
Pt4 0.00092 0.00091 -0.00416
Pt5 0.00029 0.00173 0.00107
Pt6 -0.00187 -0.00018 -0.00462
Pt7 0.00047 -0.00273 0.00212
Pt8 -0.00121 0.00067 -0.00393

Ti6 moved by 0.00000 -0.01500 0.00000
Ti1 0.00636 0.00478 0.01411
Ti2 0.00106 -0.00101 0.00284
Ti3 0.00463 -0.00329 0.01246
Ti4 0.00518 -0.02166 -0.01179
Ti5 -0.00574 0.00040 0.01592
Ti6 -0.00469 0.11393 -0.01356
Ti7 -0.00445 -0.00156 0.01196
Ti8 -0.00567 -0.01793 -0.01297
Fe1 0.00360 -0.00479 -0.00802
Fe2 0.00105 0.00322 -0.00239
Fe3 0.00422 -0.00142 0.00403
Fe4 -0.00087 -0.00137 -0.00182
Fe5 -0.00480 -0.01490 -0.02033
Fe6 -0.00211 0.00302 -0.00590
Fe7 -0.00438 -0.01418 0.01984
Fe8 0.00470 -0.00135 -0.00264
Lu1 0.00289 0.00692 -0.00404
Lu2 0.00150 0.00150 -0.00001
Lu3 0.00081 0.00029 0.00267
Lu4 0.00144 0.00119 -0.00460
Lu5 -0.00052 -0.00099 0.00385
Lu6 -0.00198 -0.00529 0.00651
Lu7 -0.00093 0.00036 0.00312
Lu8 -0.00124 -0.00373 -0.01161
Ir1 0.00019 0.00122 -0.00469
Ir2 -0.01713 -0.00629 0.01564
Ir3 0.00461 -0.00014 -0.00582
Ir4 0.01367 -0.01815 0.01070
Ir5 -0.00156 0.00258 -0.00544
Ir6 0.01711 -0.00674 0.00707
Ir7 -0.00434 -0.00160 -0.00740
Ir8 -0.01251 -0.01550 0.00208
Pt1 0.00025 -0.00155 -0.00008
Pt2 0.00115 -0.00015 -0.00450
Pt3 -0.00017 0.00225 0.00456
Pt4 0.00100 0.00094 -0.00444
Pt5 0.00035 -0.00179 0.00110
Pt6 -0.00191 0.00003 -0.00427
Pt7 0.00040 0.00208 0.00225
Pt8 -0.00109 0.00062 -0.00435

Ti6 moved by -0.00206 -0.00268 0.01461
Ti1 0.00628 0.00569 0.01552
Ti2 0.00094 -0.00003 0.00357
Ti3 0.00361 -0.00527 0.01711
Ti4 0.00390 -0.00131 -0.01140
Ti5 -0.00575 0.00118 0.01759
Ti6 0.01470 0.02089 -0.15239
Ti7 -0.00366 -0.00113 0.02192
Ti8 -0.00431 -0.00354 -0.01438
Fe1 0.00313 -0.00120 -0.00581
Fe2 0.00247 0.00086 -0.00198
Fe3 0.00368 -0.00234 -0.00027
Fe4 -0.01700 0.00100 0.01409
Fe5 -0.00445 0.00859 0.00522
Fe6 -0.00328 0.00072 -0.00503
Fe7 -0.00376 -0.01568 0.01473
Fe8 0.01741 0.00067 0.01186
Lu1 -0.00449 -0.00020 -0.00933
Lu2 0.00108 -0.00930 0.00004
Lu3 -0.00003 0.00001 0.00704
Lu4 0.00080 0.00990 -0.00042
Lu5 -0.00043 -0.00055 0.00455
Lu6 -0.00159 -0.01331 0.00850
Lu7 0.00014 -0.00006 0.00835
Lu8 -0.00081 0.01157 0.00625
Ir1 0.00070 -0.00218 -0.00749
Ir2 -0.00268 0.00596 0.01732
Ir3 0.00555 0.00288 -0.00678
Ir4 0.00134 -0.01048 0.01493
Ir5 -0.00178 -0.00070 -0.00804
Ir6 0.00044 0.00560 0.00817
Ir7 -0.00539 0.00099 -0.00827
Ir8 -0.00394 -0.00966 0.00626
Pt1 -0.02536 -0.00020 0.02554
Pt2 0.00120 -0.00027 -0.00616
Pt3 -0.00102 0.00004 0.00352
Pt4 0.00093 0.00084 -0.00646
Pt5 0.02316 -0.00036 0.02392
Pt6 -0.00181 -0.00075 -0.00637
Pt7 0.00115 0.00014 0.00181
Pt8 -0.00097 0.00099 -0.00724

Ti6 moved by 0.00206 0.00268 -0.01461
Ti1 0.00641 0.00538 0.01221
Ti2 0.00112 -0.00144 0.00255
Ti3 0.00553 -0.00637 0.00760
Ti4 0.00653 0.00608 -0.01174
Ti5 -0.00582 0.00227 0.01362
Ti6 -0.02454 -0.02004 0.12822
Ti7 -0.00510 -0.00234 0.00227
Ti8 -0.00696 0.00261 -0.01142
Fe1 0.00419 -0.00427 -0.00201
Fe2 -0.00064 -0.00049 -0.00268
Fe3 0.00471 0.00272 0.00097
Fe4 0.01425 0.00186 -0.01693
Fe5 -0.00535 -0.01122 -0.00977
Fe6 -0.00066 -0.00051 -0.00674
Fe7 -0.00477 0.01564 -0.01290
Fe8 -0.00711 0.00165 -0.01645
Lu1 0.01035 -0.00256 0.00126
Lu2 0.00201 0.01033 -0.00555
Lu3 0.00160 0.00044 -0.00231
Lu4 0.00207 -0.01032 -0.00312
Lu5 -0.00055 -0.00105 0.00335
Lu6 -0.00219 0.01210 -0.01472
Lu7 -0.00193 0.00066 -0.00230
Lu8 -0.00189 -0.01047 -0.01008
Ir1 0.00010 0.00402 -0.00329
Ir2 -0.00016 0.00527 0.01044
Ir3 0.00257 -0.00353 -0.00296
Ir4 -0.00647 -0.00107 0.00965
Ir5 -0.00152 0.00510 -0.00413
Ir6 0.00425 0.00241 0.00160
Ir7 -0.00238 -0.00507 -0.00504
Ir8 0.00939 0.00135 0.00178
Pt1 0.02740 0.00019 -0.02746
Pt2 0.00124 0.00006 -0.00319
Pt3 0.00066 -0.00082 0.00535
Pt4 0.00100 0.00100 -0.00217
Pt5 -0.02364 0.00030 -0.02279
Pt6 -0.00199 0.00061 -0.00252
Pt7 -0.00031 -0.00080 0.00249
Pt8 -0.00133 0.00029 -0.00107

Ti7 moved by 0.01500 0.00000 0.00000
Ti1 0.01928 0.00549 0.01383
Ti2 0.00789 -0.00069 0.00307
Ti3 0.04293 -0.00580 0.01228
Ti4 0.00538 0.00236 -0.01154
Ti5 -0.00823 0.00175 0.01564
Ti6 -0.01110 0.00034 -0.01322
Ti7 -0.15396 -0.00184 0.01186
Ti8 -0.00731 -0.00052 -0.01295
Fe1 0.00796 -0.00278 -0.00393
Fe2 0.00073 0.00026 -0.00475
Fe3 0.00798 0.00027 0.00036
Fe4 0.01623 0.00171 0.01296
Fe5 -0.01040 -0.00161 -0.00203
Fe6 -0.00198 0.00007 -0.00343
Fe7 -0.00905 0.00037 0.00098
Fe8 0.02295 0.00083 -0.01852
Lu1 0.00466 -0.00138 -0.00411
Lu2 0.00013 0.00028 -0.00022
Lu3 0.00576 0.00014 0.00212
Lu4 0.00132 -0.00012 -0.00176
Lu5 -0.00421 -0.00078 0.00412
Lu6 -0.00309 -0.00061 -0.00528
Lu7 -0.00497 0.00037 0.00327
Lu8 -0.00119 0.00063 -0.00182
Ir1 0.00862 -0.00563 -0.00793
Ir2 -0.00096 0.00496 0.01386
Ir3 0.01217 0.00609 -0.00812
Ir4 -0.00230 -0.00497 0.01252
Ir5 0.00687 0.00960 -0.00346
Ir6 0.00284 0.00446 0.00499
Ir7 0.00461 -0.00940 -0.00337
Ir8 0.00300 -0.00474 0.00390
Pt1 0.00048 0.00005 0.00010
Pt2 0.00070 -0.00033 -0.00218
Pt3 -0.00042 -0.00043 0.00494
Pt4 0.02021 0.00156 -0.02468
Pt5 0.00003 0.00003 0.00079
Pt6 -0.00218 0.00015 -0.00698
Pt7 -0.00029 -0.00035 0.00160
Pt8 0.01893 0.00020 0.01708

Ti7 moved by -0.01500 0.00000 0.00000
Ti1 -0.00658 0.00562 0.01378
Ti2 -0.00583 -0.00062 0.00316
Ti3 -0.03372 -0.00594 0.01227
Ti4 0.00505 0.00236 -0.01171
Ti5 -0.00336 0.00179 0.01572
Ti6 0.00148 0.00025 -0.01293
Ti7 0.14509 -0.00183 0.01120
Ti8 -0.00396 -0.00049 -0.01287
Fe1 -0.00063 -0.00268 -0.00392
Fe2 0.00106 0.00010 0.00010
Fe3 0.00042 0.00016 0.00035
Fe4 -0.01874 0.00115 -0.01740
Fe5 0.00055 -0.00132 -0.00223
Fe6 -0.00190 0.00014 -0.00832
Fe7 0.00047 0.00021 0.00078
Fe8 -0.01265 0.00149 0.01258
Lu1 0.00117 -0.00136 -0.00402
Lu2 0.00285 0.00055 -0.00515
Lu3 -0.00419 0.00023 0.00274
Lu4 0.00151 -0.00010 -0.00179
Lu5 0.00322 -0.00089 0.00369
Lu6 -0.00059 -0.00104 -0.00045
Lu7 0.00319 0.00031 0.00287
Lu8 -0.00149 0.00078 -0.00183
Ir1 -0.00838 0.00836 -0.00287
Ir2 -0.00195 0.00608 0.01400
Ir3 -0.00460 -0.00754 -0.00164
Ir4 -0.00293 -0.00641 0.01218
Ir5 -0.00960 -0.00436 -0.00877
Ir6 0.00183 0.00345 0.00485
Ir7 -0.01182 0.00457 -0.00998
Ir8 0.00259 -0.00335 0.00421
Pt1 0.00022 -0.00004 -0.00031
Pt2 0.00174 0.00009 -0.00721
Pt3 0.00006 -0.00033 0.00394
Pt4 -0.01903 0.00026 0.01711
Pt5 0.00046 -0.00007 0.00141
Pt6 -0.00161 -0.00034 -0.00195
Pt7 0.00113 -0.00033 0.00269
Pt8 -0.02049 0.00107 -0.02431

Ti7 moved by 0.00000 0.01500 0.00000
Ti1 0.00632 0.02909 0.01445
Ti2 0.00105 -0.00071 0.00480
Ti3 0.00458 -0.01414 0.01217
Ti4 0.00512 0.00330 -0.01155
Ti5 -0.00579 0.00963 0.01525
Ti6 -0.00476 0.00007 -0.01236
Ti7 -0.00440 -0.12158 0.01362
Ti8 -0.00550 0.00113 -0.01256
Fe1 0.00350 -0.00175 -0.00723
Fe2 0.00070 -0.00359 -0.00197
Fe3 0.00435 0.00167 0.00384
Fe4 0.00006 0.00368 -0.00168
Fe5 -0.00500 0.01557 -0.02173
Fe6 -0.00167 -0.00359 -0.00554
Fe7 -0.00421 0.01484 0.01974
Fe8 0.00381 0.00328 -0.00254
Lu1 0.00290 -0.00292 -0.00395
Lu2 0.00155 -0.00006 -0.00295
Lu3 0.00078 -0.00052 -0.00061
Lu4 0.00129 0.00012 -0.00156
Lu5 -0.00054 0.00605 0.01753
Lu6 -0.00188 -0.00122 -0.00299
Lu7 -0.00082 0.00830 -0.01277
Lu8 -0.00120 0.00096 -0.00159
Ir1 -0.01931 0.01393 -0.00393
Ir2 -0.00169 0.00556 0.01423
Ir3 0.01525 0.01295 -0.00664
Ir4 -0.00209 -0.00659 0.01150
Ir5 0.01827 0.01509 -0.00431
Ir6 0.00244 0.00369 0.00489
Ir7 -0.01518 0.01116 -0.00856
Ir8 0.00223 -0.00490 0.00349
Pt1 0.00029 -0.00009 0.00034
Pt2 0.00144 -0.00247 -0.00453
Pt3 -0.00015 -0.00054 0.00395
Pt4 0.00091 0.00404 -0.00350
Pt5 0.00033 -0.00027 0.00141
Pt6 -0.00216 -0.00245 -0.00432
Pt7 0.00036 -0.00051 0.00160
Pt8 -0.00115 0.00380 -0.00344

Ti7 moved by 0.00000 -0.01500 0.00000
Ti1 0.00637 -0.01797 0.01320
Ti2 0.00101 -0.00082 0.00136
Ti3 0.00462 0.00242 0.01266
Ti4 0.00532 0.00134 -0.01169
Ti5 -0.00579 -0.00616 0.01598
Ti6 -0.00486 0.00051 -0.01354
Ti7 -0.00442 0.11854 0.01108
Ti8 -0.00578 -0.00216 -0.01340
Fe1 0.00382 -0.00378 -0.00081
Fe2 0.00109 0.00394 -0.00259
Fe3 0.00404 -0.00119 -0.00312
Fe4 -0.00186 -0.00081 -0.00232
Fe5 -0.00485 -0.01795 0.01659
Fe6 -0.00221 0.00380 -0.00613
Fe7 -0.00437 -0.01476 -0.01866
Fe8 0.00578 -0.00096 -0.00295
Lu1 0.00293 0.00021 -0.00408
Lu2 0.00149 0.00088 -0.00250
Lu3 0.00078 0.00105 0.00549
Lu4 0.00154 -0.00033 -0.00198
Lu5 -0.00043 -0.00759 -0.00939
Lu6 -0.00186 -0.00043 -0.00282
Lu7 -0.00097 -0.00779 0.01934
Lu8 -0.00147 0.00046 -0.00208
Ir1 0.01900 -0.01113 -0.00673
Ir2 -0.00123 0.00557 0.01369
Ir3 -0.00822 -0.01478 -0.00309
Ir4 -0.00317 -0.00486 0.01319
Ir5 -0.02045 -0.00976 -0.00781
Ir6 0.00224 0.00433 0.00499
Ir7 0.00853 -0.01635 -0.00477
Ir8 0.00339 -0.00323 0.00465
Pt1 0.00041 0.00011 -0.00060
Pt2 0.00102 0.00228 -0.00491
Pt3 -0.00022 -0.00023 0.00492
Pt4 0.00110 -0.00223 -0.00515
Pt5 0.00017 0.00022 0.00078
Pt6 -0.00164 0.00232 -0.00466
Pt7 0.00048 -0.00016 0.00271
Pt8 -0.00124 -0.00255 -0.00487

Ti7 moved by -0.00206 -0.00268 0.01461
Ti1 0.00463 0.00195 0.01323
Ti2 -0.00007 0.00891 0.00429
Ti3 -0.00070 -0.00456 0.00306
Ti4 0.00530 0.00208 -0.00982
Ti5 -0.00551 0.00064 0.01443
Ti6 -0.00408 0.00031 -0.00338
Ti7 0.01660 0.02073 -0.14723
Ti8 -0.00544 -0.00075 -0.01122
Fe1 0.00310 -0.00626 -0.00410
Fe2 -0.00027 0.00090 -0.00068
Fe3 0.00363 0.00371 -0.00127
Fe4 0.01446 0.00117 0.02033
Fe5 -0.00413 -0.02001 0.01329
Fe6 -0.00080 0.00072 -0.00468
Fe7 -0.00361 0.01078 0.00668
Fe8 -0.01527 0.00106 0.02395
Lu1 0.00270 -0.00089 -0.00438
Lu2 0.00153 0.00003 0.00027
Lu3 0.00021 -0.00806 0.00450
Lu4 0.00159 0.00013 -0.00149
Lu5 0.00007 0.01102 0.01536
Lu6 -0.00141 -0.00132 0.00094
Lu7 -0.00042 -0.01545 0.02122
Lu8 -0.00148 0.00091 -0.00144
Ir1 0.00608 -0.00279 -0.00285
Ir2 -0.00061 0.00733 0.01193
Ir3 0.00537 -0.00089 0.00010
Ir4 -0.00133 -0.00734 0.01035
Ir5 -0.00977 -0.00363 -0.00411
Ir6 0.00137 0.00527 0.00312
Ir7 -0.00754 -0.00058 -0.00255
Ir8 0.00149 -0.00514 0.00227
Pt1 0.00040 0.00033 -0.00202
Pt2 0.00139 0.00052 -0.00528
Pt3 -0.00018 -0.00058 0.00329
Pt4 -0.02660 -0.00007 0.02217
Pt5 0.00005 0.00024 -0.00091
Pt6 -0.00196 0.00045 -0.00431
Pt7 0.00060 -0.00058 0.00058
Pt8 0.02065 -0.00033 0.01632

Ti7 moved by 0.00206 0.00268 -0.01461
Ti1 0.00808 0.00902 0.01441
Ti2 0.00209 -0.01026 0.00188
Ti3 0.00990 -0.00707 0.02187
Ti4 0.00513 0.00264 -0.01345
Ti5 -0.00608 0.00286 0.01688
Ti6 -0.00560 0.00025 -0.02283
Ti7 -0.02519 -0.02458 0.17070
Ti8 -0.00584 -0.00024 -0.01460
Fe1 0.00425 0.00083 -0.00368
Fe2 0.00207 -0.00053 -0.00401
Fe3 0.00478 -0.00336 0.00200
Fe4 -0.01726 0.00167 -0.02511
Fe5 -0.00578 0.01786 -0.01807
Fe6 -0.00310 -0.00049 -0.00712
Fe7 -0.00501 -0.01051 -0.00507
Fe8 0.02622 0.00122 -0.03067
Lu1 0.00317 -0.00185 -0.00366
Lu2 0.00151 0.00081 -0.00571
Lu3 0.00132 0.00839 0.00034
Lu4 0.00125 -0.00037 -0.00206
Lu5 -0.00102 -0.01239 -0.00722
Lu6 -0.00232 -0.00031 -0.00670
Lu7 -0.00133 0.01562 -0.01448
Lu8 -0.00120 0.00047 -0.00224
Ir1 -0.00534 0.00486 -0.00788
Ir2 -0.00225 0.00364 0.01595
Ir3 0.00270 0.00003 -0.00982
Ir4 -0.00388 -0.00399 0.01437
Ir5 0.00660 0.00832 -0.00802
Ir6 0.00327 0.00261 0.00672
Ir7 -0.00023 -0.00361 -0.01076
Ir8 0.00408 -0.00292 0.00586
Pt1 0.00028 -0.00030 0.00179
Pt2 0.00106 -0.00072 -0.00410
Pt3 -0.00019 -0.00019 0.00560
Pt4 0.02709 0.00194 -0.02948
Pt5 0.00046 -0.00030 0.00314
Pt6 -0.00185 -0.00060 -0.00460
Pt7 0.00025 -0.00009 0.00375
Pt8 -0.02203 0.00162 -0.02394

Ti8 moved by 0.01500 0.00000 0.00000
Ti1 0.01300 0.00547 0.01400
Ti2 -0.00098 -0.00068 0.00508
Ti3 0.00495 -0.00570 0.01247
Ti4 0.04580 0.00238 -0.01063
Ti5 -0.00852 0.00163 0.01552
Ti6 -0.01443 0.00032 -0.01303
Ti7 -0.00608 -0.00162 0.01199
Ti8 -0.17057 -0.00044 -0.00654
Fe1 0.00872 -0.00269 -0.00373
Fe2 0.01049 0.00005 -0.01108
Fe3 0.00871 0.00014 0.00049
Fe4 -0.00088 0.00148 -0.00002
Fe5 -0.00905 -0.00145 -0.00211
Fe6 0.00787 0.00030 0.00300
Fe7 -0.00876 0.00030 0.00084
Fe8 0.00490 0.00106 -0.00467
Lu1 0.01080 -0.00140 -0.00419
Lu2 0.00649 0.00010 -0.00259
Lu3 0.00048 0.00022 0.00259
Lu4 0.00619 0.00016 -0.00201
Lu5 -0.00124 -0.00080 0.00147
Lu6 -0.00560 -0.00082 -0.00273
Lu7 -0.00060 0.00028 0.00303
Lu8 -0.00501 0.00074 -0.00141
Ir1 0.00100 -0.00045 -0.00571
Ir2 0.01578 -0.01281 0.01049
Ir3 0.00531 0.00091 -0.00450
Ir4 0.01436 0.01259 0.00854
Ir5 -0.00100 0.00366 -0.00601
Ir6 0.01900 0.02266 0.00861
Ir7 -0.00286 -0.00340 -0.00682
Ir8 0.01928 -0.02278 0.00808
Pt1 -0.00015 -0.00003 0.00175
Pt2 0.00087 -0.00004 -0.00517
Pt3 0.01998 -0.00036 -0.01848
Pt4 0.00078 0.00068 -0.00354
Pt5 -0.00017 -0.00001 -0.00110
Pt6 -0.00267 -0.00009 -0.00413
Pt7 0.01561 -0.00034 0.01729
Pt8 -0.00175 0.00079 -0.00504

Ti8 moved by -0.01500 0.00000 0.00000
Ti1 -0.00030 0.00563 0.01377
Ti2 0.00312 -0.00080 0.00096
Ti3 0.00425 -0.00594 0.01244
Ti4 -0.03546 0.00235 -0.01235
Ti5 -0.00307 0.00185 0.01584
Ti6 0.00482 0.00026 -0.01304
Ti7 -0.00274 -0.00190 0.01200
Ti8 0.15926 -0.00053 -0.01823
Fe1 -0.00139 -0.00278 -0.00403
Fe2 -0.00902 0.00030 0.00682
Fe3 -0.00031 0.00026 0.00025
Fe4 -0.00106 0.00139 -0.00387
Fe5 -0.00080 -0.00114 -0.00258
Fe6 -0.01142 -0.00011 -0.01439
Fe7 0.00019 -0.00002 0.00052
Fe8 0.00482 0.00127 -0.00072
Lu1 -0.00496 -0.00135 -0.00388
Lu2 -0.00345 0.00067 -0.00294
Lu3 0.00109 0.00024 0.00223
Lu4 -0.00336 -0.00032 -0.00158
Lu5 0.00019 -0.00082 0.00634
Lu6 0.00184 -0.00075 -0.00305
Lu7 -0.00119 0.00033 0.00317
Lu8 0.00232 0.00060 -0.00218
Ir1 -0.00015 0.00235 -0.00505
Ir2 -0.01795 0.02276 0.01744
Ir3 0.00283 -0.00165 -0.00524
Ir4 -0.01885 -0.02289 0.01623
Ir5 -0.00233 0.00077 -0.00619
Ir6 -0.01507 -0.01586 0.00128
Ir7 -0.00491 -0.00072 -0.00648
Ir8 -0.01443 0.01582 0.00011
Pt1 0.00083 0.00005 -0.00197
Pt2 0.00156 -0.00016 -0.00424
Pt3 -0.01970 -0.00041 0.02628
Pt4 0.00113 0.00117 -0.00511
Pt5 0.00067 -0.00004 0.00331
Pt6 -0.00112 -0.00009 -0.00478
Pt7 -0.01530 -0.00032 -0.01382
Pt8 -0.00055 0.00052 -0.00325

Ti8 moved by 0.00000 0.01500 0.00000
Ti1 0.00633 0.00295 0.01395
Ti2 0.00106 -0.00033 0.00298
Ti3 0.00461 -0.00486 0.01257
Ti4 0.00526 -0.00506 -0.01160
Ti5 -0.00575 0.00121 0.01573
Ti6 -0.00481 0.01773 -0.01293
Ti7 -0.00443 -0.00013 0.01209
Ti8 -0.00553 -0.16142 -0.01346
Fe1 0.00383 -0.00259 -0.00998
Fe2 0.00096 0.00326 -0.00225
Fe3 0.00402 0.00007 0.00615
Fe4 -0.00094 -0.00150 -0.00201
Fe5 -0.00494 0.01218 -0.02014
Fe6 -0.00208 0.00324 -0.00576
Fe7 -0.00419 0.01474 0.01951
Fe8 0.00482 -0.00215 -0.00278
Lu1 0.00289 0.01361 -0.00417
Lu2 0.00168 -0.00040 0.00117
Lu3 0.00080 0.00005 0.00258
Lu4 0.00129 -0.00104 -0.00576
Lu5 -0.00048 -0.00074 0.00378
Lu6 -0.00215 0.00461 0.00973
Lu7 -0.00094 0.00025 0.00311
Lu8 -0.00110 0.00609 -0.01490
Ir1 -0.00008 0.00074 -0.00493
Ir2 -0.02367 0.02915 0.01530
Ir3 0.00483 -0.00048 -0.00554
Ir4 0.02075 0.01928 0.01109
Ir5 -0.00130 0.00211 -0.00570
Ir6 0.02584 0.02954 0.00748
Ir7 -0.00452 -0.00223 -0.00717
Ir8 -0.02191 0.02280 0.00175
Pt1 0.00038 -0.00201 -0.00003
Pt2 0.00119 -0.00014 -0.00446
Pt3 -0.00028 0.00121 0.00445
Pt4 0.00097 0.00089 -0.00449
Pt5 0.00020 -0.00225 0.00117
Pt6 -0.00189 -0.00023 -0.00421
Pt7 0.00043 0.00129 0.00205
Pt8 -0.00110 0.00053 -0.00442

Ti8 moved by 0.00000 -0.01500 0.00000
Ti1 0.00635 0.00811 0.01353
Ti2 0.00101 -0.00114 0.00309
Ti3 0.00459 -0.00675 0.01234
Ti4 0.00520 0.00973 -0.01154
Ti5 -0.00584 0.00232 0.01545
Ti6 -0.00481 -0.01719 -0.01301
Ti7 -0.00439 -0.00342 0.01201
Ti8 -0.00564 0.16053 -0.01303
Fe1 0.00348 -0.00281 0.00223
Fe2 0.00088 -0.00292 -0.00226
Fe3 0.00437 0.00027 -0.00535
Fe4 -0.00098 0.00438 -0.00197
Fe5 -0.00489 -0.01523 0.01614
Fe6 -0.00185 -0.00305 -0.00584
Fe7 -0.00438 -0.01400 -0.01745
Fe8 0.00488 0.00449 -0.00271
Lu1 0.00294 -0.01633 -0.00392
Lu2 0.00136 0.00131 -0.00671
Lu3 0.00077 0.00039 0.00221
Lu4 0.00154 0.00073 0.00215
Lu5 -0.00050 -0.00087 0.00411
Lu6 -0.00160 -0.00626 -0.01583
Lu7 -0.00085 0.00035 0.00308
Lu8 -0.00158 -0.00467 0.01096
Ir1 0.00092 0.00107 -0.00582
Ir2 0.02226 -0.01969 0.01263
Ir3 0.00330 -0.00017 -0.00419
Ir4 -0.02445 -0.02911 0.01365
Ir5 -0.00203 0.00223 -0.00647
Ir6 -0.02271 -0.02323 0.00236
Ir7 -0.00324 -0.00180 -0.00614
Ir8 0.02591 -0.02930 0.00638
Pt1 0.00028 0.00203 -0.00014
Pt2 0.00126 -0.00008 -0.00487
Pt3 -0.00019 -0.00197 0.00433
Pt4 0.00094 0.00097 -0.00414
Pt5 0.00032 0.00219 0.00110
Pt6 -0.00190 0.00006 -0.00467
Pt7 0.00048 -0.00195 0.00218
Pt8 -0.00119 0.00078 -0.00388

Ti8 moved by -0.00206 -0.00268 0.01461
Ti1 0.00532 0.00601 0.01638
Ti2 0.00124 -0.00125 0.00575
Ti3 0.00462 -0.00587 0.01411
Ti4 -0.00080 0.00401 -0.01724
Ti5 -0.00544 0.00128 0.02073
Ti6 -0.00335 -0.00272 -0.01444
Ti7 -0.00421 -0.00166 0.01372
Ti8 0.02247 0.02811 -0.14163
Fe1 0.00293 -0.00558 -0.00400
Fe2 -0.01321 -0.00041 0.01616
Fe3 0.00360 0.00257 -0.00175
Fe4 -0.00015 0.00190 -0.00217
Fe5 -0.00407 -0.01748 0.01185
Fe6 0.00909 -0.00048 0.00987
Fe7 -0.00348 0.01205 0.00781
Fe8 0.00396 0.00183 -0.00208
Lu1 0.00176 -0.00444 -0.00313
Lu2 0.00033 0.00920 -0.00171
Lu3 0.00082 0.00040 0.00262
Lu4 0.00047 -0.00850 0.00087
Lu5 0.00033 -0.00108 0.00825
Lu6 -0.00135 0.01077 0.00754
Lu7 -0.00101 0.00055 0.00339
Lu8 -0.00109 -0.01274 0.01368
Ir1 0.00027 0.00351 -0.00779
Ir2 0.00310 0.00095 0.01523
Ir3 0.00456 -0.00301 -0.00655
Ir4 -0.00682 -0.00961 0.01415
Ir5 -0.00183 0.00424 -0.00812
Ir6 -0.00739 -0.00626 0.00612
Ir7 -0.00469 -0.00428 -0.00836
Ir8 0.00230 -0.00317 0.00598
Pt1 0.00001 0.00029 -0.00122
Pt2 0.00150 0.00022 -0.00675
Pt3 -0.02692 -0.00069 0.03211
Pt4 0.00098 0.00086 -0.00599
Pt5 0.00092 0.00027 0.00054
Pt6 -0.00178 0.00024 -0.00682
Pt7 0.01792 -0.00060 0.01865
Pt8 -0.00086 0.00057 -0.00581

Ti8 moved by 0.00206 0.00268 -0.01461
Ti1 0.00732 0.00511 0.01113
Ti2 0.00081 -0.00023 0.00031
Ti3 0.00457 -0.00577 0.01078
Ti4 0.01132 0.00074 -0.00583
Ti5 -0.00610 0.00221 0.01056
Ti6 -0.00624 0.00336 -0.01152
Ti7 -0.00460 -0.00185 0.01021
Ti8 -0.03429 -0.02891 0.11768
Fe1 0.00435 0.00005 -0.00384
Fe2 0.01421 0.00074 -0.01997
Fe3 0.00478 -0.00213 0.00239
Fe4 -0.00176 0.00098 -0.00175
Fe5 -0.00574 0.01429 -0.01602
Fe6 -0.01239 0.00067 -0.02110
Fe7 -0.00507 -0.01148 -0.00627
Fe8 0.00573 0.00051 -0.00333
Lu1 0.00407 0.00172 -0.00491
Lu2 0.00274 -0.00852 -0.00376
Lu3 0.00074 0.00005 0.00217
Lu4 0.00241 0.00842 -0.00442
Lu5 -0.00133 -0.00055 -0.00046
Lu6 -0.00243 -0.01266 -0.01360
Lu7 -0.00077 0.00007 0.00281
Lu8 -0.00163 0.01454 -0.01781
Ir1 0.00051 -0.00156 -0.00298
Ir2 -0.00600 0.01006 0.01256
Ir3 0.00356 0.00222 -0.00316
Ir4 0.00162 -0.00165 0.01058
Ir5 -0.00144 0.00020 -0.00407
Ir6 0.01197 0.01403 0.00360
Ir7 -0.00307 0.00014 -0.00491
Ir8 0.00335 -0.00491 0.00214
Pt1 0.00068 -0.00028 0.00097
Pt2 0.00097 -0.00043 -0.00258
Pt3 0.02805 -0.00012 -0.02481
Pt4 0.00094 0.00099 -0.00266
Pt5 -0.00042 -0.00033 0.00164
Pt6 -0.00204 -0.00041 -0.00207
Pt7 -0.01790 -0.00007 -0.01522
Pt8 -0.00144 0.00073 -0.00251

Fe1 moved by 0.01500 0.00000 0.00000
Ti1 0.00049 0.00535 0.01373
Ti2 0.00034 -0.00059 0.00322
Ti3 0.00024 -0.00570 0.01238
Ti4 -0.00051 0.00238 -0.01198
Ti5 -0.00118 0.00179 0.01565
Ti6 -0.00064 0.00030 -0.01302
Ti7 -0.00011 -0.00191 0.01205
Ti8 -0.00058 -0.00027 -0.01297
Fe1 -0.10514 -0.00333 -0.00572
Fe2 0.00599 0.00633 -0.00276
Fe3 0.00237 0.00023 0.00029
Fe4 -0.00024 -0.00146 -0.00312
Fe5 0.01237 -0.00135 -0.00220
Fe6 0.00256 -0.00578 -0.00552
Fe7 -0.00039 0.00023 0.00071
Fe8 0.00535 0.00415 -0.00151
Lu1 -0.00173 -0.00128 -0.00390
Lu2 0.00100 0.00056 -0.00280
Lu3 0.00042 0.00009 0.00251
Lu4 0.00138 -0.00027 -0.00169
Lu5 0.00179 -0.00093 0.00387
Lu6 0.00022 -0.00094 -0.00302
Lu7 -0.00136 0.00047 0.00301
Lu8 -0.00175 0.00083 -0.00189
Ir1 0.02002 0.00046 0.02410
Ir2 0.01593 0.00721 0.03638
Ir3 0.00529 -0.00069 -0.00586
Ir4 -0.00187 -0.00519 0.01112
Ir5 0.01655 0.00261 -0.03372
Ir6 0.01939 0.00232 -0.01728
Ir7 -0.00264 -0.00167 -0.00573
Ir8 0.00370 -0.00452 0.00564
Pt1 0.00062 -0.00069 -0.00028
Pt2 0.00159 -0.00068 -0.00507
Pt3 0.00033 0.00042 0.00417
Pt4 0.00134 0.00151 -0.00492
Pt5 0.00034 0.00072 0.00139
Pt6 -0.00168 0.00057 -0.00412
Pt7 0.00103 -0.00123 0.00248
Pt8 -0.00079 -0.00002 -0.00363

Fe1 moved by -0.01500 0.00000 0.00000
Ti1 0.01221 0.00546 0.01384
Ti2 0.00173 -0.00090 0.00289
Ti3 0.00896 -0.00572 0.01239
Ti4 0.01093 0.00207 -0.01113
Ti5 -0.01041 0.00169 0.01577
Ti6 -0.00898 0.00018 -0.01313
Ti7 -0.00871 -0.00160 0.01208
Ti8 -0.01070 -0.00062 -0.01301
Fe1 0.11247 -0.00230 -0.00218
Fe2 -0.00371 -0.00565 -0.00189
Fe3 0.00604 0.00024 0.00043
Fe4 -0.00134 0.00406 -0.00077
Fe5 -0.02220 -0.00135 -0.00222
Fe6 -0.00694 0.00631 -0.00625
Fe7 -0.00818 0.00030 0.00084
Fe8 0.00403 -0.00209 -0.00388
Lu1 0.00757 -0.00127 -0.00407
Lu2 0.00203 0.00028 -0.00267
Lu3 0.00115 0.00037 0.00231
Lu4 0.00145 0.00004 -0.00187
Lu5 -0.00278 -0.00068 0.00406
Lu6 -0.00396 -0.00068 -0.00289
Lu7 -0.00044 0.00015 0.00321
Lu8 -0.00092 0.00056 -0.00179
Ir1 -0.01849 0.00142 -0.03357
Ir2 -0.01977 0.00388 -0.00979
Ir3 0.00285 -0.00007 -0.00395
Ir4 -0.00341 -0.00621 0.01370
Ir5 -0.02054 0.00179 0.02277
Ir6 -0.01384 0.00566 0.02591
Ir7 -0.00513 -0.00247 -0.00767
Ir8 0.00194 -0.00358 0.00261
Pt1 0.00008 0.00072 0.00010
Pt2 0.00085 0.00049 -0.00434
Pt3 -0.00069 -0.00118 0.00474
Pt4 0.00056 0.00033 -0.00377
Pt5 0.00014 -0.00076 0.00087
Pt6 -0.00210 -0.00072 -0.00483
Pt7 -0.00020 0.00057 0.00188
Pt8 -0.00149 0.00130 -0.00474

Fe1 moved by 0.00000 0.01500 0.00000
Ti1 0.00627 0.02104 0.02958
Ti2 0.00106 -0.00138 0.00267
Ti3 0.00465 0.01010 -0.00159
Ti4 0.00563 0.01828 -0.02820
Ti5 -0.00584 0.00211 0.01976
Ti6 -0.00482 0.00236 -0.01108
Ti7 -0.00446 -0.00072 0.00861
Ti8 -0.00559 -0.00043 -0.01588
Fe1 0.00316 -0.11929 -0.00901
Fe2 0.00211 0.01340 -0.00218
Fe3 0.00421 0.00747 0.00007
Fe4 0.00347 0.00672 -0.00030
Fe5 -0.00498 -0.00798 -0.00257
Fe6 -0.00311 0.01322 -0.00554
Fe7 -0.00424 0.00220 0.00085
Fe8 0.00042 0.00661 -0.00099
Lu1 0.00289 0.01932 0.01580
Lu2 0.00142 -0.00010 -0.00278
Lu3 0.00082 0.00023 0.00269
Lu4 0.00146 0.00012 -0.00178
Lu5 -0.00049 -0.00106 0.00305
Lu6 -0.00185 -0.00081 -0.00283
Lu7 -0.00094 0.00058 0.00320
Lu8 -0.00140 0.00079 -0.00153
Ir1 0.00049 0.00331 -0.00531
Ir2 -0.00353 0.00969 0.01213
Ir3 0.00447 -0.00199 -0.00475
Ir4 -0.00259 -0.00716 0.01239
Ir5 -0.00167 0.00442 -0.00606
Ir6 0.00453 0.00778 0.00339
Ir7 -0.00423 -0.00369 -0.00661
Ir8 0.00267 -0.00547 0.00419
Pt1 0.00029 0.00010 0.00043
Pt2 0.00084 -0.00016 -0.00468
Pt3 0.00031 -0.00046 0.00414
Pt4 0.00140 0.00097 -0.00425
Pt5 0.00031 -0.00014 0.00170
Pt6 -0.00145 -0.00020 -0.00437
Pt7 -0.00008 -0.00044 0.00181
Pt8 -0.00153 0.00064 -0.00417

Fe1 moved by 0.00000 -0.01500 0.00000
Ti1 0.00642 -0.00980 -0.00147
Ti2 0.00100 -0.00009 0.00347
Ti3 0.00455 -0.02203 0.02685
Ti4 0.00482 -0.01346 0.00458
Ti5 -0.00575 0.00135 0.01171
Ti6 -0.00479 -0.00168 -0.01497
Ti7 -0.00436 -0.00275 0.01553
Ti8 -0.00568 -0.00066 -0.01016
Fe1 0.00416 0.11387 0.00147
Fe2 0.00011 -0.01238 -0.00244
Fe3 0.00418 -0.00704 0.00063
Fe4 -0.00510 -0.00437 -0.00355
Fe5 -0.00487 0.00516 -0.00197
Fe6 -0.00120 -0.01235 -0.00621
Fe7 -0.00434 -0.00163 0.00070
Fe8 0.00901 -0.00479 -0.00434
Lu1 0.00294 -0.02239 -0.02452
Lu2 0.00163 0.00094 -0.00269
Lu3 0.00074 0.00022 0.00212
Lu4 0.00137 -0.00037 -0.00178
Lu5 -0.00049 -0.00055 0.00475
Lu6 -0.00190 -0.00081 -0.00292
Lu7 -0.00085 0.00003 0.00301
Lu8 -0.00128 0.00060 -0.00213
Ir1 0.00046 -0.00144 -0.00546
Ir2 0.00046 0.00134 0.01562
Ir3 0.00372 0.00125 -0.00499
Ir4 -0.00268 -0.00422 0.01238
Ir5 -0.00177 -0.00002 -0.00613
Ir6 0.00032 0.00013 0.00634
Ir7 -0.00360 -0.00045 -0.00672
Ir8 0.00295 -0.00261 0.00401
Pt1 0.00043 -0.00009 -0.00065
Pt2 0.00161 -0.00004 -0.00470
Pt3 -0.00069 -0.00031 0.00473
Pt4 0.00052 0.00087 -0.00440
Pt5 0.00016 0.00008 0.00052
Pt6 -0.00235 0.00004 -0.00456
Pt7 0.00093 -0.00022 0.00252
Pt8 -0.00076 0.00064 -0.00417

Fe1 moved by -0.00206 -0.00268 0.01461
Ti1 0.00708 0.02501 0.02227
Ti2 0.00126 -0.00077 0.00778
Ti3 0.00520 -0.02871 0.02482
Ti4 0.00553 -0.01950 0.00366
Ti5 -0.00636 0.00478 0.01425
Ti6 -0.00523 0.00395 -0.01447
Ti7 -0.00503 -0.00514 0.01183
Ti8 -0.00616 -0.00648 -0.01356
Fe1 0.01702 0.01303 -0.19709
Fe2 0.00007 -0.00310 0.00253
Fe3 0.00443 -0.00092 0.00053
Fe4 -0.00187 0.00072 0.00211
Fe5 -0.00725 0.00009 -0.00595
Fe6 -0.00249 -0.00153 -0.00116
Fe7 -0.00477 -0.00030 -0.00043
Fe8 0.00560 -0.00034 0.00102
Lu1 0.00355 0.01683 0.00629
Lu2 0.00136 0.00038 0.00062
Lu3 0.00105 0.00036 0.00264
Lu4 0.00144 -0.00023 -0.00159
Lu5 -0.00096 -0.00091 0.00858
Lu6 -0.00212 -0.00063 0.00110
Lu7 -0.00104 0.00034 0.00302
Lu8 -0.00133 0.00076 -0.00181
Ir1 0.02609 0.00061 0.02726
Ir2 0.01951 0.00575 0.03607
Ir3 0.00306 -0.00015 -0.00454
Ir4 -0.00356 -0.00534 0.01243
Ir5 -0.03225 0.00186 0.03439
Ir6 -0.02173 0.00405 0.03268
Ir7 -0.00318 -0.00203 -0.00652
Ir8 0.00351 -0.00332 0.00410
Pt1 0.00075 -0.00046 0.00024
Pt2 0.00190 -0.00107 -0.00509
Pt3 0.00068 0.00030 0.00394
Pt4 0.00130 0.00167 -0.00510
Pt5 -0.00026 -0.00071 0.00138
Pt6 -0.00266 -0.00115 -0.00496
Pt7 -0.00051 0.00065 0.00168
Pt8 -0.00160 0.00162 -0.00499

Fe1 moved by 0.00206 0.00268 -0.01461
Ti1 0.00567 -0.01358 0.00543
Ti2 0.00081 -0.00072 -0.00158
Ti3 0.00407 0.01634 0.00028
Ti4 0.00485 0.02475 -0.02717
Ti5 -0.00526 -0.00112 0.01692
Ti6 -0.00434 -0.00344 -0.01148
Ti7 -0.00385 0.00143 0.01216
Ti8 -0.00505 0.00550 -0.01228
Fe1 -0.00967 -0.01850 0.18801
Fe2 0.00197 0.00365 -0.00718
Fe3 0.00397 0.00135 0.00023
Fe4 0.00014 0.00194 -0.00594
Fe5 -0.00261 -0.00277 0.00132
Fe6 -0.00164 0.00190 -0.01063
Fe7 -0.00380 0.00072 0.00201
Fe8 0.00392 0.00247 -0.00635
Lu1 0.00222 -0.01981 -0.01447
Lu2 0.00167 0.00047 -0.00609
Lu3 0.00052 0.00011 0.00213
Lu4 0.00137 -0.00001 -0.00192
Lu5 -0.00003 -0.00071 -0.00067
Lu6 -0.00160 -0.00100 -0.00692
Lu7 -0.00075 0.00028 0.00317
Lu8 -0.00133 0.00062 -0.00184
Ir1 -0.02357 0.00128 -0.03663
Ir2 -0.02386 0.00529 -0.00896
Ir3 0.00507 -0.00059 -0.00521
Ir4 -0.00170 -0.00598 0.01228
Ir5 0.02671 0.00257 -0.04438
Ir6 0.02832 0.00392 -0.02432
Ir7 -0.00458 -0.00207 -0.00682
Ir8 0.00210 -0.00475 0.00404
Pt1 -0.00005 0.00047 -0.00048
Pt2 0.00056 0.00086 -0.00427
Pt3 -0.00108 -0.00108 0.00491
Pt4 0.00062 0.00019 -0.00353
Pt5 0.00076 0.00066 0.00083
Pt6 -0.00115 0.00098 -0.00394
Pt7 0.00138 -0.00132 0.00261
Pt8 -0.00071 -0.00031 -0.00331

Fe2 moved by 0.01500 0.00000 0.00000
Ti1 0.01770 0.00496 -0.00189
Ti2 0.00151 -0.00063 0.00310
Ti3 0.00428 -0.00572 0.01414
Ti4 0.01527 0.00243 0.00060
Ti5 0.00373 0.00131 0.02907
Ti6 -0.00509 0.00014 -0.01148
Ti7 -0.00454 -0.00195 0.01072
Ti8 0.00438 -0.00046 -0.02586
Fe1 0.00827 -0.00189 -0.00401
Fe2 -0.07807 -0.00044 0.00301
Fe3 0.00877 -0.00095 0.00053
Fe4 -0.00184 0.00093 -0.00246
Fe5 0.00023 -0.00175 -0.00254
Fe6 0.00637 0.00059 -0.00600
Fe7 0.00066 0.00024 0.00053
Fe8 0.00645 0.00184 -0.00283
Lu1 0.00263 -0.00142 -0.00458
Lu2 0.00132 0.00050 -0.00247
Lu3 0.00079 0.00007 0.00228
Lu4 0.00120 -0.00013 -0.00142
Lu5 -0.00077 -0.00102 0.00420
Lu6 -0.00196 -0.00087 -0.00295
Lu7 -0.00097 0.00034 0.00342
Lu8 -0.00094 0.00079 -0.00193
Ir1 -0.00291 0.00239 -0.00659
Ir2 0.00303 0.00492 0.01438
Ir3 0.00088 -0.00059 -0.00537
Ir4 0.00185 -0.00493 0.01281
Ir5 0.00250 0.00237 -0.00663
Ir6 -0.00077 0.00400 0.00420
Ir7 0.00077 -0.00184 -0.00691
Ir8 -0.00026 -0.00425 0.00322
Pt1 0.00047 -0.00001 0.00001
Pt2 0.00115 -0.00004 -0.00487
Pt3 0.00300 -0.00049 0.00472
Pt4 0.00035 0.00092 -0.00449
Pt5 -0.00007 0.00001 0.00102
Pt6 0.00162 0.00020 -0.00457
Pt7 0.00000 -0.00027 0.00203
Pt8 -0.00092 0.00074 -0.00414

Fe2 moved by -0.01500 0.00000 0.00000
Ti1 -0.00564 0.00613 0.03014
Ti2 0.00054 -0.00083 0.00301
Ti3 0.00485 -0.00590 0.01068
Ti4 -0.00531 0.00231 -0.02426
Ti5 -0.01474 0.00215 0.00280
Ti6 -0.00444 0.00045 -0.01451
Ti7 -0.00421 -0.00156 0.01324
Ti8 -0.01512 -0.00054 -0.00049
Fe1 -0.00144 -0.00389 -0.00379
Fe2 0.08017 0.00080 -0.00789
Fe3 -0.00083 0.00167 0.00016
Fe4 -0.00010 0.00195 -0.00139
Fe5 -0.00966 -0.00129 -0.00196
Fe6 -0.01030 -0.00037 -0.00579
Fe7 -0.00880 0.00051 0.00100
Fe8 0.00324 0.00049 -0.00256
Lu1 0.00314 -0.00134 -0.00348
Lu2 0.00170 0.00036 -0.00300
Lu3 0.00077 0.00037 0.00251
Lu4 0.00162 -0.00012 -0.00209
Lu5 -0.00021 -0.00058 0.00369
Lu6 -0.00177 -0.00074 -0.00285
Lu7 -0.00081 0.00026 0.00277
Lu8 -0.00172 0.00058 -0.00169
Ir1 0.00376 -0.00021 -0.00437
Ir2 -0.00596 0.00602 0.01345
Ir3 0.00726 -0.00042 -0.00456
Ir4 -0.00712 -0.00635 0.01188
Ir5 -0.00583 0.00197 -0.00554
Ir6 0.00540 0.00411 0.00590
Ir7 -0.00854 -0.00219 -0.00638
Ir8 0.00584 -0.00404 0.00520
Pt1 0.00023 0.00003 -0.00026
Pt2 0.00129 -0.00017 -0.00445
Pt3 -0.00337 -0.00028 0.00412
Pt4 0.00155 0.00095 -0.00420
Pt5 0.00057 -0.00006 0.00117
Pt6 -0.00540 -0.00038 -0.00430
Pt7 0.00084 -0.00039 0.00225
Pt8 -0.00136 0.00056 -0.00416

Fe2 moved by 0.00000 0.01500 0.00000
Ti1 0.00628 0.00849 0.01376
Ti2 0.00029 -0.00044 0.00344
Ti3 0.00474 -0.00965 0.01283
Ti4 0.00507 0.00508 -0.01215
Ti5 -0.00565 0.00481 0.01586
Ti6 -0.00496 -0.00276 -0.01287
Ti7 -0.00433 -0.00552 0.01205
Ti8 -0.00561 0.00260 -0.01314
Fe1 0.00939 0.00977 -0.00415
Fe2 0.00026 -0.11688 -0.00115
Fe3 -0.00181 0.01324 0.00045
Fe4 -0.00053 0.00436 -0.00199
Fe5 -0.01151 0.00931 -0.00213
Fe6 -0.00249 -0.00268 -0.00569
Fe7 0.00209 0.01134 0.00094
Fe8 0.00533 0.00244 -0.00275
Lu1 0.00288 -0.00360 -0.00406
Lu2 0.00123 0.00070 -0.00294
Lu3 0.00128 0.00002 0.00227
Lu4 0.00162 0.00041 -0.00157
Lu5 -0.00018 -0.00057 0.00438
Lu6 -0.00167 -0.00102 -0.00299
Lu7 -0.00128 0.00050 0.00291
Lu8 -0.00143 0.00070 -0.00203
Ir1 0.00203 0.01708 -0.01933
Ir2 -0.00089 0.00603 0.01530
Ir3 0.00373 0.01590 0.00876
Ir4 -0.00307 -0.00540 0.01107
Ir5 -0.00176 0.00325 -0.00745
Ir6 0.00108 0.01905 0.02017
Ir7 -0.00376 -0.00125 -0.00516
Ir8 0.00380 0.01205 -0.01233
Pt1 0.00018 0.00027 0.00008
Pt2 0.00112 0.00021 -0.00478
Pt3 -0.00001 -0.00098 0.00449
Pt4 0.00120 0.00209 -0.00459
Pt5 0.00034 0.00058 0.00121
Pt6 -0.00197 -0.00069 -0.00469
Pt7 0.00023 0.00010 0.00207
Pt8 -0.00120 0.00103 -0.00413

Fe2 moved by 0.00000 -0.01500 0.00000
Ti1 0.00618 0.00259 0.01415
Ti2 0.00173 -0.00105 0.00274
Ti3 0.00446 -0.00200 0.01193
Ti4 0.00507 -0.00035 -0.01131
Ti5 -0.00571 -0.00133 0.01573
Ti6 -0.00464 0.00333 -0.01310
Ti7 -0.00449 0.00202 0.01194
Ti8 -0.00536 -0.00357 -0.01306
Fe1 -0.00259 -0.01601 -0.00364
Fe2 0.00148 0.11728 -0.00335
Fe3 0.00971 -0.01207 0.00025
Fe4 -0.00138 -0.00149 -0.00188
Fe5 0.00216 -0.01281 -0.00237
Fe6 -0.00143 0.00289 -0.00604
Fe7 -0.01017 -0.01015 0.00061
Fe8 0.00433 -0.00012 -0.00265
Lu1 0.00294 0.00085 -0.00400
Lu2 0.00177 0.00013 -0.00257
Lu3 0.00026 0.00045 0.00254
Lu4 0.00117 -0.00063 -0.00198
Lu5 -0.00077 -0.00106 0.00353
Lu6 -0.00204 -0.00062 -0.00290
Lu7 -0.00047 0.00012 0.00331
Lu8 -0.00122 0.00070 -0.00167
Ir1 -0.00122 -0.01566 0.00931
Ir2 -0.00209 0.00511 0.01257
Ir3 0.00448 -0.01618 -0.01776
Ir4 -0.00222 -0.00610 0.01366
Ir5 -0.00154 0.00126 -0.00475
Ir6 0.00370 -0.01153 -0.01108
Ir7 -0.00403 -0.00295 -0.00816
Ir8 0.00188 -0.01973 0.01969
Pt1 0.00052 -0.00025 -0.00029
Pt2 0.00133 -0.00042 -0.00468
Pt3 -0.00035 0.00021 0.00455
Pt4 0.00073 -0.00025 -0.00395
Pt5 0.00015 -0.00063 0.00091
Pt6 -0.00182 0.00052 -0.00443
Pt7 0.00063 -0.00076 0.00234
Pt8 -0.00110 0.00028 -0.00419

Fe2 moved by -0.00206 -0.00268 0.01461
Ti1 -0.00799 0.00576 0.03703
Ti2 0.00182 -0.00076 0.00192
Ti3 0.00662 -0.00523 0.01365
Ti4 0.01225 0.00190 0.00150
Ti5 0.00373 0.00135 0.03346
Ti6 -0.00238 0.00085 -0.01263
Ti7 -0.00673 -0.00073 0.01362
Ti8 -0.01533 -0.00103 0.00520
Fe1 0.00139 -0.00510 0.00099
Fe2 0.01721 0.02223 -0.15662
Fe3 0.00407 -0.00178 0.00523
Fe4 -0.00044 0.00102 -0.00195
Fe5 -0.00405 -0.00366 0.00247
Fe6 -0.00293 0.00065 -0.00868
Fe7 -0.00602 -0.00164 0.00578
Fe8 0.00482 0.00090 -0.00494
Lu1 0.00213 -0.00098 -0.00346
Lu2 0.00105 0.00013 -0.00379
Lu3 0.00099 0.00017 0.00134
Lu4 0.00078 -0.00008 -0.00373
Lu5 -0.00087 -0.00064 0.00218
Lu6 -0.00133 -0.00101 -0.00380
Lu7 -0.00121 0.00008 0.00198
Lu8 -0.00078 0.00089 -0.00272
Ir1 0.00066 -0.02162 0.00883
Ir2 -0.00340 0.00936 0.01442
Ir3 0.00536 0.01492 0.00301
Ir4 -0.00431 -0.00975 0.01323
Ir5 -0.00172 -0.00217 -0.00592
Ir6 0.00068 0.02024 0.01628
Ir7 -0.00408 0.00181 -0.00725
Ir8 0.00076 -0.02583 0.02086
Pt1 0.00042 -0.00006 0.00012
Pt2 0.00137 -0.00033 -0.00158
Pt3 -0.00011 -0.00018 0.01096
Pt4 0.00084 0.00054 -0.00223
Pt5 0.00041 -0.00017 0.00233
Pt6 -0.00264 -0.00022 0.00292
Pt7 0.00026 -0.00037 0.00450
Pt8 -0.00125 0.00053 -0.00451

Fe2 moved by 0.00206 0.00268 -0.01461
Ti1 0.01980 0.00532 -0.00829
Ti2 0.00022 -0.00073 0.00419
Ti3 0.00251 -0.00638 0.01125
Ti4 -0.00225 0.00283 -0.02532
Ti5 -0.01465 0.00213 -0.00131
Ti6 -0.00721 -0.00029 -0.01353
Ti7 -0.00202 -0.00274 0.01052
Ti8 0.00476 0.00007 -0.03197
Fe1 0.00571 -0.00048 -0.00876
Fe2 -0.01538 -0.02189 0.15185
Fe3 0.00415 0.00228 -0.00455
Fe4 -0.00150 0.00185 -0.00194
Fe5 -0.00559 0.00071 -0.00695
Fe6 -0.00098 -0.00045 -0.00311
Fe7 -0.00236 0.00232 -0.00432
Fe8 0.00486 0.00142 -0.00047
Lu1 0.00365 -0.00179 -0.00469
Lu2 0.00199 0.00071 -0.00167
Lu3 0.00055 0.00028 0.00345
Lu4 0.00205 -0.00015 0.00019
Lu5 -0.00010 -0.00098 0.00575
Lu6 -0.00240 -0.00062 -0.00201
Lu7 -0.00056 0.00052 0.00423
Lu8 -0.00190 0.00049 -0.00092
Ir1 0.00020 0.02261 -0.01914
Ir2 0.00049 0.00157 0.01350
Ir3 0.00286 -0.01537 -0.01279
Ir4 -0.00091 -0.00153 0.01157
Ir5 -0.00163 0.00648 -0.00634
Ir6 0.00397 -0.01287 -0.00640
Ir7 -0.00377 -0.00582 -0.00612
Ir8 0.00485 0.01892 -0.01328
Pt1 0.00027 0.00009 -0.00034
Pt2 0.00109 0.00012 -0.00776
Pt3 -0.00025 -0.00059 -0.00209
Pt4 0.00107 0.00128 -0.00638
Pt5 0.00009 0.00015 -0.00019
Pt6 -0.00119 0.00005 -0.01183
Pt7 0.00057 -0.00029 -0.00020
Pt8 -0.00103 0.00077 -0.00384

Fe3 moved by 0.01500 0.00000 0.00000
Ti1 -0.00019 0.00577 0.01365
Ti2 0.00112 -0.00087 0.00323
Ti3 -0.00037 -0.00599 0.01241
Ti4 0.00011 0.00238 -0.01188
Ti5 -0.00173 0.00162 0.01563
Ti6 -0.00153 0.00031 -0.01317
Ti7 -0.00063 -0.00157 0.01203
Ti8 -0.00113 -0.00073 -0.01300
Fe1 0.00183 -0.00275 -0.00392
Fe2 0.00594 -0.00573 -0.00274
Fe3 -0.09665 0.00091 -0.00059
Fe4 -0.00002 0.00450 -0.00311
Fe5 -0.00213 -0.00139 -0.00228
Fe6 0.00243 0.00573 -0.00546
Fe7 0.01335 0.00014 0.00080
Fe8 0.00561 -0.00200 -0.00151
Lu1 -0.00149 -0.00145 -0.00381
Lu2 0.00152 0.00036 -0.00279
Lu3 -0.00026 0.00038 0.00253
Lu4 0.00096 -0.00003 -0.00184
Lu5 -0.00101 -0.00069 0.00391
Lu6 -0.00238 -0.00070 -0.00287
Lu7 0.00194 0.00017 0.00303
Lu8 0.00053 0.00054 -0.00185
Ir1 0.00219 0.00118 -0.00719
Ir2 -0.00064 0.00485 0.01307
Ir3 0.02139 -0.00015 0.01893
Ir4 0.01413 -0.00738 0.03435
Ir5 0.00020 0.00199 -0.00442
Ir6 0.00336 0.00451 0.00612
Ir7 0.01242 -0.00228 -0.02934
Ir8 0.01945 -0.00240 -0.01799
Pt1 0.00055 0.00066 -0.00033
Pt2 0.00141 0.00096 -0.00493
Pt3 0.00021 -0.00116 0.00417
Pt4 0.00116 -0.00003 -0.00480
Pt5 0.00047 -0.00069 0.00144
Pt6 -0.00177 -0.00106 -0.00418
Pt7 0.00078 0.00054 0.00244
Pt8 -0.00109 0.00151 -0.00376

Fe3 moved by -0.01500 0.00000 0.00000
Ti1 0.01288 0.00554 0.01393
Ti2 0.00095 -0.00060 0.00295
Ti3 0.00958 -0.00580 0.01240
Ti4 0.01031 0.00256 -0.01131
Ti5 -0.00985 0.00180 0.01577
Ti6 -0.00810 0.00036 -0.01303
Ti7 -0.00819 -0.00188 0.01208
Ti8 -0.01015 -0.00037 -0.01301
Fe1 0.00550 -0.00278 -0.00387
Fe2 -0.00366 0.00579 -0.00191
Fe3 0.10506 -0.00032 0.00155
Fe4 -0.00157 -0.00137 -0.00077
Fe5 -0.00771 -0.00147 -0.00221
Fe6 -0.00682 -0.00581 -0.00631
Fe7 -0.02190 0.00025 0.00074
Fe8 0.00376 0.00458 -0.00388
Lu1 0.00732 -0.00147 -0.00419
Lu2 0.00152 0.00048 -0.00272
Lu3 0.00183 0.00007 0.00231
Lu4 0.00186 -0.00019 -0.00171
Lu5 0.00002 -0.00093 0.00402
Lu6 -0.00136 -0.00094 -0.00300
Lu7 -0.00374 0.00044 0.00325
Lu8 -0.00321 0.00085 -0.00188
Ir1 -0.00132 0.00074 -0.00368
Ir2 -0.00230 0.00621 0.01491
Ir3 -0.01256 -0.00057 -0.02755
Ir4 -0.02021 -0.00406 -0.01085
Ir5 -0.00355 0.00246 -0.00787
Ir6 0.00135 0.00344 0.00385
Ir7 -0.02088 -0.00182 0.01711
Ir8 -0.01303 -0.00576 0.02497
Pt1 0.00016 -0.00064 0.00016
Pt2 0.00103 -0.00117 -0.00449
Pt3 -0.00056 0.00038 0.00476
Pt4 0.00075 0.00188 -0.00391
Pt5 0.00001 0.00063 0.00083
Pt6 -0.00201 0.00091 -0.00479
Pt7 0.00005 -0.00120 0.00192
Pt8 -0.00119 -0.00022 -0.00461

Fe3 moved by 0.00000 0.01500 0.00000
Ti1 0.00643 0.02237 -0.00251
Ti2 0.00100 -0.00002 0.00327
Ti3 0.00453 0.01214 0.02803
Ti4 0.00487 0.01649 0.00315
Ti5 -0.00579 0.00296 0.01135
Ti6 -0.00479 0.00191 -0.01531
Ti7 -0.00435 -0.00034 0.01596
Ti8 -0.00570 -0.00055 -0.01062
Fe1 0.00365 0.00450 -0.00374
Fe2 -0.00019 0.01248 -0.00228
Fe3 0.00482 -0.11544 0.00647
Fe4 -0.00497 0.00680 -0.00342
Fe5 -0.00496 -0.00005 -0.00236
Fe6 -0.00085 0.01215 -0.00583
Fe7 -0.00427 -0.00642 0.00112
Fe8 0.00879 0.00659 -0.00437
Lu1 0.00292 0.01845 -0.02418
Lu2 0.00154 0.00084 -0.00244
Lu3 0.00072 -0.00029 0.00242
Lu4 0.00144 -0.00060 -0.00220
Lu5 -0.00048 -0.00067 0.00437
Lu6 -0.00189 -0.00067 -0.00283
Lu7 -0.00086 -0.00004 0.00357
Lu8 -0.00128 0.00076 -0.00231
Ir1 0.00030 -0.00075 -0.00552
Ir2 -0.00173 0.00459 0.01428
Ir3 0.00381 0.00169 -0.00550
Ir4 -0.00047 -0.00196 0.01432
Ir5 -0.00163 0.00058 -0.00624
Ir6 0.00266 0.00306 0.00523
Ir7 -0.00376 0.00007 -0.00714
Ir8 0.00057 -0.00058 0.00560
Pt1 0.00051 0.00005 -0.00055
Pt2 0.00155 -0.00024 -0.00492
Pt3 -0.00078 -0.00045 0.00485
Pt4 0.00079 0.00081 -0.00416
Pt5 0.00010 0.00001 0.00063
Pt6 -0.00223 -0.00024 -0.00475
Pt7 0.00102 -0.00049 0.00263
Pt8 -0.00100 0.00047 -0.00408

Fe3 moved by 0.00000 -0.01500 0.00000
Ti1 0.00626 -0.01136 0.03061
Ti2 0.00107 -0.00146 0.00289
Ti3 0.00467 -0.02354 -0.00278
Ti4 0.00558 -0.01179 -0.02665
Ti5 -0.00580 0.00055 0.02014
Ti6 -0.00483 -0.00140 -0.01072
Ti7 -0.00446 -0.00320 0.00817
Ti8 -0.00558 -0.00036 -0.01538
Fe1 0.00366 -0.01000 -0.00406
Fe2 0.00244 -0.01284 -0.00238
Fe3 0.00356 0.11576 -0.00575
Fe4 0.00335 -0.00341 -0.00044
Fe5 -0.00490 -0.00278 -0.00215
Fe6 -0.00347 -0.01265 -0.00595
Fe7 -0.00431 0.00694 0.00042
Fe8 0.00063 -0.00376 -0.00096
Lu1 0.00291 -0.02092 0.01550
Lu2 0.00150 0.00002 -0.00305
Lu3 0.00085 0.00073 0.00237
Lu4 0.00140 0.00036 -0.00132
Lu5 -0.00050 -0.00095 0.00354
Lu6 -0.00186 -0.00096 -0.00302
Lu7 -0.00093 0.00064 0.00250
Lu8 -0.00140 0.00062 -0.00123
Ir1 0.00058 0.00266 -0.00525
Ir2 -0.00119 0.00644 0.01362
Ir3 0.00450 -0.00240 -0.00413
Ir4 -0.00496 -0.00940 0.01022
Ir5 -0.00172 0.00385 -0.00594
Ir6 0.00202 0.00484 0.00463
Ir7 -0.00419 -0.00417 -0.00608
Ir8 0.00522 -0.00749 0.00240
Pt1 0.00021 -0.00002 0.00031
Pt2 0.00089 0.00001 -0.00446
Pt3 0.00039 -0.00032 0.00402
Pt4 0.00112 0.00107 -0.00449
Pt5 0.00038 -0.00005 0.00159
Pt6 -0.00156 0.00006 -0.00417
Pt7 -0.00017 -0.00018 0.00168
Pt8 -0.00129 0.00086 -0.00424

Fe3 moved by -0.00206 -0.00268 0.01461
Ti1 0.00711 -0.02022 0.02882
Ti2 0.00116 -0.00064 0.00320
Ti3 0.00530 0.01119 0.01981
Ti4 0.00567 0.01828 -0.00215
Ti5 -0.00633 -0.00173 0.01539
Ti6 -0.00508 -0.00348 -0.01381
Ti7 -0.00496 0.00137 0.01026
Ti8 -0.00610 0.00510 -0.01433
Fe1 0.00385 -0.00431 -0.00383
Fe2 0.00078 -0.00127 0.00267
Fe3 0.01691 0.02667 -0.17672
Fe4 -0.00059 0.00009 0.00261
Fe5 -0.00529 -0.00132 -0.00304
Fe6 -0.00306 -0.00292 -0.00124
Fe7 -0.00676 0.00115 -0.00306
Fe8 0.00435 0.00062 0.00157
Lu1 0.00351 -0.02587 0.01323
Lu2 0.00155 0.00064 -0.00258
Lu3 0.00112 0.00018 0.00596
Lu4 0.00134 -0.00011 0.00152
Lu5 -0.00051 -0.00075 0.00378
Lu6 -0.00188 -0.00086 -0.00286
Lu7 -0.00143 0.00037 0.00791
Lu8 -0.00165 0.00041 0.00233
Ir1 -0.00029 0.00111 -0.00559
Ir2 -0.00232 0.00535 0.01390
Ir3 0.02675 -0.00084 0.01991
Ir4 0.01606 -0.00700 0.03306
Ir5 -0.00149 0.00249 -0.00638
Ir6 0.00291 0.00353 0.00492
Ir7 -0.03107 -0.00266 0.02466
Ir8 -0.01921 -0.00540 0.03056
Pt1 0.00070 0.00045 -0.00011
Pt2 0.00212 0.00083 -0.00480
Pt3 0.00076 -0.00103 0.00420
Pt4 0.00184 0.00028 -0.00409
Pt5 -0.00018 0.00066 0.00121
Pt6 -0.00286 0.00114 -0.00462
Pt7 -0.00055 -0.00121 0.00182
Pt8 -0.00209 -0.00030 -0.00409

Fe3 moved by 0.00206 0.00268 -0.01461
Ti1 0.00568 0.03064 -0.00081
Ti2 0.00091 -0.00082 0.00289
Ti3 0.00396 -0.02264 0.00509
Ti4 0.00471 -0.01371 -0.02102
Ti5 -0.00530 0.00525 0.01581
Ti6 -0.00447 0.00416 -0.01216
Ti7 -0.00391 -0.00486 0.01367
Ti8 -0.00511 -0.00619 -0.01143
Fe1 0.00347 -0.00118 -0.00396
Fe2 0.00127 0.00147 -0.00730
Fe3 -0.00855 -0.02631 0.17741
Fe4 -0.00115 0.00299 -0.00657
Fe5 -0.00455 -0.00139 -0.00148
Fe6 -0.00109 0.00295 -0.01054
Fe7 -0.00183 -0.00077 0.00465
Fe8 0.00520 0.00189 -0.00701
Lu1 0.00225 0.02386 -0.02169
Lu2 0.00149 0.00018 -0.00285
Lu3 0.00045 0.00028 -0.00117
Lu4 0.00149 -0.00012 -0.00506
Lu5 -0.00047 -0.00086 0.00410
Lu6 -0.00185 -0.00077 -0.00297
Lu7 -0.00038 0.00023 -0.00175
Lu8 -0.00101 0.00098 -0.00595
Ir1 0.00117 0.00076 -0.00517
Ir2 -0.00062 0.00565 0.01397
Ir3 -0.01725 0.00015 -0.02869
Ir4 -0.02268 -0.00442 -0.00924
Ir5 -0.00187 0.00191 -0.00581
Ir6 0.00176 0.00437 0.00492
Ir7 0.02152 -0.00140 -0.03646
Ir8 0.02660 -0.00278 -0.02393
Pt1 -0.00001 -0.00042 -0.00013
Pt2 0.00033 -0.00104 -0.00453
Pt3 -0.00114 0.00026 0.00465
Pt4 0.00008 0.00158 -0.00452
Pt5 0.00069 -0.00071 0.00098
Pt6 -0.00095 -0.00129 -0.00424
Pt7 0.00140 0.00054 0.00248
Pt8 -0.00021 0.00159 -0.00420

Fe4 moved by 0.01500 0.00000 0.00000
Ti1 0.00576 0.00549 0.01577
Ti2 0.00097 -0.00096 0.00307
Ti3 0.01421 -0.00536 -0.00281
Ti4 0.00497 0.00255 -0.01351
Ti5 -0.00563 0.00171 0.01445
Ti6 0.00834 0.00020 -0.02758
Ti7 0.01341 -0.00077 0.03135
Ti8 -0.00549 -0.00049 -0.01208
Fe1 0.00408 0.00158 -0.00404
Fe2 0.00004 0.00060 -0.00182
Fe3 0.00485 -0.00400 0.00000
Fe4 -0.10578 0.00227 -0.01616
Fe5 0.00321 0.00360 -0.00212
Fe6 -0.00030 -0.00037 -0.00613
Fe7 0.00393 -0.00478 0.00090
Fe8 0.01851 0.00074 0.00059
Lu1 0.02169 -0.00137 0.02089
Lu2 0.00113 0.00021 -0.00215
Lu3 0.00120 0.00040 0.00213
Lu4 0.00103 0.00008 -0.00156
Lu5 -0.00068 -0.00069 0.00414
Lu6 -0.00120 -0.00064 -0.00332
Lu7 -0.00089 0.00027 0.00336
Lu8 -0.00114 0.00053 -0.00198
Ir1 -0.00228 -0.00325 -0.00749
Ir2 0.00193 0.00660 0.01418
Ir3 0.00181 0.00267 -0.00646
Ir4 0.00081 -0.00677 0.01264
Ir5 0.00282 0.00202 -0.00597
Ir6 0.00241 0.00524 0.00574
Ir7 0.00087 -0.00227 -0.00630
Ir8 0.00283 -0.00534 0.00479
Pt1 0.00147 0.00006 -0.00237
Pt2 0.00043 -0.00029 -0.00536
Pt3 -0.00008 -0.00035 0.00478
Pt4 0.00071 0.00093 -0.00366
Pt5 -0.00045 -0.00003 0.00059
Pt6 -0.00148 -0.00008 -0.00408
Pt7 -0.00017 -0.00046 0.00202
Pt8 0.00219 0.00051 -0.00444

Fe4 moved by -0.01500 0.00000 0.00000
Ti1 0.00690 0.00558 0.01181
Ti2 0.00107 -0.00055 0.00302
Ti3 -0.00560 -0.00630 0.02823
Ti4 0.00537 0.00218 -0.00961
Ti5 -0.00590 0.00179 0.01684
Ti6 -0.01741 0.00039 0.00088
Ti7 -0.02155 -0.00270 -0.00650
Ti8 -0.00567 -0.00052 -0.01376
Fe1 0.00297 -0.00699 -0.00370
Fe2 0.00178 -0.00025 -0.00282
Fe3 0.00329 0.00432 0.00074
Fe4 0.10236 0.00058 0.01243
Fe5 -0.01252 -0.00580 -0.00236
Fe6 -0.00367 0.00060 -0.00565
Fe7 -0.01196 0.00466 0.00064
Fe8 -0.00807 0.00158 -0.00594
Lu1 -0.01644 -0.00139 -0.02991
Lu2 0.00190 0.00061 -0.00332
Lu3 0.00035 0.00008 0.00266
Lu4 0.00178 -0.00029 -0.00198
Lu5 -0.00028 -0.00096 0.00377
Lu6 -0.00254 -0.00100 -0.00253
Lu7 -0.00089 0.00035 0.00285
Lu8 -0.00151 0.00087 -0.00167
Ir1 0.00322 0.00497 -0.00344
Ir2 -0.00485 0.00449 0.01365
Ir3 0.00646 -0.00319 -0.00343
Ir4 -0.00608 -0.00465 0.01203
Ir5 -0.00619 0.00249 -0.00621
Ir6 0.00232 0.00257 0.00424
Ir7 -0.00868 -0.00195 -0.00702
Ir8 0.00282 -0.00264 0.00351
Pt1 -0.00077 -0.00003 0.00220
Pt2 0.00202 0.00009 -0.00404
Pt3 -0.00029 -0.00042 0.00410
Pt4 0.00119 0.00093 -0.00494
Pt5 0.00095 -0.00003 0.00163
Pt6 -0.00231 -0.00008 -0.00483
Pt7 0.00100 -0.00020 0.00231
Pt8 -0.00452 0.00081 -0.00388

Fe4 moved by 0.00000 0.01500 0.00000
Ti1 0.00627 0.00164 0.01353
Ti2 0.00158 -0.00049 0.00256
Ti3 0.00417 -0.00205 0.01299
Ti4 0.00531 -0.00025 -0.01135
Ti5 -0.00581 -0.00183 0.01575
Ti6 -0.00466 0.00310 -0.01312
Ti7 -0.00400 0.00049 0.01232
Ti8 -0.00558 -0.00344 -0.01297
Fe1 0.00074 0.00307 -0.00390
Fe2 0.00037 0.00310 -0.00228
Fe3 0.00699 0.00506 0.00020
Fe4 -0.00024 -0.09252 -0.00325
Fe5 0.00353 0.01343 -0.00223
Fe6 -0.00259 0.00141 -0.00586
Fe7 -0.01159 0.01384 0.00039
Fe8 0.00519 -0.00373 -0.00255
Lu1 0.00296 -0.00174 -0.00371
Lu2 0.00207 0.00080 -0.00240
Lu3 0.00030 0.00029 0.00261
Lu4 0.00092 0.00010 -0.00217
Lu5 -0.00085 -0.00070 0.00343
Lu6 -0.00230 -0.00076 -0.00263
Lu7 -0.00035 0.00064 0.00350
Lu8 -0.00101 0.00049 -0.00193
Ir1 -0.00296 0.01910 0.00983
Ir2 -0.00143 0.00685 0.01324
Ir3 0.00572 0.01739 -0.01874
Ir4 -0.00269 -0.00433 0.01300
Ir5 -0.00113 0.00251 -0.00475
Ir6 0.00197 0.01311 -0.00311
Ir7 -0.00437 -0.00103 -0.00817
Ir8 0.00346 0.00467 0.01165
Pt1 0.00045 -0.00033 -0.00026
Pt2 0.00116 0.00123 -0.00428
Pt3 -0.00032 -0.00036 0.00454
Pt4 0.00083 0.00109 -0.00446
Pt5 0.00017 -0.00002 0.00093
Pt6 -0.00209 0.00017 -0.00432
Pt7 0.00062 -0.00022 0.00232
Pt8 -0.00078 0.00020 -0.00435

Fe4 moved by 0.00000 -0.01500 0.00000
Ti1 0.00646 0.00944 0.01406
Ti2 0.00043 -0.00100 0.00359
Ti3 0.00470 -0.00959 0.01220
Ti4 0.00512 0.00497 -0.01180
Ti5 -0.00577 0.00531 0.01548
Ti6 -0.00472 -0.00252 -0.01327
Ti7 -0.00456 -0.00399 0.01193
Ti8 -0.00567 0.00244 -0.01285
Fe1 0.00626 -0.00803 -0.00390
Fe2 0.00139 -0.00275 -0.00236
Fe3 0.00111 -0.00516 0.00048
Fe4 -0.00196 0.09538 -0.00137
Fe5 -0.01275 -0.01531 -0.00222
Fe6 -0.00124 -0.00120 -0.00591
Fe7 0.00363 -0.01427 0.00121
Fe8 0.00431 0.00605 -0.00276
Lu1 0.00277 -0.00100 -0.00441
Lu2 0.00094 0.00003 -0.00310
Lu3 0.00125 0.00015 0.00223
Lu4 0.00189 -0.00032 -0.00139
Lu5 -0.00011 -0.00092 0.00448
Lu6 -0.00142 -0.00086 -0.00325
Lu7 -0.00141 -0.00003 0.00271
Lu8 -0.00165 0.00089 -0.00175
Ir1 0.00360 -0.01665 -0.01985
Ir2 -0.00153 0.00410 0.01463
Ir3 0.00235 -0.01865 0.00980
Ir4 -0.00259 -0.00696 0.01170
Ir5 -0.00218 0.00182 -0.00745
Ir6 0.00273 -0.00481 0.01249
Ir7 -0.00341 -0.00301 -0.00515
Ir8 0.00214 -0.01314 -0.00397
Pt1 0.00025 0.00034 0.00017
Pt2 0.00131 -0.00142 -0.00497
Pt3 -0.00004 -0.00041 0.00435
Pt4 0.00107 0.00077 -0.00427
Pt5 0.00031 -0.00003 0.00134
Pt6 -0.00170 -0.00034 -0.00458
Pt7 0.00023 -0.00043 0.00191
Pt8 -0.00149 0.00111 -0.00420

Fe4 moved by -0.00206 -0.00268 0.01461
Ti1 0.00807 0.00632 0.01573
Ti2 0.00149 -0.00077 0.00180
Ti3 -0.00872 -0.00731 0.03498
Ti4 0.00297 0.00269 -0.01131
Ti5 -0.00802 0.00194 0.01774
Ti6 -0.01184 -0.00017 0.00320
Ti7 0.00835 -0.00194 0.03482
Ti8 -0.00375 -0.00002 -0.01301
Fe1 0.00287 -0.00267 0.00026
Fe2 0.00060 -0.00046 -0.00246
Fe3 0.00233 -0.00167 0.00460
Fe4 -0.00047 0.01728 -0.14944
Fe5 -0.00672 -0.00425 0.00223
Fe6 -0.00200 -0.00017 -0.00816
Fe7 -0.00385 -0.00170 0.00598
Fe8 -0.00032 0.00221 -0.00665
Lu1 0.02219 -0.00117 0.01946
Lu2 0.00073 0.00045 -0.00474
Lu3 0.00087 0.00035 0.00143
Lu4 0.00099 -0.00021 -0.00277
Lu5 -0.00065 -0.00099 0.00309
Lu6 -0.00112 -0.00065 -0.00391
Lu7 -0.00111 0.00049 0.00130
Lu8 -0.00085 0.00062 -0.00301
Ir1 -0.00113 0.01645 0.00273
Ir2 -0.00264 0.00099 0.01455
Ir3 0.00271 -0.02199 0.00753
Ir4 -0.00358 -0.00184 0.01276
Ir5 -0.00175 0.00707 -0.00668
Ir6 0.00503 -0.00668 0.01354
Ir7 -0.00410 -0.00669 -0.00705
Ir8 0.00534 0.00367 0.00977
Pt1 -0.00151 0.00009 0.00516
Pt2 0.00115 -0.00027 -0.00294
Pt3 -0.00010 -0.00042 0.00460
Pt4 0.00100 0.00109 -0.00118
Pt5 0.00034 0.00002 0.00432
Pt6 -0.00172 -0.00027 -0.00494
Pt7 0.00028 -0.00043 0.00327
Pt8 -0.00130 0.00100 0.00338

Fe4 moved by 0.00206 0.00268 -0.01461
Ti1 0.00455 0.00479 0.01198
Ti2 0.00053 -0.00071 0.00432
Ti3 0.01703 -0.00434 -0.00924
Ti4 0.00740 0.00202 -0.01195
Ti5 -0.00348 0.00156 0.01359
Ti6 0.00279 0.00077 -0.03016
Ti7 -0.01632 -0.00151 -0.00963
Ti8 -0.00747 -0.00103 -0.01291
Fe1 0.00432 -0.00267 -0.00808
Fe2 0.00122 0.00081 -0.00214
Fe3 0.00586 0.00192 -0.00387
Fe4 -0.00094 -0.01419 0.14486
Fe5 -0.00300 0.00150 -0.00677
Fe6 -0.00189 0.00042 -0.00361
Fe7 -0.00458 0.00211 -0.00444
Fe8 0.00982 0.00008 0.00128
Lu1 -0.01708 -0.00162 -0.02814
Lu2 0.00231 0.00039 -0.00074
Lu3 0.00067 0.00011 0.00338
Lu4 0.00183 -0.00002 -0.00074
Lu5 -0.00031 -0.00064 0.00481
Lu6 -0.00263 -0.00097 -0.00190
Lu7 -0.00065 0.00012 0.00491
Lu8 -0.00181 0.00078 -0.00060
Ir1 0.00197 -0.01426 -0.01349
Ir2 -0.00022 0.01016 0.01338
Ir3 0.00549 0.02038 -0.01682
Ir4 -0.00163 -0.00962 0.01201
Ir5 -0.00156 -0.00253 -0.00554
Ir6 -0.00047 0.01533 -0.00403
Ir7 -0.00372 0.00246 -0.00632
Ir8 0.00019 -0.01209 -0.00158
Pt1 0.00227 -0.00006 -0.00541
Pt2 0.00129 0.00004 -0.00641
Pt3 -0.00027 -0.00035 0.00430
Pt4 0.00090 0.00078 -0.00743
Pt5 0.00014 -0.00008 -0.00219
Pt6 -0.00206 0.00011 -0.00398
Pt7 0.00056 -0.00021 0.00099
Pt8 -0.00100 0.00029 -0.01169

Fe5 moved by 0.01500 0.00000 0.00000
Ti1 0.01055 0.00541 0.01384
Ti2 0.00393 -0.00099 0.00301
Ti3 0.00930 -0.00568 0.01239
Ti4 0.00797 0.00208 -0.01167
Ti5 -0.01092 0.00170 0.01568
Ti6 -0.00864 0.00026 -0.01314
Ti7 -0.00988 -0.00169 0.01205
Ti8 -0.00976 -0.00063 -0.01264
Fe1 0.02094 -0.00280 -0.00387
Fe2 0.00562 -0.00647 -0.00210
Fe3 0.00699 0.00018 0.00037
Fe4 0.00665 0.00935 -0.00124
Fe5 -0.12965 -0.00103 0.00025
Fe6 0.00293 0.00711 -0.00590
Fe7 -0.00635 0.00020 0.00079
Fe8 0.01277 -0.00716 -0.00323
Lu1 0.00596 -0.00144 -0.00393
Lu2 0.00342 0.00026 -0.00269
Lu3 0.00024 0.00034 0.00228
Lu4 0.00095 0.00001 -0.00180
Lu5 -0.00049 -0.00067 0.00396
Lu6 -0.00291 -0.00063 -0.00286
Lu7 -0.00113 0.00020 0.00320
Lu8 -0.00158 0.00054 -0.00183
Ir1 0.01910 0.00091 -0.02819
Ir2 0.01920 0.00635 -0.01597
Ir3 0.00536 -0.00041 -0.00349
Ir4 -0.00144 -0.00567 0.01272
Ir5 0.01702 0.00234 0.01690
Ir6 0.02107 0.00322 0.03163
Ir7 -0.00254 -0.00200 -0.00811
Ir8 0.00396 -0.00407 0.00353
Pt1 0.00051 0.00089 0.00017
Pt2 0.00124 0.00047 -0.00448
Pt3 -0.00014 -0.00104 0.00473
Pt4 0.00101 0.00042 -0.00431
Pt5 0.00069 -0.00098 0.00081
Pt6 -0.00161 -0.00073 -0.00470
Pt7 0.00067 0.00059 0.00199
Pt8 -0.00097 0.00126 -0.00414

Fe5 moved by -0.01500 0.00000 0.00000
Ti1 0.00214 0.00572 0.01393
Ti2 -0.00187 -0.00051 0.00323
Ti3 -0.00010 -0.00602 0.01255
Ti4 0.00245 0.00268 -0.01168
Ti5 -0.00068 0.00149 0.01555
Ti6 -0.00098 0.00051 -0.01294
Ti7 0.00106 -0.00153 0.01193
Ti8 -0.00151 -0.00058 -0.01318
Fe1 -0.01362 -0.00268 -0.00396
Fe2 -0.00427 0.00719 -0.00257
Fe3 0.00142 0.00024 0.00034
Fe4 -0.00908 -0.00693 -0.00262
Fe5 0.11980 -0.00168 -0.00442
Fe6 -0.00641 -0.00655 -0.00588
Fe7 -0.00221 0.00019 0.00075
Fe8 -0.00257 0.00905 -0.00214
Lu1 -0.00013 -0.00133 -0.00423
Lu2 -0.00037 0.00057 -0.00283
Lu3 0.00132 0.00012 0.00256
Lu4 0.00188 -0.00024 -0.00175
Lu5 -0.00048 -0.00096 0.00394
Lu6 -0.00084 -0.00100 -0.00301
Lu7 -0.00065 0.00041 0.00303
Lu8 -0.00110 0.00085 -0.00184
Ir1 -0.01915 0.00101 0.01863
Ir2 -0.02140 0.00476 0.04256
Ir3 0.00275 -0.00031 -0.00632
Ir4 -0.00380 -0.00570 0.01210
Ir5 -0.01952 0.00209 -0.02797
Ir6 -0.01704 0.00479 -0.02299
Ir7 -0.00521 -0.00210 -0.00529
Ir8 0.00165 -0.00401 0.00471
Pt1 0.00017 -0.00087 -0.00037
Pt2 0.00120 -0.00067 -0.00494
Pt3 -0.00024 0.00028 0.00420
Pt4 0.00090 0.00143 -0.00440
Pt5 -0.00018 0.00093 0.00144
Pt6 -0.00218 0.00057 -0.00427
Pt7 0.00020 -0.00125 0.00237
Pt8 -0.00133 0.00005 -0.00422

Fe5 moved by 0.00000 0.01500 0.00000
Ti1 0.00631 0.00734 0.01823
Ti2 0.00106 -0.00135 0.00273
Ti3 0.00459 -0.00443 0.00768
Ti4 0.00520 0.00388 -0.01371
Ti5 -0.00562 0.01929 0.03282
Ti6 -0.00488 0.01389 -0.00055
Ti7 -0.00456 0.01491 -0.00409
Ti8 -0.00579 0.01329 -0.02697
Fe1 0.00366 -0.00928 -0.00363
Fe2 0.00044 0.01160 -0.00259
Fe3 0.00424 0.00148 0.00063
Fe4 0.00350 0.01534 -0.00163
Fe5 -0.00457 -0.12341 -0.00089
Fe6 -0.00155 0.01155 -0.00603
Fe7 -0.00434 0.00623 0.00077
Fe8 0.00059 0.01507 -0.00264
Lu1 0.00300 -0.00130 -0.00201
Lu2 0.00148 0.00011 -0.00303
Lu3 0.00073 0.00055 0.00274
Lu4 0.00137 0.00018 -0.00145
Lu5 -0.00050 -0.00123 0.00377
Lu6 -0.00186 -0.00151 -0.00306
Lu7 -0.00083 0.00061 0.00338
Lu8 -0.00128 0.00108 -0.00153
Ir1 0.00039 0.00510 -0.00567
Ir2 -0.00124 0.00773 0.01343
Ir3 0.00428 -0.00256 -0.00505
Ir4 -0.00292 -0.00690 0.01294
Ir5 -0.00157 0.00614 -0.00648
Ir6 0.00195 0.00608 0.00441
Ir7 -0.00409 -0.00420 -0.00681
Ir8 0.00297 -0.00537 0.00462
Pt1 0.00081 -0.00011 -0.00016
Pt2 0.00134 -0.00033 -0.00451
Pt3 -0.00063 -0.00037 0.00406
Pt4 0.00064 0.00080 -0.00426
Pt5 -0.00020 -0.00011 0.00110
Pt6 -0.00207 -0.00024 -0.00420
Pt7 0.00082 -0.00013 0.00174
Pt8 -0.00084 0.00056 -0.00411

Fe5 moved by 0.00000 -0.01500 0.00000
Ti1 0.00639 0.00373 0.00959
Ti2 0.00100 -0.00017 0.00336
Ti3 0.00461 -0.00720 0.01728
Ti4 0.00523 0.00087 -0.00954
Ti5 -0.00596 -0.01559 -0.00100
Ti6 -0.00474 -0.01346 -0.02587
Ti7 -0.00426 -0.01862 0.02867
Ti8 -0.00548 -0.01412 0.00066
Fe1 0.00366 0.00386 -0.00416
Fe2 0.00091 -0.01051 -0.00209
Fe3 0.00416 -0.00125 0.00005
Fe4 -0.00589 -0.01340 -0.00232
Fe5 -0.00525 0.12113 -0.00392
Fe6 -0.00191 -0.01063 -0.00576
Fe7 -0.00423 -0.00579 0.00077
Fe8 0.00958 -0.01365 -0.00280
Lu1 0.00283 -0.00142 -0.00616
Lu2 0.00156 0.00072 -0.00236
Lu3 0.00083 -0.00009 0.00207
Lu4 0.00146 -0.00040 -0.00208
Lu5 -0.00048 -0.00040 0.00412
Lu6 -0.00188 -0.00013 -0.00278
Lu7 -0.00096 0.00001 0.00283
Lu8 -0.00139 0.00033 -0.00211
Ir1 0.00032 -0.00320 -0.00502
Ir2 -0.00164 0.00327 0.01442
Ir3 0.00390 0.00185 -0.00470
Ir4 -0.00237 -0.00449 0.01181
Ir5 -0.00162 -0.00171 -0.00563
Ir6 0.00268 0.00180 0.00543
Ir7 -0.00373 0.00011 -0.00653
Ir8 0.00268 -0.00273 0.00357
Pt1 -0.00010 0.00012 -0.00008
Pt2 0.00109 0.00012 -0.00488
Pt3 0.00025 -0.00038 0.00483
Pt4 0.00127 0.00106 -0.00441
Pt5 0.00069 0.00004 0.00110
Pt6 -0.00170 0.00008 -0.00472
Pt7 0.00003 -0.00052 0.00256
Pt8 -0.00144 0.00074 -0.00421

Fe5 moved by -0.00206 -0.00268 0.01461
Ti1 0.00566 0.00867 0.01169
Ti2 0.00049 -0.00067 0.00673
Ti3 0.00383 -0.00925 0.01162
Ti4 0.00481 -0.00130 -0.01223
Ti5 -0.00495 0.01724 0.02429
Ti6 -0.00433 0.01559 -0.00453
Ti7 -0.00349 -0.02382 0.02742
Ti8 -0.00484 -0.02031 0.00008
Fe1 0.00130 -0.00187 -0.00771
Fe2 -0.00009 -0.00066 0.00235
Fe3 0.00378 -0.00014 -0.00047
Fe4 -0.00284 -0.00233 0.00240
Fe5 0.01440 0.02189 -0.19372
Fe6 -0.00222 -0.00264 -0.00146
Fe7 -0.00399 -0.00090 0.00061
Fe8 0.00465 -0.00041 0.00216
Lu1 0.00237 0.00234 -0.00557
Lu2 0.00096 0.00032 0.00219
Lu3 0.00079 0.00021 0.00242
Lu4 0.00126 0.00029 -0.00176
Lu5 -0.00043 -0.00076 0.00652
Lu6 -0.00135 -0.00115 0.00025
Lu7 -0.00082 0.00030 0.00307
Lu8 -0.00102 0.00081 -0.00155
Ir1 -0.03162 0.00000 0.02585
Ir2 -0.03091 0.00473 0.05315
Ir3 0.00465 0.00018 -0.00447
Ir4 -0.00172 -0.00578 0.01209
Ir5 0.02411 0.00150 0.01718
Ir6 0.02516 0.00276 0.03546
Ir7 -0.00493 -0.00168 -0.00608
Ir8 0.00163 -0.00395 0.00369
Pt1 -0.00040 -0.00063 -0.00053
Pt2 0.00055 -0.00107 -0.00461
Pt3 -0.00040 0.00035 0.00368
Pt4 0.00043 0.00185 -0.00434
Pt5 0.00094 -0.00049 0.00069
Pt6 -0.00127 -0.00089 -0.00415
Pt7 0.00052 0.00026 0.00191
Pt8 -0.00064 0.00140 -0.00432

Fe5 moved by 0.00206 0.00268 -0.01461
Ti1 0.00699 0.00258 0.01584
Ti2 0.00155 -0.00082 -0.00066
Ti3 0.00531 -0.00253 0.01312
Ti4 0.00568 0.00610 -0.01091
Ti5 -0.00658 -0.01339 0.00702
Ti6 -0.00533 -0.01527 -0.02156
Ti7 -0.00525 0.01947 -0.00296
Ti8 -0.00650 0.01993 -0.02624
Fe1 0.00603 -0.00365 -0.00023
Fe2 0.00175 0.00118 -0.00706
Fe3 0.00463 0.00053 0.00124
Fe4 0.00075 0.00505 -0.00632
Fe5 -0.02436 -0.02460 0.19069
Fe6 -0.00152 0.00305 -0.01039
Fe7 -0.00458 0.00134 0.00097
Fe8 0.00522 0.00259 -0.00752
Lu1 0.00350 -0.00517 -0.00244
Lu2 0.00209 0.00049 -0.00766
Lu3 0.00077 0.00025 0.00237
Lu4 0.00157 -0.00050 -0.00177
Lu5 -0.00055 -0.00086 0.00137
Lu6 -0.00240 -0.00050 -0.00615
Lu7 -0.00096 0.00032 0.00310
Lu8 -0.00166 0.00059 -0.00208
Ir1 0.03059 0.00188 -0.03498
Ir2 0.03010 0.00634 -0.02755
Ir3 0.00352 -0.00091 -0.00523
Ir4 -0.00355 -0.00560 0.01260
Ir5 -0.02615 0.00291 -0.02852
Ir6 -0.02192 0.00521 -0.02698
Ir7 -0.00286 -0.00244 -0.00724
Ir8 0.00397 -0.00414 0.00445
Pt1 0.00111 0.00064 0.00028
Pt2 0.00189 0.00087 -0.00474
Pt3 0.00006 -0.00111 0.00517
Pt4 0.00147 0.00000 -0.00426
Pt5 -0.00046 0.00043 0.00151
Pt6 -0.00252 0.00074 -0.00474
Pt7 0.00030 -0.00091 0.00240
Pt8 -0.00165 -0.00011 -0.00396

Fe6 moved by 0.01500 0.00000 0.00000
Ti1 0.01820 0.00614 0.03023
Ti2 0.00047 -0.00085 0.00308
Ti3 0.00431 -0.00587 0.01067
Ti4 0.01564 0.00230 -0.02415
Ti5 0.00301 0.00214 0.00293
Ti6 -0.00531 0.00045 -0.01437
Ti7 -0.00448 -0.00149 0.01320
Ti8 0.00374 -0.00061 -0.00080
Fe1 0.00866 -0.00385 -0.00383
Fe2 0.00925 -0.00035 -0.00226
Fe3 0.00905 0.00166 0.00023
Fe4 0.00072 0.00076 -0.00190
Fe5 -0.00044 -0.00133 -0.00191
Fe6 -0.07944 0.00065 -0.01186
Fe7 -0.00004 0.00065 0.00106
Fe8 0.00389 0.00165 -0.00206
Lu1 0.00260 -0.00132 -0.00370
Lu2 0.00158 0.00040 -0.00296
Lu3 0.00064 0.00036 0.00244
Lu4 0.00202 -0.00012 -0.00191
Lu5 -0.00029 -0.00056 0.00365
Lu6 -0.00205 -0.00085 -0.00290
Lu7 -0.00091 0.00024 0.00285
Lu8 -0.00155 0.00069 -0.00190
Ir1 0.00481 0.00069 -0.00474
Ir2 -0.00466 0.00576 0.01492
Ir3 0.00879 -0.00046 -0.00451
Ir4 -0.00576 -0.00581 0.01340
Ir5 -0.00476 0.00103 -0.00510
Ir6 0.00691 0.00452 0.00457
Ir7 -0.00705 -0.00221 -0.00648
Ir8 0.00738 -0.00464 0.00379
Pt1 0.00001 -0.00007 -0.00029
Pt2 0.00476 -0.00054 -0.00435
Pt3 -0.00093 -0.00033 0.00415
Pt4 0.00120 0.00090 -0.00416
Pt5 0.00032 0.00001 0.00118
Pt6 -0.00191 -0.00004 -0.00433
Pt7 0.00336 -0.00032 0.00231
Pt8 -0.00170 0.00058 -0.00417

Fe6 moved by -0.01500 0.00000 0.00000
Ti1 -0.00490 0.00495 -0.00198
Ti2 0.00160 -0.00061 0.00304
Ti3 0.00497 -0.00575 0.01415
Ti4 -0.00475 0.00243 0.00052
Ti5 -0.01515 0.00131 0.02893
Ti6 -0.00440 0.00013 -0.01161
Ti7 -0.00440 -0.00202 0.01075
Ti8 -0.01554 -0.00039 -0.02552
Fe1 -0.00085 -0.00194 -0.00395
Fe2 -0.00742 0.00071 -0.00242
Fe3 -0.00020 -0.00095 0.00047
Fe4 -0.00264 0.00211 -0.00201
Fe5 -0.00978 -0.00169 -0.00258
Fe6 0.07526 -0.00042 -0.00018
Fe7 -0.00894 0.00008 0.00048
Fe8 0.00581 0.00068 -0.00328
Lu1 0.00329 -0.00144 -0.00434
Lu2 0.00147 0.00045 -0.00249
Lu3 0.00093 0.00007 0.00235
Lu4 0.00081 -0.00012 -0.00161
Lu5 -0.00069 -0.00104 0.00424
Lu6 -0.00170 -0.00077 -0.00292
Lu7 -0.00088 0.00035 0.00333
Lu8 -0.00114 0.00069 -0.00172
Ir1 -0.00397 0.00113 -0.00599
Ir2 0.00181 0.00546 0.01317
Ir3 -0.00065 -0.00019 -0.00518
Ir4 0.00055 -0.00577 0.01154
Ir5 0.00144 0.00367 -0.00729
Ir6 -0.00222 0.00330 0.00524
Ir7 -0.00072 -0.00218 -0.00704
Ir8 -0.00175 -0.00335 0.00435
Pt1 0.00068 0.00009 0.00004
Pt2 -0.00232 0.00030 -0.00499
Pt3 0.00057 -0.00044 0.00467
Pt4 0.00070 0.00095 -0.00447
Pt5 0.00016 -0.00007 0.00101
Pt6 -0.00188 -0.00012 -0.00452
Pt7 -0.00252 -0.00034 0.00197
Pt8 -0.00058 0.00073 -0.00419

Fe6 moved by 0.00000 0.01500 0.00000
Ti1 0.00637 0.00833 0.01365
Ti2 0.00181 -0.00012 0.00343
Ti3 0.00445 -0.00972 0.01289
Ti4 0.00532 0.00511 -0.01204
Ti5 -0.00590 0.00470 0.01588
Ti6 -0.00465 -0.00264 -0.01287
Ti7 -0.00445 -0.00545 0.01193
Ti8 -0.00560 0.00265 -0.01309
Fe1 -0.00212 0.00968 -0.00416
Fe2 0.00139 -0.00261 -0.00219
Fe3 0.01023 0.01298 0.00042
Fe4 -0.00142 0.00274 -0.00209
Fe5 0.00166 0.00935 -0.00217
Fe6 -0.00138 -0.11598 -0.00535
Fe7 -0.01065 0.01099 0.00099
Fe8 0.00441 0.00399 -0.00264
Lu1 0.00295 -0.00350 -0.00411
Lu2 0.00176 0.00035 -0.00316
Lu3 0.00032 0.00033 0.00223
Lu4 0.00109 0.00005 -0.00150
Lu5 -0.00086 -0.00086 0.00436
Lu6 -0.00195 -0.00075 -0.00268
Lu7 -0.00051 0.00005 0.00289
Lu8 -0.00120 0.00094 -0.00206
Ir1 0.00052 0.00192 -0.00684
Ir2 -0.00018 0.02076 0.02954
Ir3 0.00398 0.00053 -0.00328
Ir4 -0.00364 0.01049 -0.00410
Ir5 -0.00316 0.01800 -0.01980
Ir6 0.00166 0.00458 0.00630
Ir7 -0.00359 0.01418 0.00706
Ir8 0.00335 -0.00377 0.00285
Pt1 0.00051 0.00050 0.00003
Pt2 0.00152 -0.00074 -0.00488
Pt3 -0.00027 0.00024 0.00442
Pt4 0.00075 0.00134 -0.00427
Pt5 0.00017 0.00026 0.00125
Pt6 -0.00205 0.00014 -0.00460
Pt7 0.00051 -0.00082 0.00202
Pt8 -0.00112 0.00175 -0.00426

Fe6 moved by 0.00000 -0.01500 0.00000
Ti1 0.00654 0.00275 0.01426
Ti2 0.00029 -0.00136 0.00275
Ti3 0.00475 -0.00193 0.01187
Ti4 0.00542 -0.00038 -0.01143
Ti5 -0.00591 -0.00122 0.01571
Ti6 -0.00500 0.00321 -0.01311
Ti7 -0.00437 0.00195 0.01206
Ti8 -0.00600 -0.00363 -0.01312
Fe1 0.00998 -0.01590 -0.00363
Fe2 0.00043 0.00296 -0.00243
Fe3 -0.00132 -0.01182 0.00028
Fe4 -0.00045 0.00013 -0.00183
Fe5 -0.01201 -0.01284 -0.00232
Fe6 -0.00247 0.11623 -0.00618
Fe7 0.00159 -0.00981 0.00057
Fe8 0.00528 -0.00167 -0.00272
Lu1 0.00289 0.00075 -0.00394
Lu2 0.00132 0.00048 -0.00235
Lu3 0.00126 0.00013 0.00259
Lu4 0.00179 -0.00028 -0.00207
Lu5 -0.00015 -0.00077 0.00358
Lu6 -0.00183 -0.00088 -0.00322
Lu7 -0.00130 0.00058 0.00333
Lu8 -0.00152 0.00046 -0.00164
Ir1 0.00029 0.00005 -0.00394
Ir2 -0.00284 -0.01013 -0.00244
Ir3 0.00418 -0.00133 -0.00645
Ir4 -0.00169 -0.02146 0.02803
Ir5 -0.00014 -0.01403 0.00834
Ir6 0.00308 0.00345 0.00355
Ir7 -0.00425 -0.01786 -0.01964
Ir8 0.00231 -0.00445 0.00531
Pt1 0.00019 -0.00048 -0.00034
Pt2 0.00092 0.00053 -0.00469
Pt3 -0.00011 -0.00101 0.00457
Pt4 0.00117 0.00052 -0.00437
Pt5 0.00032 -0.00031 0.00098
Pt6 -0.00176 -0.00031 -0.00440
Pt7 0.00033 0.00015 0.00243
Pt8 -0.00119 -0.00047 -0.00396

Fe6 moved by -0.00206 -0.00268 0.01461
Ti1 0.01787 0.00572 0.03318
Ti2 0.00026 -0.00070 0.00155
Ti3 0.00264 -0.00522 0.01446
Ti4 -0.00423 0.00185 0.00442
Ti5 -0.01820 0.00134 0.03758
Ti6 -0.00703 0.00074 -0.01238
Ti7 -0.00204 -0.00082 0.01353
Ti8 0.00122 -0.00099 0.00171
Fe1 0.00455 -0.00461 0.00098
Fe2 -0.00044 0.00091 -0.00515
Fe3 0.00305 -0.00207 0.00505
Fe4 -0.00133 0.00132 -0.00425
Fe5 -0.00692 -0.00362 0.00216
Fe6 0.00294 0.02113 -0.15718
Fe7 -0.00364 -0.00173 0.00554
Fe8 0.00443 0.00055 -0.00274
Lu1 0.00364 -0.00095 -0.00380
Lu2 0.00196 0.00023 -0.00398
Lu3 0.00061 0.00004 0.00145
Lu4 0.00177 0.00016 -0.00305
Lu5 -0.00012 -0.00065 0.00293
Lu6 -0.00234 -0.00116 -0.00393
Lu7 -0.00060 0.00010 0.00212
Lu8 -0.00175 0.00086 -0.00371
Ir1 -0.00078 -0.00324 -0.00541
Ir2 0.00097 0.02209 0.02495
Ir3 0.00294 0.00347 -0.00553
Ir4 0.00034 -0.02763 0.02872
Ir5 -0.00108 -0.01988 0.00750
Ir6 0.00316 0.00787 0.00529
Ir7 -0.00440 0.01329 0.00088
Ir8 0.00309 -0.00813 0.00483
Pt1 0.00025 -0.00009 0.00128
Pt2 0.00110 -0.00029 0.00247
Pt3 0.00013 -0.00047 0.00762
Pt4 0.00118 0.00088 -0.00479
Pt5 0.00023 -0.00012 0.00124
Pt6 -0.00205 -0.00025 -0.00142
Pt7 -0.00032 -0.00019 0.00808
Pt8 -0.00099 0.00026 -0.00221

Fe6 moved by 0.00206 0.00268 -0.01461
Ti1 -0.00449 0.00535 -0.00462
Ti2 0.00182 -0.00079 0.00460
Ti3 0.00665 -0.00637 0.01045
Ti4 0.01524 0.00289 -0.02836
Ti5 0.00575 0.00212 -0.00522
Ti6 -0.00264 -0.00017 -0.01378
Ti7 -0.00683 -0.00264 0.01062
Ti8 -0.01301 0.00001 -0.02827
Fe1 0.00299 -0.00096 -0.00878
Fe2 0.00223 -0.00057 0.00045
Fe3 0.00556 0.00261 -0.00439
Fe4 -0.00057 0.00155 0.00032
Fe5 -0.00318 0.00065 -0.00660
Fe6 -0.00673 -0.02097 0.14512
Fe7 -0.00513 0.00238 -0.00402
Fe8 0.00533 0.00177 -0.00264
Lu1 0.00221 -0.00183 -0.00436
Lu2 0.00108 0.00061 -0.00146
Lu3 0.00097 0.00042 0.00335
Lu4 0.00106 -0.00039 -0.00045
Lu5 -0.00086 -0.00098 0.00498
Lu6 -0.00140 -0.00048 -0.00189
Lu7 -0.00121 0.00050 0.00407
Lu8 -0.00092 0.00053 0.00004
Ir1 0.00158 0.00502 -0.00543
Ir2 -0.00400 -0.01156 0.00298
Ir3 0.00521 -0.00409 -0.00426
Ir4 -0.00578 0.01738 -0.00452
Ir5 -0.00210 0.02346 -0.01927
Ir6 0.00157 -0.00007 0.00462
Ir7 -0.00332 -0.01713 -0.01428
Ir8 0.00255 0.00015 0.00342
Pt1 0.00045 0.00014 -0.00158
Pt2 0.00132 0.00008 -0.01186
Pt3 -0.00051 -0.00029 0.00121
Pt4 0.00072 0.00097 -0.00388
Pt5 0.00027 0.00008 0.00099
Pt6 -0.00173 0.00008 -0.00746
Pt7 0.00122 -0.00047 -0.00379
Pt8 -0.00130 0.00101 -0.00608

Fe7 moved by 0.01500 0.00000 0.00000
Ti1 0.01086 0.00561 0.01388
Ti2 0.00019 -0.00056 0.00297
Ti3 0.00952 -0.00596 0.01245
Ti4 0.00847 0.00261 -0.01157
Ti5 -0.01004 0.00174 0.01568
Ti6 -0.00929 0.00029 -0.01311
Ti7 -0.00917 -0.00178 0.01206
Ti8 -0.01011 -0.00030 -0.01268
Fe1 0.00756 -0.00269 -0.00383
Fe2 0.00541 0.00613 -0.00242
Fe3 0.02182 0.00023 0.00029
Fe4 0.00675 -0.00595 -0.00183
Fe5 -0.00699 -0.00141 -0.00224
Fe6 0.00270 -0.00618 -0.00562
Fe7 -0.13716 -0.00005 0.00228
Fe8 0.01270 0.00900 -0.00277
Lu1 0.00617 -0.00128 -0.00397
Lu2 0.00122 0.00057 -0.00274
Lu3 0.00367 0.00012 0.00226
Lu4 0.00340 -0.00024 -0.00169
Lu5 -0.00063 -0.00095 0.00403
Lu6 -0.00217 -0.00091 -0.00296
Lu7 -0.00226 0.00041 0.00320
Lu8 -0.00243 0.00079 -0.00185
Ir1 0.00126 0.00114 -0.00425
Ir2 -0.00039 0.00544 0.01454
Ir3 0.02477 -0.00025 -0.03264
Ir4 0.01895 -0.00659 -0.01775
Ir5 -0.00074 0.00194 -0.00737
Ir6 0.00350 0.00398 0.00414
Ir7 0.01728 -0.00210 0.02233
Ir8 0.02253 -0.00330 0.03128
Pt1 0.00078 -0.00091 0.00018
Pt2 0.00161 -0.00092 -0.00450
Pt3 -0.00023 0.00028 0.00473
Pt4 0.00132 0.00177 -0.00425
Pt5 0.00069 0.00093 0.00080
Pt6 -0.00147 0.00066 -0.00473
Pt7 0.00066 -0.00121 0.00194
Pt8 -0.00066 -0.00012 -0.00426

Fe7 moved by -0.01500 0.00000 0.00000
Ti1 0.00183 0.00540 0.01389
Ti2 0.00187 -0.00092 0.00318
Ti3 -0.00031 -0.00560 0.01247
Ti4 0.00196 0.00205 -0.01175
Ti5 -0.00156 0.00196 0.01556
Ti6 -0.00033 0.00010 -0.01291
Ti7 0.00035 -0.00193 0.01194
Ti8 -0.00116 -0.00049 -0.01309
Fe1 -0.00023 -0.00279 -0.00396
Fe2 -0.00404 -0.00613 -0.00225
Fe3 -0.01343 0.00019 0.00038
Fe4 -0.00914 0.00927 -0.00203
Fe5 -0.00285 -0.00129 -0.00225
Fe6 -0.00619 0.00605 -0.00616
Fe7 0.12853 0.00048 -0.00087
Fe8 -0.00252 -0.00624 -0.00260
Lu1 -0.00034 -0.00143 -0.00418
Lu2 0.00182 0.00026 -0.00275
Lu3 -0.00211 0.00033 0.00261
Lu4 -0.00056 0.00002 -0.00190
Lu5 -0.00034 -0.00067 0.00389
Lu6 -0.00158 -0.00072 -0.00290
Lu7 0.00048 0.00020 0.00303
Lu8 -0.00026 0.00061 -0.00183
Ir1 -0.00042 0.00075 -0.00660
Ir2 -0.00251 0.00559 0.01342
Ir3 -0.01748 -0.00050 0.02432
Ir4 -0.02343 -0.00487 0.04115
Ir5 -0.00259 0.00247 -0.00491
Ir6 0.00118 0.00392 0.00578
Ir7 -0.02421 -0.00203 -0.03427
Ir8 -0.01764 -0.00488 -0.02439
Pt1 -0.00009 0.00092 -0.00037
Pt2 0.00084 0.00071 -0.00492
Pt3 -0.00015 -0.00105 0.00418
Pt4 0.00061 0.00008 -0.00443
Pt5 -0.00019 -0.00098 0.00143
Pt6 -0.00233 -0.00083 -0.00422
Pt7 0.00020 0.00054 0.00241
Pt8 -0.00165 0.00142 -0.00411

Fe7 moved by 0.00000 0.01500 0.00000
Ti1 0.00642 0.00722 0.00992
Ti2 0.00100 -0.00030 0.00336
Ti3 0.00455 -0.00434 0.01650
Ti4 0.00527 0.00392 -0.00909
Ti5 -0.00587 0.01739 0.00152
Ti6 -0.00474 0.01463 -0.02670
Ti7 -0.00432 0.01316 0.02593
Ti8 -0.00548 0.01377 0.00155
Fe1 0.00362 -0.00075 -0.00409
Fe2 0.00054 0.01055 -0.00242
Fe3 0.00414 -0.00651 0.00010
Fe4 -0.00592 0.01595 -0.00201
Fe5 -0.00492 0.00464 -0.00230
Fe6 -0.00145 0.01015 -0.00604
Fe7 -0.00451 -0.11690 -0.00072
Fe8 0.00954 0.01549 -0.00258
Lu1 0.00285 -0.00133 -0.00625
Lu2 0.00147 0.00073 -0.00265
Lu3 0.00084 -0.00019 0.00189
Lu4 0.00151 -0.00045 -0.00166
Lu5 -0.00047 -0.00072 0.00423
Lu6 -0.00184 -0.00047 -0.00270
Lu7 -0.00097 -0.00029 0.00261
Lu8 -0.00143 0.00000 -0.00204
Ir1 0.00037 -0.00141 -0.00512
Ir2 -0.00148 0.00375 0.01341
Ir3 0.00410 0.00283 -0.00452
Ir4 -0.00277 -0.00279 0.01273
Ir5 -0.00161 -0.00020 -0.00575
Ir6 0.00240 0.00210 0.00446
Ir7 -0.00393 0.00120 -0.00625
Ir8 0.00306 -0.00121 0.00437
Pt1 -0.00004 -0.00010 -0.00012
Pt2 0.00096 -0.00022 -0.00470
Pt3 0.00019 -0.00043 0.00472
Pt4 0.00139 0.00084 -0.00449
Pt5 0.00062 -0.00011 0.00109
Pt6 -0.00161 -0.00016 -0.00445
Pt7 0.00010 -0.00012 0.00252
Pt8 -0.00153 0.00065 -0.00428

Fe7 moved by 0.00000 -0.01500 0.00000
Ti1 0.00627 0.00388 0.01791
Ti2 0.00106 -0.00118 0.00278
Ti3 0.00465 -0.00732 0.00848
Ti4 0.00516 0.00083 -0.01419
Ti5 -0.00571 -0.01417 0.03028
Ti6 -0.00488 -0.01389 0.00022
Ti7 -0.00449 -0.01644 -0.00137
Ti8 -0.00580 -0.01496 -0.02792
Fe1 0.00369 -0.00458 -0.00372
Fe2 0.00082 -0.01093 -0.00225
Fe3 0.00426 0.00685 0.00059
Fe4 0.00352 -0.01216 -0.00192
Fe5 -0.00493 -0.00737 -0.00220
Fe6 -0.00203 -0.01065 -0.00572
Fe7 -0.00402 0.11693 0.00222
Fe8 0.00064 -0.01228 -0.00284
Lu1 0.00298 -0.00148 -0.00194
Lu2 0.00156 0.00010 -0.00282
Lu3 0.00072 0.00066 0.00280
Lu4 0.00132 0.00024 -0.00178
Lu5 -0.00051 -0.00090 0.00368
Lu6 -0.00190 -0.00118 -0.00314
Lu7 -0.00082 0.00090 0.00357
Lu8 -0.00124 0.00140 -0.00161
Ir1 0.00048 0.00330 -0.00569
Ir2 -0.00146 0.00731 0.01452
Ir3 0.00401 -0.00356 -0.00520
Ir4 -0.00247 -0.00857 0.01201
Ir5 -0.00174 0.00461 -0.00647
Ir6 0.00230 0.00583 0.00544
Ir7 -0.00381 -0.00532 -0.00706
Ir8 0.00252 -0.00686 0.00381
Pt1 0.00075 0.00013 -0.00010
Pt2 0.00147 0.00000 -0.00471
Pt3 -0.00056 -0.00035 0.00417
Pt4 0.00052 0.00103 -0.00418
Pt5 -0.00014 0.00006 0.00112
Pt6 -0.00217 -0.00002 -0.00448
Pt7 0.00076 -0.00056 0.00180
Pt8 -0.00076 0.00066 -0.00407

Fe7 moved by -0.00206 -0.00268 0.01461
Ti1 0.00567 0.00137 0.01323
Ti2 0.00105 -0.00074 0.00287
Ti3 0.00389 -0.00242 0.00995
Ti4 0.00481 0.00574 -0.01337
Ti5 -0.00506 -0.01996 0.02718
Ti6 -0.00429 -0.02024 -0.00034
Ti7 -0.00365 0.01439 0.01893
Ti8 -0.00492 0.01479 -0.00525
Fe1 0.00307 -0.00299 -0.00508
Fe2 -0.00004 -0.00252 0.00277
Fe3 0.00182 0.00176 -0.00334
Fe4 -0.00114 -0.00036 0.00318
Fe5 -0.00462 -0.00243 -0.00242
Fe6 -0.00225 -0.00079 -0.00102
Fe7 0.01557 0.01974 -0.20627
Fe8 0.00304 -0.00264 0.00245
Lu1 0.00236 -0.00540 -0.00500
Lu2 0.00150 0.00020 -0.00271
Lu3 0.00024 0.00026 0.00760
Lu4 0.00100 -0.00017 0.00303
Lu5 -0.00041 -0.00072 0.00381
Lu6 -0.00175 -0.00082 -0.00278
Lu7 -0.00067 0.00033 0.00739
Lu8 -0.00096 0.00097 0.00150
Ir1 0.00126 0.00114 -0.00520
Ir2 -0.00063 0.00593 0.01422
Ir3 -0.02820 -0.00063 0.03511
Ir4 -0.03334 -0.00554 0.05281
Ir5 -0.00273 0.00255 -0.00574
Ir6 0.00114 0.00439 0.00519
Ir7 0.02192 -0.00240 0.02453
Ir8 0.02673 -0.00350 0.03624
Pt1 -0.00024 0.00070 -0.00097
Pt2 0.00066 0.00097 -0.00493
Pt3 -0.00064 -0.00105 0.00398
Pt4 0.00037 -0.00005 -0.00444
Pt5 0.00079 0.00045 0.00029
Pt6 -0.00144 0.00077 -0.00488
Pt7 0.00081 -0.00094 0.00173
Pt8 -0.00069 -0.00017 -0.00426

Fe7 moved by 0.00206 0.00268 -0.01461
Ti1 0.00696 0.00966 0.01438
Ti2 0.00099 -0.00074 0.00322
Ti3 0.00527 -0.00919 0.01478
Ti4 0.00567 -0.00115 -0.00974
Ti5 -0.00646 0.02288 0.00439
Ti6 -0.00539 0.02153 -0.02607
Ti7 -0.00513 -0.01771 0.00518
Ti8 -0.00641 -0.01606 -0.02066
Fe1 0.00426 -0.00244 -0.00270
Fe2 0.00167 0.00269 -0.00738
Fe3 0.00659 -0.00130 0.00413
Fe4 -0.00090 0.00337 -0.00712
Fe5 -0.00523 -0.00030 -0.00208
Fe6 -0.00149 0.00083 -0.01072
Fe7 -0.02416 -0.01917 0.20843
Fe8 0.00682 0.00517 -0.00785
Lu1 0.00351 0.00274 -0.00305
Lu2 0.00154 0.00063 -0.00276
Lu3 0.00130 0.00020 -0.00282
Lu4 0.00184 -0.00004 -0.00657
Lu5 -0.00055 -0.00089 0.00405
Lu6 -0.00201 -0.00083 -0.00305
Lu7 -0.00111 0.00028 -0.00117
Lu8 -0.00173 0.00043 -0.00520
Ir1 -0.00040 0.00075 -0.00557
Ir2 -0.00230 0.00510 0.01366
Ir3 0.03413 -0.00006 -0.04284
Ir4 0.03026 -0.00599 -0.03033
Ir5 -0.00059 0.00184 -0.00647
Ir6 0.00354 0.00354 0.00466
Ir7 -0.02818 -0.00168 -0.03678
Ir8 -0.02261 -0.00471 -0.02940
Pt1 0.00096 -0.00067 0.00071
Pt2 0.00176 -0.00117 -0.00441
Pt3 0.00028 0.00026 0.00488
Pt4 0.00154 0.00191 -0.00419
Pt5 -0.00032 -0.00050 0.00190
Pt6 -0.00232 -0.00093 -0.00401
Pt7 0.00002 0.00026 0.00257
Pt8 -0.00159 0.00147 -0.00404

Fe8 moved by 0.01500 0.00000 0.00000
Ti1 0.00574 0.00567 0.01179
Ti2 0.00081 -0.00050 0.00303
Ti3 0.01492 -0.00627 0.02826
Ti4 0.00498 0.00219 -0.00970
Ti5 -0.00548 0.00181 0.01694
Ti6 0.00775 0.00045 0.00108
Ti7 0.01305 -0.00272 -0.00652
Ti8 -0.00566 -0.00053 -0.01382
Fe1 0.00446 -0.00700 -0.00370
Fe2 0.00253 0.00069 -0.00204
Fe3 0.00526 0.00425 0.00081
Fe4 0.01196 0.00187 -0.00518
Fe5 0.00249 -0.00560 -0.00227
Fe6 -0.00292 -0.00033 -0.00655
Fe7 0.00306 0.00439 0.00072
Fe8 -0.09755 0.00037 0.01107
Lu1 0.02235 -0.00143 -0.03022
Lu2 0.00193 0.00048 -0.00283
Lu3 0.00087 0.00009 0.00242
Lu4 0.00130 -0.00024 -0.00205
Lu5 -0.00056 -0.00102 0.00366
Lu6 -0.00199 -0.00101 -0.00307
Lu7 -0.00052 0.00038 0.00314
Lu8 -0.00143 0.00091 -0.00158
Ir1 0.00513 0.00120 -0.00537
Ir2 -0.00173 0.00396 0.01338
Ir3 0.00900 -0.00024 -0.00515
Ir4 -0.00293 -0.00403 0.01184
Ir5 -0.00460 0.00634 -0.00414
Ir6 0.00550 0.00303 0.00467
Ir7 -0.00649 -0.00499 -0.00525
Ir8 0.00606 -0.00315 0.00382
Pt1 -0.00025 0.00004 0.00003
Pt2 0.00160 -0.00008 -0.00494
Pt3 -0.00084 -0.00036 0.00437
Pt4 0.00432 0.00101 -0.00382
Pt5 0.00144 -0.00013 0.00387
Pt6 -0.00273 0.00002 -0.00392
Pt7 0.00060 -0.00028 0.00215
Pt8 -0.00137 0.00076 -0.00494

Fe8 moved by -0.01500 0.00000 0.00000
Ti1 0.00698 0.00541 0.01579
Ti2 0.00128 -0.00100 0.00307
Ti3 -0.00513 -0.00539 -0.00283
Ti4 0.00553 0.00254 -0.01343
Ti5 -0.00616 0.00169 0.01435
Ti6 -0.01790 0.00014 -0.02777
Ti7 -0.02255 -0.00075 0.03138
Ti8 -0.00573 -0.00047 -0.01200
Fe1 0.00314 0.00159 -0.00404
Fe2 -0.00068 -0.00031 -0.00263
Fe3 0.00340 -0.00392 -0.00007
Fe4 -0.01462 0.00099 0.00132
Fe5 -0.01285 0.00338 -0.00220
Fe6 -0.00100 0.00053 -0.00520
Fe7 -0.01216 -0.00451 0.00082
Fe8 0.10871 0.00193 -0.01634
Lu1 -0.01596 -0.00133 0.02121
Lu2 0.00114 0.00034 -0.00264
Lu3 0.00071 0.00038 0.00238
Lu4 0.00154 0.00002 -0.00147
Lu5 -0.00045 -0.00062 0.00424
Lu6 -0.00177 -0.00064 -0.00278
Lu7 -0.00128 0.00024 0.00307
Lu8 -0.00126 0.00049 -0.00208
Ir1 -0.00423 0.00081 -0.00539
Ir2 -0.00122 0.00694 0.01463
Ir3 -0.00081 -0.00060 -0.00457
Ir4 -0.00235 -0.00722 0.01301
Ir5 0.00116 -0.00210 -0.00822
Ir6 -0.00080 0.00494 0.00513
Ir7 -0.00142 0.00110 -0.00824
Ir8 -0.00043 -0.00499 0.00429
Pt1 0.00094 -0.00001 -0.00025
Pt2 0.00086 -0.00013 -0.00443
Pt3 0.00049 -0.00041 0.00450
Pt4 -0.00236 0.00087 -0.00482
Pt5 -0.00095 0.00007 -0.00159
Pt6 -0.00107 -0.00018 -0.00502
Pt7 0.00023 -0.00038 0.00218
Pt8 -0.00091 0.00054 -0.00333

Fe8 moved by 0.00000 0.01500 0.00000
Ti1 0.00641 0.00154 0.01364
Ti2 0.00041 -0.00034 0.00263
Ti3 0.00509 -0.00207 0.01300
Ti4 0.00518 -0.00022 -0.01147
Ti5 -0.00581 -0.00183 0.01575
Ti6 -0.00493 0.00280 -0.01323
Ti7 -0.00487 0.00037 0.01239
Ti8 -0.00575 -0.00381 -0.01286
Fe1 0.00695 0.00323 -0.00386
Fe2 0.00154 0.00146 -0.00228
Fe3 0.00106 0.00513 0.00018
Fe4 -0.00128 -0.00346 -0.00177
Fe5 -0.01335 0.01342 -0.00228
Fe6 -0.00144 0.00293 -0.00592
Fe7 0.00302 0.01368 0.00041
Fe8 0.00421 -0.09350 -0.00345
Lu1 0.00284 -0.00165 -0.00368
Lu2 0.00101 0.00064 -0.00257
Lu3 0.00121 0.00047 0.00262
Lu4 0.00206 -0.00005 -0.00179
Lu5 -0.00009 -0.00102 0.00347
Lu6 -0.00152 -0.00036 -0.00278
Lu7 -0.00140 0.00038 0.00348
Lu8 -0.00176 0.00091 -0.00207
Ir1 -0.00025 0.00116 -0.00400
Ir2 -0.00112 0.01530 0.00494
Ir3 0.00456 0.00055 -0.00628
Ir4 -0.00317 0.00335 0.02038
Ir5 0.00170 0.02036 0.00911
Ir6 0.00232 0.00523 0.00425
Ir7 -0.00554 0.01603 -0.02074
Ir8 0.00281 -0.00271 0.00478
Pt1 0.00016 0.00002 -0.00029
Pt2 0.00119 0.00010 -0.00461
Pt3 -0.00005 0.00016 0.00451
Pt4 0.00082 0.00038 -0.00454
Pt5 0.00045 -0.00043 0.00101
Pt6 -0.00161 0.00130 -0.00416
Pt7 0.00023 -0.00028 0.00236
Pt8 -0.00123 0.00082 -0.00429

Fe8 moved by 0.00000 -0.01500 0.00000
Ti1 0.00624 0.00955 0.01396
Ti2 0.00170 -0.00115 0.00355
Ti3 0.00443 -0.00957 0.01220
Ti4 0.00527 0.00495 -0.01166
Ti5 -0.00578 0.00531 0.01548
Ti6 -0.00495 -0.00222 -0.01314
Ti7 -0.00420 -0.00387 0.01187
Ti8 -0.00555 0.00282 -0.01296
Fe1 0.00070 -0.00818 -0.00394
Fe2 0.00019 -0.00110 -0.00240
Fe3 0.00765 -0.00523 0.00051
Fe4 -0.00044 0.00633 -0.00205
Fe5 0.00287 -0.01531 -0.00217
Fe6 -0.00241 -0.00272 -0.00584
Fe7 -0.01222 -0.01409 0.00119
Fe8 0.00575 0.09583 -0.00260
Lu1 0.00312 -0.00109 -0.00445
Lu2 0.00207 0.00019 -0.00295
Lu3 0.00037 -0.00004 0.00220
Lu4 0.00080 -0.00017 -0.00177
Lu5 -0.00092 -0.00060 0.00443
Lu6 -0.00226 -0.00127 -0.00309
Lu7 -0.00042 0.00022 0.00274
Lu8 -0.00095 0.00048 -0.00161
Ir1 0.00106 0.00065 -0.00678
Ir2 -0.00181 -0.00386 0.02242
Ir3 0.00359 -0.00122 -0.00345
Ir4 -0.00207 -0.01513 0.00385
Ir5 -0.00483 -0.01541 -0.02055
Ir6 0.00241 0.00259 0.00558
Ir7 -0.00217 -0.02069 0.00822
Ir8 0.00284 -0.00528 0.00335
Pt1 0.00055 0.00000 0.00013
Pt2 0.00126 -0.00032 -0.00476
Pt3 -0.00031 -0.00093 0.00429
Pt4 0.00108 0.00148 -0.00434
Pt5 0.00005 0.00037 0.00134
Pt6 -0.00221 -0.00144 -0.00463
Pt7 0.00060 -0.00038 0.00197
Pt8 -0.00106 0.00049 -0.00412

Fe8 moved by -0.00206 -0.00268 0.01461
Ti1 0.00467 0.00625 0.01621
Ti2 0.00056 -0.00084 0.00199
Ti3 0.01544 -0.00725 0.03106
Ti4 0.00731 0.00279 -0.01172
Ti5 -0.00352 0.00203 0.01720
Ti6 -0.00070 -0.00010 -0.00032
Ti7 -0.02253 -0.00175 0.04054
Ti8 -0.00758 0.00004 -0.01249
Fe1 0.00424 -0.00146 0.00018
Fe2 0.00043 -0.00016 -0.00465
Fe3 0.00589 -0.00300 0.00445
Fe4 0.00057 0.00234 -0.00507
Fe5 -0.00510 -0.00327 0.00253
Fe6 -0.00132 -0.00030 -0.00571
Fe7 -0.00686 -0.00278 0.00602
Fe8 0.03224 0.01787 -0.15630
Lu1 -0.02134 -0.00119 0.02626
Lu2 0.00184 0.00053 -0.00367
Lu3 0.00035 0.00034 0.00082
Lu4 0.00187 -0.00032 -0.00280
Lu5 -0.00029 -0.00087 0.00303
Lu6 -0.00229 -0.00058 -0.00458
Lu7 -0.00053 0.00054 0.00182
Lu8 -0.00185 0.00046 -0.00282
Ir1 -0.00075 0.00577 -0.00600
Ir2 -0.00400 -0.00618 0.02314
Ir3 0.00275 -0.00504 -0.00517
Ir4 -0.00512 0.00261 0.01844
Ir5 0.00063 0.01669 0.00149
Ir6 0.00242 0.00006 0.00549
Ir7 -0.00175 -0.02313 0.00549
Ir8 0.00292 -0.00076 0.00438
Pt1 0.00055 -0.00001 0.00278
Pt2 0.00119 -0.00032 -0.00494
Pt3 -0.00011 -0.00052 0.00551
Pt4 0.00033 0.00135 0.00330
Pt5 0.00185 0.00017 0.00559
Pt6 -0.00175 -0.00034 -0.00309
Pt7 0.00054 -0.00048 0.00251
Pt8 -0.00114 0.00082 -0.00095

Fe8 moved by 0.00206 0.00268 -0.01461
Ti1 0.00811 0.00484 0.01148
Ti2 0.00155 -0.00064 0.00415
Ti3 -0.00557 -0.00439 -0.00554
Ti4 0.00316 0.00192 -0.01153
Ti5 -0.00812 0.00147 0.01414
Ti6 -0.00928 0.00070 -0.02642
Ti7 0.01257 -0.00166 -0.01500
Ti8 -0.00376 -0.00109 -0.01341
Fe1 0.00323 -0.00387 -0.00805
Fe2 0.00138 0.00054 -0.00002
Fe3 0.00267 0.00329 -0.00378
Fe4 -0.00229 0.00051 0.00109
Fe5 -0.00482 0.00046 -0.00705
Fe6 -0.00259 0.00051 -0.00600
Fe7 -0.00188 0.00315 -0.00446
Fe8 -0.02312 -0.01531 0.15059
Lu1 0.02822 -0.00161 -0.03536
Lu2 0.00119 0.00031 -0.00179
Lu3 0.00125 0.00012 0.00400
Lu4 0.00097 0.00011 -0.00070
Lu5 -0.00072 -0.00076 0.00487
Lu6 -0.00144 -0.00105 -0.00126
Lu7 -0.00128 0.00007 0.00438
Lu8 -0.00083 0.00094 -0.00080
Ir1 0.00151 -0.00375 -0.00481
Ir2 0.00112 0.01799 0.00435
Ir3 0.00536 0.00419 -0.00462
Ir4 -0.00012 -0.01434 0.00631
Ir5 -0.00384 -0.01207 -0.01371
Ir6 0.00226 0.00796 0.00441
Ir7 -0.00594 0.01821 -0.01841
Ir8 0.00271 -0.00740 0.00380
Pt1 0.00015 0.00003 -0.00307
Pt2 0.00125 0.00011 -0.00444
Pt3 -0.00025 -0.00023 0.00329
Pt4 0.00155 0.00050 -0.01195
Pt5 -0.00142 -0.00021 -0.00336
Pt6 -0.00205 0.00015 -0.00581
Pt7 0.00030 -0.00018 0.00182
Pt8 -0.00111 0.00049 -0.00734

Lu1 moved by 0.01500 0.00000 0.00000
Ti1 0.00516 0.00551 0.01381
Ti2 0.00150 -0.00078 0.00307
Ti3 0.00232 -0.00578 0.01253
Ti4 -0.00076 0.00234 -0.01178
Ti5 -0.00562 0.00174 0.01573
Ti6 0.04766 0.00031 -0.01312
Ti7 -0.00266 -0.00177 0.01204
Ti8 0.00224 -0.00052 -0.01299
Fe1 -0.00099 -0.00286 -0.00398
Fe2 0.00066 0.00015 -0.00315
Fe3 -0.00020 0.00031 0.00027
Fe4 0.01830 0.00153 0.02122
Fe5 -0.00188 -0.00130 -0.00237
Fe6 -0.00232 0.00014 -0.00518
Fe7 -0.00103 0.00017 0.00064
Fe8 0.02382 0.00102 -0.02514
Lu1 -0.21109 -0.00137 -0.00134
Lu2 -0.00275 0.00049 -0.00268
Lu3 0.00035 0.00023 -0.00006
Lu4 -0.00270 -0.00019 -0.00176
Lu5 -0.00059 -0.00080 0.00406
Lu6 0.00233 -0.00085 -0.00319
Lu7 -0.00180 0.00032 0.00555
Lu8 0.00298 0.00075 -0.00191
Ir1 0.00099 -0.00005 -0.00523
Ir2 0.01717 -0.01756 0.01551
Ir3 0.00427 0.00048 -0.00510
Ir4 0.01671 0.01779 0.01393
Ir5 -0.00093 0.00322 -0.00632
Ir6 0.02150 0.02714 0.00343
Ir7 -0.00342 -0.00292 -0.00657
Ir8 0.02252 -0.02757 0.00261
Pt1 0.02466 -0.00001 0.03292
Pt2 0.00073 -0.00018 -0.00510
Pt3 -0.00082 -0.00039 0.00316
Pt4 0.00041 0.00102 -0.00436
Pt5 0.02641 -0.00003 -0.03443
Pt6 -0.00183 -0.00002 -0.00412
Pt7 -0.00015 -0.00031 0.00363
Pt8 -0.00111 0.00057 -0.00425

Lu1 moved by -0.01500 0.00000 0.00000
Ti1 0.00754 0.00556 0.01383
Ti2 0.00056 -0.00072 0.00304
Ti3 0.00688 -0.00585 0.01240
Ti4 0.01119 0.00237 -0.01143
Ti5 -0.00597 0.00175 0.01559
Ti6 -0.05733 0.00026 -0.01272
Ti7 -0.00616 -0.00174 0.01204
Ti8 -0.01352 -0.00047 -0.01283
Fe1 0.00831 -0.00280 -0.00402
Fe2 0.00117 0.00020 -0.00150
Fe3 0.00860 0.00029 0.00022
Fe4 -0.01983 0.00134 -0.02449
Fe5 -0.00797 -0.00147 -0.00210
Fe6 -0.00162 0.00007 -0.00657
Fe7 -0.00754 0.00030 0.00093
Fe8 -0.01449 0.00130 0.02036
Lu1 0.21695 -0.00133 -0.00561
Lu2 0.00578 0.00029 -0.00268
Lu3 0.00119 0.00023 0.00481
Lu4 0.00553 0.00002 -0.00165
Lu5 -0.00039 -0.00082 0.00384
Lu6 -0.00608 -0.00073 -0.00267
Lu7 0.00005 0.00029 0.00061
Lu8 -0.00566 0.00060 -0.00175
Ir1 -0.00015 0.00194 -0.00553
Ir2 -0.02078 0.02964 0.01240
Ir3 0.00388 -0.00121 -0.00462
Ir4 -0.02263 -0.03024 0.01082
Ir5 -0.00240 0.00119 -0.00588
Ir6 -0.01613 -0.01819 0.00645
Ir7 -0.00438 -0.00119 -0.00674
Ir8 -0.01624 0.01844 0.00558
Pt1 -0.02453 0.00003 -0.03441
Pt2 0.00171 -0.00001 -0.00426
Pt3 0.00047 -0.00038 0.00569
Pt4 0.00151 0.00082 -0.00429
Pt5 -0.02531 -0.00002 0.03533
Pt6 -0.00196 -0.00014 -0.00479
Pt7 0.00097 -0.00035 0.00067
Pt8 -0.00119 0.00073 -0.00408

Lu1 moved by 0.00000 0.01500 0.00000
Ti1 0.00636 0.00657 0.01409
Ti2 0.00102 -0.00067 0.00324
Ti3 0.00462 -0.00575 0.01258
Ti4 0.00518 0.00764 -0.01198
Ti5 -0.00577 0.00245 0.01565
Ti6 -0.00484 -0.00799 -0.01334
Ti7 -0.00442 -0.00332 0.01220
Ti8 -0.00566 0.01448 -0.01334
Fe1 0.00365 0.01833 0.01903
Fe2 0.00086 -0.00205 -0.00235
Fe3 0.00420 0.01969 -0.02126
Fe4 -0.00104 0.00106 -0.00185
Fe5 -0.00498 -0.00134 0.00165
Fe6 -0.00190 -0.00202 -0.00583
Fe7 -0.00421 0.00033 -0.00335
Fe8 0.00488 0.00088 -0.00261
Lu1 0.00296 -0.18113 -0.00547
Lu2 0.00149 0.00786 -0.01760
Lu3 0.00077 0.00034 0.00246
Lu4 0.00139 0.00735 0.01277
Lu5 -0.00048 -0.00082 0.00405
Lu6 -0.00181 -0.00250 -0.00523
Lu7 -0.00087 0.00036 0.00311
Lu8 -0.00137 -0.00077 0.00046
Ir1 0.00037 0.00067 -0.00555
Ir2 -0.03128 0.03812 0.01371
Ir3 0.00386 -0.00070 -0.00477
Ir4 0.02661 0.02608 0.01304
Ir5 -0.00165 0.00208 -0.00633
Ir6 0.03146 0.03588 0.00396
Ir7 -0.00375 -0.00212 -0.00655
Ir8 -0.02559 0.02683 0.00531
Pt1 0.00043 -0.00144 0.00004
Pt2 0.00123 -0.00006 -0.00492
Pt3 -0.00024 -0.00223 0.00454
Pt4 0.00100 0.00082 -0.00432
Pt5 0.00013 -0.00155 0.00128
Pt6 -0.00192 -0.00014 -0.00481
Pt7 0.00047 -0.00176 0.00225
Pt8 -0.00115 0.00054 -0.00399

Lu1 moved by 0.00000 -0.01500 0.00000
Ti1 0.00633 0.00449 0.01361
Ti2 0.00104 -0.00082 0.00289
Ti3 0.00458 -0.00586 0.01222
Ti4 0.00525 -0.00295 -0.01120
Ti5 -0.00582 0.00103 0.01567
Ti6 -0.00477 0.00858 -0.01272
Ti7 -0.00440 -0.00019 0.01179
Ti8 -0.00562 -0.01547 -0.01249
Fe1 0.00367 -0.02337 -0.02623
Fe2 0.00095 0.00240 -0.00235
Fe3 0.00419 -0.01969 0.02256
Fe4 -0.00105 0.00180 -0.00216
Fe5 -0.00487 -0.00146 -0.00607
Fe6 -0.00201 0.00223 -0.00598
Fe7 -0.00436 0.00018 0.00496
Fe8 0.00498 0.00144 -0.00291
Lu1 0.00294 0.17844 -0.00351
Lu2 0.00155 -0.00696 0.01185
Lu3 0.00081 0.00012 0.00238
Lu4 0.00144 -0.00765 -0.01657
Lu5 -0.00051 -0.00080 0.00384
Lu6 -0.00194 0.00078 -0.00066
Lu7 -0.00093 0.00025 0.00311
Lu8 -0.00131 0.00225 -0.00416
Ir1 0.00050 0.00128 -0.00521
Ir2 0.02675 -0.02567 0.01420
Ir3 0.00430 -0.00008 -0.00494
Ir4 -0.03348 -0.03891 0.01171
Ir5 -0.00170 0.00239 -0.00586
Ir6 -0.02519 -0.02654 0.00589
Ir7 -0.00405 -0.00204 -0.00677
Ir8 0.03279 -0.03636 0.00284
Pt1 0.00048 0.00146 -0.00013
Pt2 0.00121 -0.00015 -0.00446
Pt3 -0.00012 0.00146 0.00437
Pt4 0.00092 0.00104 -0.00432
Pt5 0.00014 0.00150 0.00108
Pt6 -0.00187 -0.00002 -0.00409
Pt7 0.00038 0.00110 0.00211
Pt8 -0.00115 0.00076 -0.00430

Lu1 moved by -0.00206 -0.00268 0.01461
Ti1 0.00659 0.00550 0.01375
Ti2 0.00096 -0.00063 0.00320
Ti3 0.00502 -0.00579 0.01406
Ti4 0.00605 0.00182 -0.01235
Ti5 -0.00583 0.00191 0.01691
Ti6 -0.01186 0.00176 -0.01818
Ti7 -0.00470 -0.00140 0.01159
Ti8 -0.00687 -0.00327 -0.01200
Fe1 0.00439 0.01327 0.00606
Fe2 0.00043 0.00055 -0.00167
Fe3 0.00501 -0.02295 0.01840
Fe4 0.02153 0.00185 0.02250
Fe5 -0.00519 0.00065 -0.00411
Fe6 -0.00162 0.00040 -0.00567
Fe7 -0.00465 -0.00190 0.00016
Fe8 -0.02338 0.00163 0.02825
Lu1 0.03426 0.02989 -0.18620
Lu2 0.00201 -0.01622 0.01526
Lu3 0.00201 0.00013 0.00691
Lu4 0.00199 0.01386 0.01105
Lu5 -0.00056 -0.00085 0.00381
Lu6 -0.00247 -0.00914 -0.00164
Lu7 -0.00174 0.00036 0.00671
Lu8 -0.00208 0.00958 -0.00128
Ir1 0.00022 -0.00075 -0.00621
Ir2 -0.00047 0.00377 0.01279
Ir3 0.00417 0.00124 -0.00543
Ir4 -0.01302 -0.01551 0.01092
Ir5 -0.00169 0.00015 -0.00690
Ir6 -0.00385 -0.00411 0.00467
Ir7 -0.00409 -0.00022 -0.00778
Ir8 0.00731 -0.00704 0.00330
Pt1 0.03060 0.00022 0.03299
Pt2 0.00126 -0.00092 -0.00663
Pt3 0.00075 -0.00004 0.00420
Pt4 0.00073 0.00159 -0.00623
Pt5 -0.03809 0.00022 0.04447
Pt6 -0.00190 -0.00044 -0.00580
Pt7 -0.00024 -0.00005 0.00158
Pt8 -0.00093 0.00091 -0.00547

Lu1 moved by 0.00206 0.00268 -0.01461
Ti1 0.00611 0.00557 0.01384
Ti2 0.00111 -0.00085 0.00293
Ti3 0.00421 -0.00583 0.01085
Ti4 0.00440 0.00294 -0.01083
Ti5 -0.00576 0.00157 0.01442
Ti6 0.00229 -0.00117 -0.00779
Ti7 -0.00413 -0.00209 0.01237
Ti8 -0.00440 0.00231 -0.01387
Fe1 0.00295 -0.01857 -0.01384
Fe2 0.00141 -0.00019 -0.00296
Fe3 0.00343 0.02273 -0.01730
Fe4 -0.02271 0.00106 -0.02586
Fe5 -0.00466 -0.00335 -0.00043
Fe6 -0.00232 -0.00019 -0.00607
Fe7 -0.00394 0.00230 0.00133
Fe8 0.03199 0.00074 -0.03264
Lu1 -0.02881 -0.03236 0.18016
Lu2 0.00099 0.01755 -0.02123
Lu3 -0.00046 0.00033 -0.00219
Lu4 0.00080 -0.01439 -0.01477
Lu5 -0.00043 -0.00078 0.00409
Lu6 -0.00124 0.00762 -0.00422
Lu7 -0.00005 0.00025 -0.00056
Lu8 -0.00057 -0.00831 -0.00239
Ir1 0.00063 0.00264 -0.00454
Ir2 -0.00234 0.00715 0.01507
Ir3 0.00402 -0.00196 -0.00429
Ir4 0.00776 0.00412 0.01365
Ir5 -0.00165 0.00425 -0.00528
Ir6 0.00853 0.01203 0.00526
Ir7 -0.00373 -0.00386 -0.00552
Ir8 -0.00181 -0.00092 0.00482
Pt1 -0.03116 -0.00026 -0.03429
Pt2 0.00118 0.00073 -0.00274
Pt3 -0.00112 -0.00073 0.00464
Pt4 0.00118 0.00026 -0.00241
Pt5 0.04051 -0.00037 -0.04421
Pt6 -0.00188 0.00028 -0.00311
Pt7 0.00109 -0.00062 0.00272
Pt8 -0.00135 0.00039 -0.00282

Lu2 moved by 0.01500 0.00000 0.00000
Ti1 0.00675 0.00555 0.01393
Ti2 0.00268 0.00319 -0.00049
Ti3 0.00353 -0.00583 0.01346
Ti4 0.00229 0.00249 -0.01145
Ti5 -0.00597 0.00181 0.01570
Ti6 0.00036 0.00030 -0.01275
Ti7 -0.00575 -0.00172 0.01185
Ti8 -0.00067 -0.00031 -0.01343
Fe1 0.00315 -0.00285 -0.00414
Fe2 0.00072 -0.00009 -0.00289
Fe3 0.00420 0.00023 0.00039
Fe4 -0.00134 0.00200 -0.00271
Fe5 -0.00303 -0.00142 -0.00257
Fe6 -0.00191 0.00033 -0.00538
Fe7 -0.00459 0.00018 0.00070
Fe8 0.00524 0.00063 -0.00241
Lu1 -0.00135 -0.00137 -0.00416
Lu2 -0.17894 0.00117 -0.00742
Lu3 0.00391 -0.00680 -0.00468
Lu4 -0.00631 0.00065 -0.00189
Lu5 0.00270 -0.00805 0.01133
Lu6 0.07987 -0.00099 -0.00296
Lu7 0.00190 0.00657 0.00999
Lu8 0.00340 0.00121 -0.00178
Ir1 0.00103 0.00078 -0.00517
Ir2 -0.00096 0.00650 0.01324
Ir3 0.00412 -0.00018 -0.00500
Ir4 -0.00347 -0.00621 0.01388
Ir5 -0.00284 0.00198 -0.00562
Ir6 0.00468 0.00323 0.00601
Ir7 -0.00489 -0.00191 -0.00629
Ir8 0.00213 -0.00318 0.00239
Pt1 0.02102 0.02242 -0.00491
Pt2 0.00077 0.00002 -0.00472
Pt3 0.01990 -0.02366 0.00066
Pt4 -0.00275 0.00069 -0.00445
Pt5 0.02189 -0.02414 0.00597
Pt6 -0.00134 -0.00016 -0.00442
Pt7 0.02298 0.02669 0.00859
Pt8 0.00695 0.00025 -0.00639

Lu2 moved by -0.01500 0.00000 0.00000
Ti1 0.00593 0.00551 0.01376
Ti2 -0.00060 -0.00461 0.00654
Ti3 0.00562 -0.00580 0.01142
Ti4 0.00815 0.00221 -0.01179
Ti5 -0.00560 0.00167 0.01561
Ti6 -0.00998 0.00024 -0.01326
Ti7 -0.00303 -0.00178 0.01220
Ti8 -0.01061 -0.00063 -0.01242
Fe1 0.00418 -0.00263 -0.00364
Fe2 0.00110 0.00045 -0.00177
Fe3 0.00420 0.00019 0.00032
Fe4 -0.00058 0.00087 -0.00119
Fe5 -0.00682 -0.00134 -0.00193
Fe6 -0.00202 -0.00012 -0.00638
Fe7 -0.00399 0.00027 0.00084
Fe8 0.00446 0.00169 -0.00299
Lu1 0.00718 -0.00132 -0.00399
Lu2 0.18186 -0.00038 0.00084
Lu3 -0.00235 0.00716 0.00938
Lu4 0.00914 -0.00088 -0.00169
Lu5 -0.00367 0.00652 -0.00352
Lu6 -0.08356 -0.00050 -0.00282
Lu7 -0.00368 -0.00605 -0.00389
Lu8 -0.00609 0.00018 -0.00184
Ir1 -0.00018 0.00110 -0.00559
Ir2 -0.00215 0.00454 0.01468
Ir3 0.00404 -0.00055 -0.00473
Ir4 -0.00168 -0.00518 0.01090
Ir5 -0.00049 0.00246 -0.00658
Ir6 0.00023 0.00469 0.00393
Ir7 -0.00291 -0.00223 -0.00704
Ir8 0.00340 -0.00492 0.00584
Pt1 -0.02102 -0.02345 0.00493
Pt2 0.00168 -0.00023 -0.00465
Pt3 -0.02085 0.02386 0.00851
Pt4 0.00467 0.00118 -0.00407
Pt5 -0.02070 0.02301 -0.00349
Pt6 -0.00244 0.00000 -0.00450
Pt7 -0.02157 -0.02628 -0.00401
Pt8 -0.00920 0.00106 -0.00193

Lu2 moved by 0.00000 0.01500 0.00000
Ti1 0.00633 0.00553 0.01423
Ti2 0.00502 0.00401 -0.00380
Ti3 0.00487 -0.00618 0.01187
Ti4 0.00535 0.00768 0.00145
Ti5 -0.00579 0.00217 0.01575
Ti6 -0.00479 -0.00082 -0.02322
Ti7 -0.00453 -0.00222 0.01153
Ti8 -0.00592 -0.00137 -0.00397
Fe1 0.00380 -0.00326 -0.00402
Fe2 0.00097 0.00047 -0.00257
Fe3 0.00414 0.00062 0.00066
Fe4 -0.00116 0.00181 -0.00188
Fe5 -0.00508 -0.00168 -0.00244
Fe6 -0.00198 0.00004 -0.00610
Fe7 -0.00414 0.00055 0.00064
Fe8 0.00493 0.00138 -0.00254
Lu1 0.00301 0.00601 -0.01986
Lu2 0.00227 -0.17800 -0.00609
Lu3 -0.00586 0.00749 0.01298
Lu4 0.00064 0.00957 -0.00218
Lu5 -0.00798 0.00734 -0.00696
Lu6 -0.00149 -0.01365 -0.00285
Lu7 0.00533 0.00731 0.01328
Lu8 -0.00081 0.01282 -0.00202
Ir1 0.00058 0.00129 -0.00530
Ir2 -0.00212 0.00673 0.01480
Ir3 0.00400 -0.00032 -0.00468
Ir4 -0.00244 -0.00789 0.01362
Ir5 -0.00163 0.00346 -0.00646
Ir6 0.00324 0.00541 0.00506
Ir7 -0.00345 -0.00070 -0.00560
Ir8 0.00254 -0.00597 0.00424
Pt1 0.02680 0.02822 -0.00604
Pt2 0.00110 -0.00039 -0.00467
Pt3 -0.03038 0.03235 0.01163
Pt4 0.00089 0.00065 -0.00416
Pt5 -0.02664 0.02860 -0.00508
Pt6 -0.00198 -0.00026 -0.00467
Pt7 0.03437 0.03656 0.01100
Pt8 -0.00195 0.00462 -0.00560

Lu2 moved by 0.00000 -0.01500 0.00000
Ti1 0.00635 0.00554 0.01346
Ti2 -0.00282 -0.00540 0.00975
Ti3 0.00430 -0.00545 0.01301
Ti4 0.00509 -0.00291 -0.02440
Ti5 -0.00579 0.00130 0.01555
Ti6 -0.00483 0.00142 -0.00267
Ti7 -0.00426 -0.00128 0.01254
Ti8 -0.00535 0.00035 -0.02175
Fe1 0.00352 -0.00222 -0.00378
Fe2 0.00084 -0.00010 -0.00210
Fe3 0.00426 -0.00021 0.00005
Fe4 -0.00076 0.00105 -0.00203
Fe5 -0.00477 -0.00107 -0.00210
Fe6 -0.00193 0.00017 -0.00567
Fe7 -0.00444 -0.00009 0.00092
Fe8 0.00478 0.00093 -0.00287
Lu1 0.00281 -0.00881 0.01206
Lu2 0.00068 0.17843 -0.00120
Lu3 0.00760 -0.00713 -0.00842
Lu4 0.00219 -0.00980 -0.00140
Lu5 0.00680 -0.00885 0.01461
Lu6 -0.00228 0.01196 -0.00303
Lu7 -0.00728 -0.00678 -0.00731
Lu8 -0.00186 -0.01141 -0.00165
Ir1 0.00025 0.00062 -0.00548
Ir2 -0.00089 0.00431 0.01312
Ir3 0.00416 -0.00042 -0.00506
Ir4 -0.00280 -0.00351 0.01116
Ir5 -0.00169 0.00096 -0.00571
Ir6 0.00155 0.00250 0.00486
Ir7 -0.00436 -0.00343 -0.00772
Ir8 0.00306 -0.00213 0.00399
Pt1 -0.02748 -0.02953 0.00617
Pt2 0.00134 0.00019 -0.00469
Pt3 0.02855 -0.03165 -0.00225
Pt4 0.00103 0.00120 -0.00451
Pt5 0.02853 -0.02999 0.00768
Pt6 -0.00180 0.00011 -0.00424
Pt7 -0.03191 -0.03557 -0.00622
Pt8 -0.00033 -0.00334 -0.00267

Lu2 moved by -0.00206 -0.00268 0.01461
Ti1 0.00600 0.00569 0.01409
Ti2 -0.00406 -0.00884 0.00992
Ti3 0.00133 -0.00585 0.01715
Ti4 0.00556 0.01256 -0.00198
Ti5 -0.00559 0.00185 0.01583
Ti6 -0.00585 -0.00222 -0.00898
Ti7 -0.00182 -0.00189 0.01541
Ti8 -0.00611 0.00352 -0.01273
Fe1 0.00365 -0.00267 -0.00049
Fe2 0.00118 -0.00001 -0.00327
Fe3 0.00418 0.00043 0.00048
Fe4 -0.00031 0.00162 -0.00372
Fe5 -0.00510 -0.00165 0.00272
Fe6 -0.00219 -0.00031 -0.00728
Fe7 -0.00427 0.00026 0.00084
Fe8 0.00470 0.00138 -0.00369
Lu1 0.00350 -0.01730 0.01469
Lu2 0.02233 0.03009 -0.10081
Lu3 -0.00528 0.00985 0.00854
Lu4 0.00248 -0.00168 -0.00318
Lu5 0.00780 -0.01169 0.01260
Lu6 -0.01326 0.00149 -0.01125
Lu7 0.00431 0.00761 0.00771
Lu8 -0.00229 -0.00160 -0.00406
Ir1 0.00000 0.00119 -0.00549
Ir2 0.00100 0.00334 0.01614
Ir3 0.00380 -0.00045 -0.00486
Ir4 -0.00313 -0.00525 0.01227
Ir5 -0.00131 0.00322 -0.00650
Ir6 -0.00003 0.00244 0.00718
Ir7 -0.00392 -0.00447 -0.00757
Ir8 0.00333 -0.00449 0.00418
Pt1 -0.01674 -0.01721 0.00603
Pt2 0.00144 0.00010 -0.00559
Pt3 -0.00852 0.00866 0.00792
Pt4 0.00198 0.00074 -0.00609
Pt5 0.01223 -0.01154 0.00598
Pt6 -0.00208 -0.00022 -0.00429
Pt7 0.00266 0.00137 0.00224
Pt8 -0.00155 0.00193 0.01990

Lu2 moved by 0.00206 0.00268 -0.01461
Ti1 0.00670 0.00539 0.01360
Ti2 0.00639 0.00768 -0.00399
Ti3 0.00790 -0.00577 0.00764
Ti4 0.00489 -0.00754 -0.02099
Ti5 -0.00600 0.00163 0.01548
Ti6 -0.00378 0.00274 -0.01710
Ti7 -0.00704 -0.00161 0.00860
Ti8 -0.00518 -0.00442 -0.01321
Fe1 0.00368 -0.00280 -0.00727
Fe2 0.00063 0.00037 -0.00140
Fe3 0.00422 -0.00002 0.00023
Fe4 -0.00163 0.00124 -0.00018
Fe5 -0.00477 -0.00111 -0.00717
Fe6 -0.00172 0.00051 -0.00449
Fe7 -0.00431 0.00020 0.00069
Fe8 0.00501 0.00094 -0.00172
Lu1 0.00236 0.01403 -0.02227
Lu2 -0.01899 -0.02854 0.09683
Lu3 0.00702 -0.00963 -0.00378
Lu4 0.00037 0.00143 -0.00032
Lu5 -0.00907 0.01035 -0.00481
Lu6 0.00949 -0.00312 0.00537
Lu7 -0.00622 -0.00712 -0.00152
Lu8 -0.00039 0.00297 0.00046
Ir1 0.00084 0.00069 -0.00529
Ir2 -0.00421 0.00768 0.01223
Ir3 0.00437 -0.00028 -0.00489
Ir4 -0.00212 -0.00616 0.01247
Ir5 -0.00201 0.00126 -0.00572
Ir6 0.00498 0.00548 0.00315
Ir7 -0.00389 0.00034 -0.00574
Ir8 0.00227 -0.00363 0.00401
Pt1 0.01714 0.01683 -0.00635
Pt2 0.00100 -0.00031 -0.00378
Pt3 0.00829 -0.00945 0.00083
Pt4 -0.00012 0.00112 -0.00255
Pt5 -0.01171 0.01142 -0.00387
Pt6 -0.00171 0.00006 -0.00463
Pt7 -0.00205 -0.00221 0.00198
Pt8 -0.00061 -0.00064 -0.03056

Lu3 moved by 0.01500 0.00000 0.00000
Ti1 0.00232 0.00559 0.01398
Ti2 -0.00638 -0.00076 0.00309
Ti3 0.00061 -0.00585 0.01251
Ti4 0.00564 0.00240 -0.01167
Ti5 -0.00048 0.00170 0.01560
Ti6 -0.00610 0.00027 -0.01406
Ti7 0.00057 -0.00172 0.01215
Ti8 -0.00595 -0.00048 -0.01294
Fe1 0.00330 -0.00270 -0.00365
Fe2 0.00092 0.00069 -0.00200
Fe3 0.00315 0.00014 0.00054
Fe4 -0.00053 0.00095 -0.00186
Fe5 -0.00546 -0.00142 -0.00232
Fe6 -0.00210 -0.00036 -0.00617
Fe7 -0.00140 0.00029 0.00064
Fe8 0.00493 0.00158 -0.00306
Lu1 0.00252 -0.00139 -0.00284
Lu2 0.00465 -0.00627 -0.00980
Lu3 -0.17672 0.00019 0.00454
Lu4 0.00459 0.00664 -0.00891
Lu5 0.00367 -0.00083 0.00390
Lu6 0.00075 0.00551 0.00319
Lu7 0.07882 0.00036 0.00271
Lu8 0.00106 -0.00567 0.00445
Ir1 -0.00027 0.00094 -0.00514
Ir2 -0.00114 0.00521 0.01369
Ir3 0.00762 -0.00026 -0.00973
Ir4 -0.00221 -0.00544 0.01231
Ir5 -0.00191 0.00225 -0.00673
Ir6 0.00124 0.00404 0.00533
Ir7 -0.00085 -0.00214 -0.00205
Ir8 0.00182 -0.00408 0.00420
Pt1 -0.00398 0.00004 -0.00093
Pt2 0.02132 -0.02459 -0.00868
Pt3 -0.00055 -0.00044 0.00435
Pt4 0.02085 0.02573 -0.00846
Pt5 0.00730 -0.00007 0.00219
Pt6 0.01833 0.02390 -0.00058
Pt7 0.00114 -0.00026 0.00228
Pt8 0.01895 -0.02369 -0.00009

Lu3 moved by -0.01500 0.00000 0.00000
Ti1 0.01037 0.00555 0.01377
Ti2 0.00844 -0.00072 0.00308
Ti3 0.00860 -0.00583 0.01237
Ti4 0.00480 0.00232 -0.01153
Ti5 -0.01111 0.00173 0.01567
Ti6 -0.00358 0.00031 -0.01202
Ti7 -0.00938 -0.00172 0.01188
Ti8 -0.00533 -0.00051 -0.01295
Fe1 0.00402 -0.00278 -0.00411
Fe2 0.00090 -0.00033 -0.00264
Fe3 0.00524 0.00028 0.00018
Fe4 -0.00139 0.00190 -0.00201
Fe5 -0.00438 -0.00133 -0.00217
Fe6 -0.00182 0.00057 -0.00558
Fe7 -0.00717 0.00017 0.00090
Fe8 0.00478 0.00074 -0.00231
Lu1 0.00336 -0.00136 -0.00525
Lu2 -0.00161 0.00719 0.00441
Lu3 0.17830 0.00028 0.00152
Lu4 -0.00176 -0.00696 0.00547
Lu5 -0.00465 -0.00080 0.00397
Lu6 -0.00450 -0.00707 -0.00896
Lu7 -0.08058 0.00028 0.00334
Lu8 -0.00374 0.00699 -0.00802
Ir1 0.00101 0.00096 -0.00569
Ir2 -0.00178 0.00581 0.01417
Ir3 0.00078 -0.00048 -0.00015
Ir4 -0.00303 -0.00593 0.01240
Ir5 -0.00131 0.00217 -0.00552
Ir6 0.00346 0.00391 0.00454
Ir7 -0.00718 -0.00198 -0.01140
Ir8 0.00378 -0.00404 0.00397
Pt1 0.00466 -0.00002 0.00057
Pt2 -0.01839 0.02336 -0.00096
Pt3 0.00018 -0.00032 0.00452
Pt4 -0.01848 -0.02289 -0.00045
Pt5 -0.00678 0.00002 0.00001
Pt6 -0.02262 -0.02509 -0.00860
Pt7 -0.00030 -0.00040 0.00205
Pt8 -0.02173 0.02599 -0.00849

Lu3 moved by 0.00000 0.01500 0.00000
Ti1 0.00637 0.01185 0.02786
Ti2 0.00101 0.01190 0.00322
Ti3 0.00458 0.00000 -0.00059
Ti4 0.00518 0.00238 -0.01136
Ti5 -0.00573 0.00070 0.02421
Ti6 -0.00487 0.00024 -0.01329
Ti7 -0.00446 -0.00256 0.00335
Ti8 -0.00565 -0.00067 -0.01280
Fe1 0.00352 -0.00273 -0.00377
Fe2 0.00076 -0.00004 -0.00244
Fe3 0.00435 -0.00030 0.00026
Fe4 -0.00080 0.00150 -0.00177
Fe5 -0.00481 -0.00106 -0.00220
Fe6 -0.00181 0.00020 -0.00603
Fe7 -0.00439 -0.00019 0.00074
Fe8 0.00470 0.00142 -0.00254
Lu1 0.00293 -0.00126 -0.00416
Lu2 -0.00556 0.00777 0.00773
Lu3 0.00079 -0.19289 0.00302
Lu4 0.00841 0.00708 -0.01209
Lu5 -0.00048 0.00967 0.00386
Lu6 0.00472 0.00651 0.00703
Lu7 -0.00092 -0.00979 0.00310
Lu8 -0.00780 0.00772 -0.01158
Ir1 0.00031 -0.00082 -0.00543
Ir2 -0.00167 0.00561 0.01392
Ir3 0.00411 0.00103 -0.00494
Ir4 -0.00258 -0.00550 0.01245
Ir5 -0.00155 0.00026 -0.00616
Ir6 0.00261 0.00543 0.00565
Ir7 -0.00389 -0.00062 -0.00671
Ir8 0.00275 -0.00251 0.00334
Pt1 0.00038 -0.00032 -0.00007
Pt2 -0.02961 0.03275 0.00250
Pt3 -0.00015 -0.00078 0.00431
Pt4 0.03335 0.03651 -0.01246
Pt5 0.00018 0.00343 0.00123
Pt6 0.02928 0.03269 0.00294
Pt7 0.00038 -0.00063 0.00207
Pt8 -0.03387 0.03603 -0.01243

Lu3 moved by 0.00000 -0.01500 0.00000
Ti1 0.00632 -0.00080 -0.00043
Ti2 0.00105 -0.01336 0.00301
Ti3 0.00462 -0.01160 0.02516
Ti4 0.00526 0.00235 -0.01185
Ti5 -0.00585 0.00284 0.00694
Ti6 -0.00478 0.00035 -0.01281
Ti7 -0.00436 -0.00098 0.02054
Ti8 -0.00563 -0.00033 -0.01309
Fe1 0.00380 -0.00274 -0.00399
Fe2 0.00106 0.00039 -0.00220
Fe3 0.00404 0.00072 0.00050
Fe4 -0.00112 0.00136 -0.00209
Fe5 -0.00503 -0.00170 -0.00231
Fe6 -0.00210 0.00000 -0.00572
Fe7 -0.00418 0.00065 0.00086
Fe8 0.00500 0.00091 -0.00282
Lu1 0.00292 -0.00148 -0.00399
Lu2 0.00840 -0.00685 -0.01297
Lu3 0.00083 0.19323 0.00373
Lu4 -0.00577 -0.00740 0.00878
Lu5 -0.00050 -0.01129 0.00406
Lu6 -0.00828 -0.00804 -0.01263
Lu7 -0.00090 0.01038 0.00311
Lu8 0.00531 -0.00642 0.00816
Ir1 0.00046 0.00272 -0.00539
Ir2 -0.00126 0.00544 0.01397
Ir3 0.00410 -0.00176 -0.00483
Ir4 -0.00266 -0.00590 0.01230
Ir5 -0.00171 0.00416 -0.00608
Ir6 0.00208 0.00250 0.00419
Ir7 -0.00395 -0.00350 -0.00665
Ir8 0.00285 -0.00560 0.00481
Pt1 0.00033 0.00034 -0.00013
Pt2 0.03364 -0.03459 -0.01238
Pt3 -0.00022 0.00001 0.00455
Pt4 -0.02984 -0.03297 0.00328
Pt5 0.00033 -0.00348 0.00092
Pt6 -0.03466 -0.03447 -0.01236
Pt7 0.00047 -0.00003 0.00226
Pt8 0.02998 -0.03307 0.00358

Lu3 moved by -0.00206 -0.00268 0.01461
Ti1 0.00699 0.01727 0.02465
Ti2 0.00218 -0.00330 0.00157
Ti3 0.00555 -0.01807 0.02656
Ti4 0.00527 0.00242 -0.01090
Ti5 -0.00662 0.00490 0.01550
Ti6 -0.00117 0.00005 -0.00771
Ti7 -0.00538 -0.00454 0.01506
Ti8 -0.00542 -0.00029 -0.01270
Fe1 0.00383 -0.00246 -0.00362
Fe2 0.00082 0.00001 -0.00343
Fe3 0.00441 0.00033 0.00394
Fe4 -0.00131 0.00167 -0.00296
Fe5 -0.00500 -0.00110 -0.00218
Fe6 -0.00191 -0.00002 -0.00678
Fe7 -0.00482 -0.00015 0.00589
Fe8 0.00489 0.00126 -0.00422
Lu1 0.00059 -0.00135 0.00004
Lu2 -0.00461 0.01059 0.00351
Lu3 0.02652 0.03402 -0.10930
Lu4 -0.00747 -0.01305 0.00876
Lu5 -0.00112 -0.00274 0.00164
Lu6 0.00276 0.00730 0.00078
Lu7 -0.01187 0.00215 -0.00606
Lu8 0.00584 -0.01014 0.00577
Ir1 0.00086 0.00147 -0.00533
Ir2 -0.00128 0.00488 0.01363
Ir3 0.00119 -0.00087 0.00407
Ir4 -0.00235 -0.00520 0.01176
Ir5 -0.00198 0.00253 -0.00601
Ir6 0.00252 0.00155 0.00415
Ir7 -0.00217 -0.00233 0.00063
Ir8 0.00292 -0.00235 0.00339
Pt1 0.00036 0.00009 -0.00212
Pt2 -0.00656 0.00929 -0.00147
Pt3 -0.00009 -0.00031 0.00415
Pt4 -0.01795 -0.02085 0.00156
Pt5 -0.00142 -0.00063 0.02746
Pt6 0.00039 0.00280 -0.00247
Pt7 0.00022 -0.00024 0.00202
Pt8 0.01246 -0.01457 0.00077

Lu3 moved by 0.00206 0.00268 -0.01461
Ti1 0.00567 -0.00650 0.00279
Ti2 -0.00014 0.00184 0.00455
Ti3 0.00363 0.00686 -0.00219
Ti4 0.00515 0.00232 -0.01231
Ti5 -0.00495 -0.00150 0.01587
Ti6 -0.00843 0.00054 -0.01831
Ti7 -0.00342 0.00112 0.00904
Ti8 -0.00585 -0.00071 -0.01321
Fe1 0.00349 -0.00301 -0.00416
Fe2 0.00099 0.00034 -0.00120
Fe3 0.00397 0.00007 -0.00324
Fe4 -0.00062 0.00119 -0.00092
Fe5 -0.00484 -0.00165 -0.00231
Fe6 -0.00199 0.00023 -0.00496
Fe7 -0.00372 0.00060 -0.00438
Fe8 0.00482 0.00106 -0.00117
Lu1 0.00521 -0.00140 -0.00809
Lu2 0.00746 -0.00951 -0.00895
Lu3 -0.02529 -0.03420 0.11298
Lu4 0.00995 0.01240 -0.01206
Lu5 0.00015 0.00113 0.00619
Lu6 -0.00638 -0.00879 -0.00666
Lu7 0.01007 -0.00155 0.01234
Lu8 -0.00826 0.01126 -0.00931
Ir1 -0.00003 0.00043 -0.00543
Ir2 -0.00165 0.00614 0.01427
Ir3 0.00754 0.00013 -0.01467
Ir4 -0.00290 -0.00617 0.01299
Ir5 -0.00133 0.00190 -0.00620
Ir6 0.00220 0.00641 0.00572
Ir7 -0.00605 -0.00179 -0.01459
Ir8 0.00270 -0.00580 0.00481
Pt1 0.00037 -0.00008 0.00188
Pt2 0.00884 -0.00944 -0.00778
Pt3 -0.00027 -0.00044 0.00473
Pt4 0.02015 0.02320 -0.01011
Pt5 0.00200 0.00057 -0.02295
Pt6 -0.00398 -0.00282 -0.00635
Pt7 0.00062 -0.00040 0.00230
Pt8 -0.01481 0.01597 -0.00897

Lu4 moved by 0.01500 0.00000 0.00000
Ti1 0.00552 0.00563 0.01476
Ti2 0.00266 -0.00470 -0.00061
Ti3 0.00492 -0.00592 0.01262
Ti4 0.00221 0.00231 -0.01165
Ti5 -0.00741 0.00178 0.01531
Ti6 0.00037 0.00029 -0.01293
Ti7 -0.00450 -0.00188 0.01216
Ti8 -0.00086 -0.00064 -0.01327
Fe1 0.00363 -0.00269 -0.00384
Fe2 0.00070 0.00041 -0.00297
Fe3 0.00375 0.00023 0.00021
Fe4 -0.00133 0.00095 -0.00252
Fe5 -0.00539 -0.00142 -0.00249
Fe6 -0.00136 -0.00025 -0.00550
Fe7 -0.00231 0.00032 0.00064
Fe8 0.00474 0.00179 -0.00214
Lu1 -0.00120 -0.00142 -0.00406
Lu2 -0.00621 -0.00036 -0.00291
Lu3 0.00396 0.00737 -0.00484
Lu4 -0.17944 -0.00102 -0.00562
Lu5 0.00277 0.00617 0.01102
Lu6 0.00291 -0.00128 -0.00296
Lu7 0.00157 -0.00571 0.00965
Lu8 0.08030 0.00086 -0.00182
Ir1 0.00082 0.00106 -0.00529
Ir2 -0.00238 0.00599 0.01551
Ir3 0.00430 -0.00054 -0.00473
Ir4 -0.00197 -0.00668 0.01169
Ir5 -0.00293 0.00233 -0.00568
Ir6 0.00155 0.00311 0.00312
Ir7 -0.00473 -0.00210 -0.00650
Ir8 0.00512 -0.00335 0.00515
Pt1 0.02109 -0.02239 -0.00508
Pt2 -0.00264 0.00029 -0.00512
Pt3 0.01999 0.02287 0.00055
Pt4 0.00055 0.00077 -0.00440
Pt5 0.02216 0.02431 0.00611
Pt6 0.00639 0.00026 -0.00619
Pt7 0.02334 -0.02749 0.00876
Pt8 -0.00058 0.00074 -0.00418

Lu4 moved by -0.01500 0.00000 0.00000
Ti1 0.00711 0.00545 0.01296
Ti2 -0.00058 0.00314 0.00666
Ti3 0.00428 -0.00571 0.01223
Ti4 0.00823 0.00244 -0.01159
Ti5 -0.00413 0.00171 0.01600
Ti6 -0.00999 0.00033 -0.01308
Ti7 -0.00431 -0.00162 0.01188
Ti8 -0.01041 -0.00040 -0.01258
Fe1 0.00370 -0.00278 -0.00392
Fe2 0.00112 -0.00005 -0.00170
Fe3 0.00465 0.00019 0.00049
Fe4 -0.00059 0.00191 -0.00138
Fe5 -0.00446 -0.00133 -0.00202
Fe6 -0.00256 0.00045 -0.00627
Fe7 -0.00627 0.00013 0.00090
Fe8 0.00497 0.00053 -0.00326
Lu1 0.00704 -0.00138 -0.00410
Lu2 0.00924 0.00120 -0.00261
Lu3 -0.00240 -0.00681 0.00954
Lu4 0.18216 0.00085 0.00098
Lu5 -0.00374 -0.00788 -0.00321
Lu6 -0.00666 -0.00035 -0.00285
Lu7 -0.00335 0.00641 -0.00355
Lu8 -0.08295 0.00040 -0.00176
Ir1 0.00002 0.00087 -0.00547
Ir2 -0.00046 0.00505 0.01241
Ir3 0.00386 -0.00020 -0.00499
Ir4 -0.00345 -0.00470 0.01309
Ir5 -0.00040 0.00208 -0.00652
Ir6 0.00306 0.00481 0.00680
Ir7 -0.00306 -0.00199 -0.00683
Ir8 0.00069 -0.00475 0.00310
Pt1 -0.02108 0.02347 0.00510
Pt2 0.00509 -0.00050 -0.00413
Pt3 -0.02093 -0.02461 0.00861
Pt4 0.00137 0.00108 -0.00425
Pt5 -0.02096 -0.02328 -0.00363
Pt6 -0.01014 -0.00044 -0.00272
Pt7 -0.02193 0.02575 -0.00419
Pt8 -0.00172 0.00055 -0.00415

Lu4 moved by 0.00000 0.01500 0.00000
Ti1 0.00602 0.00525 0.01373
Ti2 -0.00286 0.00403 0.00991
Ti3 0.00462 -0.00570 0.01278
Ti4 0.00511 0.00776 -0.02449
Ti5 -0.00556 0.00124 0.01578
Ti6 -0.00480 -0.00099 -0.00280
Ti7 -0.00441 -0.00152 0.01233
Ti8 -0.00540 -0.00137 -0.02167
Fe1 0.00351 -0.00248 -0.00397
Fe2 0.00090 0.00069 -0.00220
Fe3 0.00428 -0.00028 0.00027
Fe4 -0.00078 0.00164 -0.00199
Fe5 -0.00480 -0.00108 -0.00177
Fe6 -0.00195 0.00027 -0.00557
Fe7 -0.00441 -0.00012 0.00060
Fe8 0.00473 0.00122 -0.00293
Lu1 0.00281 0.00615 0.01195
Lu2 0.00228 0.01010 -0.00248
Lu3 0.00767 0.00752 -0.00849
Lu4 0.00045 -0.17824 -0.00005
Lu5 0.00661 0.00740 0.01437
Lu6 -0.00236 0.01124 -0.00286
Lu7 -0.00709 0.00710 -0.00694
Lu8 -0.00174 -0.01200 -0.00190
Ir1 0.00026 0.00131 -0.00556
Ir2 -0.00160 0.00345 0.01284
Ir3 0.00408 -0.00031 -0.00502
Ir4 -0.00199 -0.00441 0.01142
Ir5 -0.00188 0.00340 -0.00561
Ir6 0.00249 0.00204 0.00481
Ir7 -0.00413 -0.00070 -0.00781
Ir8 0.00209 -0.00266 0.00405
Pt1 -0.02756 0.02971 0.00622
Pt2 0.00119 -0.00052 -0.00470
Pt3 0.02863 0.03111 -0.00229
Pt4 0.00113 0.00057 -0.00459
Pt5 0.02871 0.03000 0.00771
Pt6 -0.00093 0.00388 -0.00273
Pt7 -0.03205 0.03484 -0.00621
Pt8 -0.00119 0.00045 -0.00417

Lu4 moved by 0.00000 -0.01500 0.00000
Ti1 0.00664 0.00582 0.01400
Ti2 0.00507 -0.00562 -0.00397
Ti3 0.00458 -0.00592 0.01206
Ti4 0.00533 -0.00308 0.00153
Ti5 -0.00601 0.00224 0.01554
Ti6 -0.00482 0.00155 -0.02309
Ti7 -0.00440 -0.00197 0.01173
Ti8 -0.00588 0.00040 -0.00405
Fe1 0.00381 -0.00298 -0.00380
Fe2 0.00091 -0.00034 -0.00247
Fe3 0.00412 0.00069 0.00041
Fe4 -0.00115 0.00122 -0.00192
Fe5 -0.00505 -0.00167 -0.00272
Fe6 -0.00195 -0.00006 -0.00620
Fe7 -0.00416 0.00057 0.00090
Fe8 0.00499 0.00111 -0.00247
Lu1 0.00302 -0.00885 -0.01976
Lu2 0.00075 -0.00927 -0.00304
Lu3 -0.00593 -0.00697 0.01306
Lu4 0.00227 0.17842 -0.00532
Lu5 -0.00779 -0.00914 -0.00672
Lu6 -0.00138 -0.01289 -0.00299
Lu7 0.00514 -0.00640 0.01291
Lu8 -0.00095 0.01345 -0.00179
Ir1 0.00059 0.00059 -0.00521
Ir2 -0.00132 0.00760 0.01509
Ir3 0.00408 -0.00042 -0.00472
Ir4 -0.00334 -0.00699 0.01336
Ir5 -0.00144 0.00102 -0.00657
Ir6 0.00220 0.00588 0.00511
Ir7 -0.00366 -0.00341 -0.00551
Ir8 0.00361 -0.00543 0.00418
Pt1 0.02687 -0.02835 -0.00609
Pt2 0.00125 0.00031 -0.00469
Pt3 -0.03045 -0.03335 0.01167
Pt4 0.00079 0.00128 -0.00405
Pt5 -0.02682 -0.02871 -0.00511
Pt6 -0.00285 -0.00402 -0.00612
Pt7 0.03451 -0.03715 0.01100
Pt8 -0.00110 0.00084 -0.00415

Lu4 moved by -0.00206 -0.00268 0.01461
Ti1 0.00316 0.00524 0.01878
Ti2 -0.00271 0.00579 0.00736
Ti3 0.00419 -0.00549 0.01281
Ti4 0.00595 -0.00980 0.00310
Ti5 -0.00306 0.00155 0.01929
Ti6 -0.00550 0.00330 -0.01302
Ti7 -0.00438 -0.00157 0.01228
Ti8 -0.00656 -0.00423 -0.00943
Fe1 0.00378 -0.00279 -0.00370
Fe2 0.00126 0.00025 -0.00413
Fe3 0.00419 -0.00014 0.00360
Fe4 -0.00074 0.00108 -0.00293
Fe5 -0.00491 -0.00111 -0.00225
Fe6 -0.00219 0.00040 -0.00727
Fe7 -0.00445 0.00034 0.00567
Fe8 0.00461 0.00105 -0.00383
Lu1 0.00346 0.01175 0.00875
Lu2 0.00236 -0.00160 -0.00427
Lu3 -0.00770 -0.01201 0.01276
Lu4 0.02337 0.03468 -0.10250
Lu5 0.00496 0.00700 0.00835
Lu6 -0.00265 -0.00298 -0.00525
Lu7 0.00619 -0.00918 0.01119
Lu8 -0.01263 0.00304 -0.01002
Ir1 0.00014 0.00054 -0.00514
Ir2 -0.00173 0.00601 0.01416
Ir3 0.00390 -0.00022 -0.00521
Ir4 -0.00068 -0.00416 0.01522
Ir5 -0.00109 0.00071 -0.00643
Ir6 0.00270 0.00490 0.00517
Ir7 -0.00383 -0.00012 -0.00763
Ir8 0.00098 -0.00295 0.00626
Pt1 -0.00684 0.00665 0.00387
Pt2 0.00198 0.00030 -0.00638
Pt3 -0.01929 -0.02114 0.01036
Pt4 0.00106 0.00079 -0.00515
Pt5 0.00219 0.00094 0.00377
Pt6 -0.00271 -0.00264 0.02047
Pt7 0.01457 -0.01499 0.00542
Pt8 -0.00132 0.00073 -0.00412

Lu4 moved by 0.00206 0.00268 -0.01461
Ti1 0.00955 0.00583 0.00885
Ti2 0.00493 -0.00746 -0.00128
Ti3 0.00501 -0.00615 0.01203
Ti4 0.00450 0.01409 -0.02584
Ti5 -0.00856 0.00192 0.01197
Ti6 -0.00412 -0.00265 -0.01310
Ti7 -0.00444 -0.00193 0.01178
Ti8 -0.00473 0.00313 -0.01649
Fe1 0.00354 -0.00269 -0.00407
Fe2 0.00055 0.00010 -0.00051
Fe3 0.00422 0.00055 -0.00287
Fe4 -0.00118 0.00178 -0.00098
Fe5 -0.00494 -0.00164 -0.00226
Fe6 -0.00172 -0.00020 -0.00451
Fe7 -0.00415 0.00013 -0.00408
Fe8 0.00510 0.00127 -0.00158
Lu1 0.00240 -0.01416 -0.01662
Lu2 0.00070 0.00241 -0.00118
Lu3 0.00961 0.01287 -0.00818
Lu4 -0.02029 -0.03435 0.10060
Lu5 -0.00607 -0.00876 -0.00042
Lu6 -0.00110 0.00133 -0.00054
Lu7 -0.00823 0.01004 -0.00513
Lu8 0.00992 -0.00163 0.00633
Ir1 0.00069 0.00137 -0.00565
Ir2 -0.00120 0.00503 0.01373
Ir3 0.00425 -0.00052 -0.00454
Ir4 -0.00487 -0.00722 0.01002
Ir5 -0.00222 0.00365 -0.00579
Ir6 0.00199 0.00303 0.00470
Ir7 -0.00397 -0.00397 -0.00570
Ir8 0.00490 -0.00516 0.00239
Pt1 0.00765 -0.00666 -0.00422
Pt2 0.00041 -0.00051 -0.00299
Pt3 0.01860 0.01987 -0.00154
Pt4 0.00086 0.00104 -0.00350
Pt5 -0.00187 -0.00110 -0.00165
Pt6 -0.00096 0.00251 -0.03175
Pt7 -0.01373 0.01427 -0.00126
Pt8 -0.00098 0.00055 -0.00419

Lu5 moved by 0.01500 0.00000 0.00000
Ti1 0.01188 0.00558 0.01388
Ti2 0.06462 -0.00071 0.00267
Ti3 0.01009 -0.00586 0.01235
Ti4 0.00361 0.00233 -0.01237
Ti5 -0.00942 0.00175 0.01557
Ti6 -0.00446 0.00032 -0.01290
Ti7 -0.00812 -0.00178 0.01209
Ti8 -0.00633 -0.00049 -0.01219
Fe1 0.00595 -0.00274 -0.00405
Fe2 0.00062 0.00047 -0.00270
Fe3 0.00368 0.00022 0.00027
Fe4 -0.00118 0.00106 -0.00221
Fe5 -0.00493 -0.00138 -0.00219
Fe6 -0.00175 -0.00026 -0.00553
Fe7 -0.00443 0.00025 0.00083
Fe8 0.00481 0.00157 -0.00241
Lu1 0.00281 -0.00136 -0.00413
Lu2 0.00470 -0.00702 0.00506
Lu3 0.00494 0.00024 0.00233
Lu4 0.00467 0.00714 0.00572
Lu5 -0.17173 -0.00084 0.00719
Lu6 0.00211 0.00700 -0.01132
Lu7 -0.00553 0.00028 0.00320
Lu8 0.00248 -0.00691 -0.00987
Ir1 0.00236 0.00111 -0.00122
Ir2 -0.00232 0.00550 0.01399
Ir3 0.00503 -0.00045 -0.00717
Ir4 -0.00379 -0.00564 0.01245
Ir5 0.00044 0.00210 -0.01036
Ir6 0.00264 0.00404 0.00481
Ir7 -0.00326 -0.00197 -0.00444
Ir8 0.00277 -0.00417 0.00400
Pt1 0.00086 0.00005 -0.00008
Pt2 0.02145 -0.02636 -0.00005
Pt3 0.00806 -0.00042 0.00479
Pt4 0.02148 0.02721 0.00043
Pt5 -0.00040 -0.00007 0.00086
Pt6 0.01899 0.02758 -0.00957
Pt7 -0.00345 -0.00029 0.00171
Pt8 0.02012 -0.02709 -0.00945

Lu5 moved by -0.01500 0.00000 0.00000
Ti1 0.00081 0.00557 0.01378
Ti2 -0.06249 -0.00074 0.00335
Ti3 -0.00089 -0.00584 0.01246
Ti4 0.00678 0.00239 -0.01086
Ti5 -0.00216 0.00170 0.01578
Ti6 -0.00515 0.00027 -0.01314
Ti7 -0.00069 -0.00167 0.01204
Ti8 -0.00490 -0.00051 -0.01370
Fe1 0.00138 -0.00273 -0.00373
Fe2 0.00118 -0.00012 -0.00194
Fe3 0.00471 0.00019 0.00045
Fe4 -0.00077 0.00180 -0.00168
Fe5 -0.00492 -0.00136 -0.00230
Fe6 -0.00215 0.00046 -0.00622
Fe7 -0.00414 0.00021 0.00072
Fe8 0.00493 0.00075 -0.00298
Lu1 0.00301 -0.00139 -0.00397
Lu2 -0.00167 0.00776 -0.01044
Lu3 -0.00338 0.00022 0.00245
Lu4 -0.00184 -0.00727 -0.00916
Lu5 0.17071 -0.00075 0.00216
Lu6 -0.00585 -0.00874 0.00559
Lu7 0.00374 0.00032 0.00304
Lu8 -0.00515 0.00841 0.00632
Ir1 -0.00170 0.00079 -0.00965
Ir2 -0.00061 0.00552 0.01389
Ir3 0.00325 -0.00029 -0.00261
Ir4 -0.00146 -0.00572 0.01228
Ir5 -0.00357 0.00232 -0.00193
Ir6 0.00205 0.00388 0.00504
Ir7 -0.00465 -0.00215 -0.00894
Ir8 0.00284 -0.00393 0.00415
Pt1 -0.00016 -0.00003 -0.00015
Pt2 -0.01975 0.02730 -0.00969
Pt3 -0.00841 -0.00035 0.00413
Pt4 -0.02035 -0.02653 -0.00946
Pt5 0.00090 0.00002 0.00134
Pt6 -0.02204 -0.02658 0.00029
Pt7 0.00428 -0.00037 0.00254
Pt8 -0.02165 0.02720 0.00075

Lu5 moved by 0.00000 0.01500 0.00000
Ti1 0.00634 0.00485 0.00373
Ti2 0.00097 -0.01053 0.00300
Ti3 0.00461 -0.00654 0.02219
Ti4 0.00516 0.00199 -0.01182
Ti5 -0.00587 0.00823 0.00283
Ti6 -0.00482 0.00047 -0.01273
Ti7 -0.00435 0.00505 0.02519
Ti8 -0.00562 -0.00043 -0.01321
Fe1 0.00354 -0.00299 -0.00403
Fe2 0.00068 0.00043 -0.00214
Fe3 0.00432 0.00035 0.00045
Fe4 -0.00083 0.00154 -0.00209
Fe5 -0.00478 -0.00179 -0.00224
Fe6 -0.00171 0.00006 -0.00568
Fe7 -0.00443 0.00032 0.00085
Fe8 0.00466 0.00095 -0.00282
Lu1 0.00292 -0.00138 -0.00408
Lu2 -0.00567 0.00846 -0.01349
Lu3 0.00077 0.01071 0.00233
Lu4 0.00854 0.00821 0.00895
Lu5 -0.00053 -0.18701 0.00514
Lu6 0.00603 0.00727 -0.01405
Lu7 -0.00087 0.00646 0.00320
Lu8 -0.00911 0.00886 0.00926
Ir1 0.00043 0.00172 -0.00534
Ir2 -0.00124 0.00682 0.01314
Ir3 0.00415 -0.00196 -0.00487
Ir4 -0.00263 -0.00437 0.01321
Ir5 -0.00160 0.00303 -0.00614
Ir6 0.00230 0.00402 0.00503
Ir7 -0.00395 -0.00365 -0.00664
Ir8 0.00271 -0.00390 0.00405
Pt1 0.00027 -0.00039 -0.00018
Pt2 -0.02950 0.03316 -0.01179
Pt3 -0.00021 0.00409 0.00460
Pt4 0.03011 0.03192 0.00222
Pt5 0.00031 -0.00035 0.00097
Pt6 0.02932 0.03430 -0.01171
Pt7 0.00039 -0.00063 0.00222
Pt8 -0.03077 0.03265 0.00248

Lu5 moved by 0.00000 -0.01500 0.00000
Ti1 0.00635 0.00622 0.02383
Ti2 0.00106 0.00903 0.00320
Ti3 0.00459 -0.00508 0.00253
Ti4 0.00526 0.00273 -0.01141
Ti5 -0.00571 -0.00470 0.02827
Ti6 -0.00480 0.00012 -0.01331
Ti7 -0.00446 -0.00859 -0.00135
Ti8 -0.00564 -0.00056 -0.01269
Fe1 0.00379 -0.00248 -0.00369
Fe2 0.00112 -0.00007 -0.00252
Fe3 0.00408 0.00006 0.00025
Fe4 -0.00110 0.00132 -0.00180
Fe5 -0.00507 -0.00095 -0.00223
Fe6 -0.00219 0.00015 -0.00607
Fe7 -0.00415 0.00014 0.00069
Fe8 0.00506 0.00136 -0.00258
Lu1 0.00290 -0.00136 -0.00402
Lu2 0.00890 -0.00773 0.00823
Lu3 0.00080 -0.01025 0.00246
Lu4 -0.00552 -0.00833 -0.01225
Lu5 -0.00048 0.18526 0.00444
Lu6 -0.00996 -0.00898 0.00842
Lu7 -0.00092 -0.00586 0.00301
Lu8 0.00625 -0.00738 -0.01270
Ir1 0.00034 0.00018 -0.00541
Ir2 -0.00170 0.00422 0.01472
Ir3 0.00403 0.00122 -0.00491
Ir4 -0.00261 -0.00701 0.01150
Ir5 -0.00166 0.00139 -0.00604
Ir6 0.00239 0.00390 0.00484
Ir7 -0.00387 -0.00047 -0.00673
Ir8 0.00289 -0.00419 0.00412
Pt1 0.00043 0.00042 -0.00005
Pt2 0.03042 -0.03207 0.00192
Pt3 -0.00014 -0.00486 0.00430
Pt4 -0.02968 -0.03130 -0.01136
Pt5 0.00018 0.00030 0.00123
Pt6 -0.03157 -0.03310 0.00229
Pt7 0.00046 -0.00003 0.00213
Pt8 0.02998 -0.03265 -0.01129

Lu5 moved by -0.00206 -0.00268 0.01461
Ti1 0.00515 0.00269 0.01685
Ti2 -0.00773 0.00106 -0.00325
Ti3 0.00376 -0.00273 0.01159
Ti4 0.00811 0.00224 -0.00694
Ti5 -0.00488 -0.01120 0.03056
Ti6 -0.00498 0.00035 -0.01250
Ti7 -0.00371 0.01000 0.02325
Ti8 -0.00793 -0.00068 -0.00897
Fe1 0.00329 -0.00351 0.00061
Fe2 0.00123 0.00051 -0.00398
Fe3 0.00420 0.00059 0.00026
Fe4 -0.00078 0.00095 -0.00280
Fe5 -0.00494 -0.00147 0.00029
Fe6 -0.00231 0.00054 -0.00695
Fe7 -0.00418 0.00048 0.00069
Fe8 0.00462 0.00068 -0.00375
Lu1 0.00303 -0.00127 -0.00415
Lu2 0.00975 -0.01066 0.00598
Lu3 0.00018 -0.00174 0.00010
Lu4 0.00670 0.00776 0.00254
Lu5 0.02535 0.03248 -0.10865
Lu6 -0.01218 -0.01445 0.00895
Lu7 -0.00020 -0.00101 0.00223
Lu8 -0.00840 0.01111 0.00533
Ir1 0.00082 0.00097 0.00026
Ir2 -0.00104 0.00731 0.01377
Ir3 0.00374 -0.00014 -0.00447
Ir4 -0.00184 -0.00783 0.01183
Ir5 -0.00274 0.00204 0.00130
Ir6 0.00235 0.00410 0.00470
Ir7 -0.00375 -0.00172 -0.00645
Ir8 0.00257 -0.00416 0.00383
Pt1 0.00026 0.00008 -0.00019
Pt2 0.01572 -0.01347 0.00022
Pt3 -0.00195 -0.00117 0.02698
Pt4 0.00491 0.00277 -0.00188
Pt5 0.00031 0.00007 0.00046
Pt6 -0.02213 -0.02117 0.00163
Pt7 0.00058 -0.00031 0.00104
Pt8 -0.01088 0.00993 -0.00036

Lu5 moved by 0.00206 0.00268 -0.01461
Ti1 0.00755 0.00847 0.01088
Ti2 0.00981 -0.00256 0.00950
Ti3 0.00546 -0.00897 0.01334
Ti4 0.00236 0.00249 -0.01620
Ti5 -0.00673 0.01515 0.00023
Ti6 -0.00465 0.00025 -0.01356
Ti7 -0.00513 -0.01382 0.00054
Ti8 -0.00338 -0.00034 -0.01685
Fe1 0.00406 -0.00195 -0.00842
Fe2 0.00058 -0.00016 -0.00067
Fe3 0.00420 -0.00017 0.00047
Fe4 -0.00115 0.00192 -0.00107
Fe5 -0.00491 -0.00129 -0.00479
Fe6 -0.00159 -0.00033 -0.00479
Fe7 -0.00440 -0.00002 0.00086
Fe8 0.00510 0.00165 -0.00163
Lu1 0.00280 -0.00147 -0.00397
Lu2 -0.00644 0.01121 -0.01136
Lu3 0.00139 0.00221 0.00466
Lu4 -0.00376 -0.00785 -0.00612
Lu5 -0.02668 -0.03465 0.11522
Lu6 0.00807 0.01238 -0.01457
Lu7 -0.00160 0.00163 0.00396
Lu8 0.00554 -0.00946 -0.00897
Ir1 -0.00031 0.00093 -0.01153
Ir2 -0.00189 0.00370 0.01411
Ir3 0.00443 -0.00060 -0.00528
Ir4 -0.00341 -0.00354 0.01289
Ir5 -0.00017 0.00238 -0.01416
Ir6 0.00235 0.00382 0.00515
Ir7 -0.00405 -0.00239 -0.00688
Ir8 0.00304 -0.00394 0.00435
Pt1 0.00043 -0.00004 -0.00003
Pt2 -0.01335 0.01332 -0.00949
Pt3 0.00163 0.00038 -0.01592
Pt4 -0.00282 -0.00076 -0.00669
Pt5 0.00019 -0.00010 0.00176
Pt6 0.01871 0.02148 -0.01044
Pt7 0.00029 -0.00035 0.00329
Pt8 0.00847 -0.00860 -0.00783

Lu6 moved by 0.01500 0.00000 0.00000
Ti1 0.00642 0.00550 0.01377
Ti2 0.00271 -0.00534 0.00751
Ti3 0.00341 -0.00578 0.01138
Ti4 0.01057 0.00224 -0.01127
Ti5 -0.00558 0.00164 0.01565
Ti6 -0.00825 0.00040 -0.01319
Ti7 -0.00568 -0.00176 0.01231
Ti8 -0.00936 -0.00079 -0.01299
Fe1 0.00575 -0.00271 -0.00385
Fe2 0.00081 0.00036 -0.00176
Fe3 0.00369 0.00019 0.00026
Fe4 -0.00029 0.00099 -0.00116
Fe5 -0.00595 -0.00136 -0.00186
Fe6 -0.00213 0.00005 -0.00640
Fe7 -0.00458 0.00026 0.00086
Fe8 0.00475 0.00153 -0.00308
Lu1 0.00712 -0.00132 -0.00408
Lu2 0.08321 0.00077 -0.00276
Lu3 0.00341 0.00668 0.00861
Lu4 0.00621 -0.00059 -0.00196
Lu5 0.00349 0.00724 -0.00447
Lu6 -0.19099 -0.00228 0.00085
Lu7 0.00149 -0.00536 -0.00284
Lu8 -0.01026 0.00005 -0.00164
Ir1 -0.00087 0.00101 -0.00569
Ir2 0.00195 0.00471 0.01737
Ir3 0.00304 -0.00045 -0.00483
Ir4 -0.00257 -0.00542 0.01095
Ir5 -0.00123 0.00255 -0.00658
Ir6 0.00608 0.00456 0.00156
Ir7 -0.00372 -0.00232 -0.00697
Ir8 0.00249 -0.00465 0.00582
Pt1 0.02155 -0.02648 0.00608
Pt2 0.00181 -0.00006 -0.00456
Pt3 0.02331 0.02668 0.00965
Pt4 0.00887 0.00125 -0.00213
Pt5 0.02110 0.02597 -0.00467
Pt6 -0.00237 -0.00024 -0.00466
Pt7 0.02557 -0.02877 -0.00503
Pt8 -0.00494 0.00105 -0.00423

Lu6 moved by -0.01500 0.00000 0.00000
Ti1 0.00627 0.00557 0.01392
Ti2 -0.00066 0.00394 -0.00147
Ti3 0.00584 -0.00585 0.01350
Ti4 -0.00014 0.00254 -0.01189
Ti5 -0.00602 0.00184 0.01566
Ti6 -0.00138 0.00020 -0.01287
Ti7 -0.00318 -0.00174 0.01174
Ti8 -0.00192 -0.00023 -0.01294
Fe1 0.00157 -0.00276 -0.00392
Fe2 0.00099 -0.00001 -0.00290
Fe3 0.00471 0.00023 0.00044
Fe4 -0.00164 0.00187 -0.00274
Fe5 -0.00389 -0.00139 -0.00264
Fe6 -0.00177 0.00016 -0.00537
Fe7 -0.00399 0.00020 0.00067
Fe8 0.00497 0.00079 -0.00232
Lu1 -0.00129 -0.00145 -0.00402
Lu2 -0.08022 -0.00004 -0.00265
Lu3 -0.00184 -0.00631 -0.00390
Lu4 -0.00337 0.00038 -0.00154
Lu5 -0.00448 -0.00875 0.01226
Lu6 0.18735 0.00038 -0.00802
Lu7 -0.00328 0.00589 0.00895
Lu8 0.00758 0.00135 -0.00207
Ir1 0.00171 0.00091 -0.00508
Ir2 -0.00470 0.00634 0.01058
Ir3 0.00512 -0.00030 -0.00490
Ir4 -0.00278 -0.00599 0.01381
Ir5 -0.00210 0.00185 -0.00560
Ir6 -0.00159 0.00336 0.00841
Ir7 -0.00407 -0.00179 -0.00633
Ir8 0.00322 -0.00347 0.00240
Pt1 -0.02033 0.02552 -0.00607
Pt2 0.00063 -0.00015 -0.00482
Pt3 -0.02301 -0.02634 -0.00040
Pt4 -0.00699 0.00061 -0.00651
Pt5 -0.02112 -0.02703 0.00714
Pt6 -0.00142 0.00008 -0.00425
Pt7 -0.02541 0.02934 0.00968
Pt8 0.00265 0.00025 -0.00395

Lu6 moved by 0.00000 0.01500 0.00000
Ti1 0.00636 0.00564 0.01419
Ti2 -0.00337 0.00451 -0.00457
Ti3 0.00434 -0.00613 0.01206
Ti4 0.00550 0.00121 -0.00156
Ti5 -0.00576 0.00195 0.01587
Ti6 -0.00485 0.00477 -0.02511
Ti7 -0.00420 -0.00214 0.01147
Ti8 -0.00567 0.00496 0.00018
Fe1 0.00353 -0.00273 -0.00373
Fe2 0.00084 -0.00002 -0.00257
Fe3 0.00432 0.00035 0.00036
Fe4 -0.00078 0.00149 -0.00175
Fe5 -0.00474 -0.00207 -0.00270
Fe6 -0.00199 0.00017 -0.00622
Fe7 -0.00438 0.00059 0.00083
Fe8 0.00467 0.00162 -0.00240
Lu1 0.00285 -0.00301 -0.01290
Lu2 0.00128 -0.01236 -0.00277
Lu3 0.00698 0.00745 0.01275
Lu4 0.00095 0.01195 -0.00184
Lu5 0.00747 0.00736 -0.00733
Lu6 -0.00312 -0.19376 -0.00733
Lu7 -0.00639 0.00656 0.01243
Lu8 -0.00069 0.01241 -0.00165
Ir1 0.00026 0.00216 -0.00569
Ir2 -0.00177 0.00717 0.01495
Ir3 0.00365 0.00115 -0.00361
Ir4 -0.00274 -0.00765 0.01294
Ir5 -0.00165 0.00250 -0.00596
Ir6 0.00255 0.00567 0.00510
Ir7 -0.00384 -0.00193 -0.00649
Ir8 0.00299 -0.00569 0.00360
Pt1 -0.03051 0.03513 -0.00848
Pt2 0.00117 -0.00029 -0.00516
Pt3 0.03200 0.03336 0.01263
Pt4 0.00182 0.00474 -0.00494
Pt5 0.03164 0.03580 -0.00731
Pt6 -0.00170 -0.00042 -0.00448
Pt7 -0.03576 0.03717 0.01136
Pt8 -0.00122 0.00037 -0.00412

Lu6 moved by 0.00000 -0.01500 0.00000
Ti1 0.00633 0.00543 0.01351
Ti2 0.00529 -0.00591 0.01052
Ti3 0.00489 -0.00550 0.01283
Ti4 0.00494 0.00350 -0.02149
Ti5 -0.00583 0.00152 0.01543
Ti6 -0.00476 -0.00423 -0.00067
Ti7 -0.00463 -0.00135 0.01259
Ti8 -0.00560 -0.00591 -0.02585
Fe1 0.00379 -0.00273 -0.00407
Fe2 0.00097 0.00037 -0.00209
Fe3 0.00408 0.00007 0.00036
Fe4 -0.00114 0.00138 -0.00215
Fe5 -0.00510 -0.00068 -0.00183
Fe6 -0.00192 0.00004 -0.00554
Fe7 -0.00419 -0.00013 0.00072
Fe8 0.00504 0.00070 -0.00300
Lu1 0.00298 0.00027 0.00493
Lu2 0.00178 0.01326 -0.00274
Lu3 -0.00560 -0.00710 -0.00821
Lu4 0.00188 -0.01218 -0.00171
Lu5 -0.00826 -0.00889 0.01500
Lu6 -0.00051 0.19254 -0.00054
Lu7 0.00476 -0.00605 -0.00646
Lu8 -0.00199 -0.01099 -0.00205
Ir1 0.00058 -0.00026 -0.00507
Ir2 -0.00109 0.00385 0.01295
Ir3 0.00450 -0.00190 -0.00611
Ir4 -0.00255 -0.00376 0.01184
Ir5 -0.00167 0.00192 -0.00625
Ir6 0.00208 0.00221 0.00480
Ir7 -0.00395 -0.00219 -0.00683
Ir8 0.00265 -0.00242 0.00463
Pt1 0.03277 -0.03678 0.00877
Pt2 0.00127 0.00009 -0.00420
Pt3 -0.03086 -0.03271 -0.00322
Pt4 0.00009 -0.00292 -0.00365
Pt5 -0.03272 -0.03754 0.01007
Pt6 -0.00209 0.00027 -0.00442
Pt7 0.03493 -0.03624 -0.00657
Pt8 -0.00109 0.00093 -0.00422

Lu6 moved by -0.00206 -0.00268 0.01461
Ti1 0.00651 0.00534 0.01374
Ti2 0.00636 -0.00858 0.00974
Ti3 0.00817 -0.00573 0.01697
Ti4 0.00417 0.00446 -0.01120
Ti5 -0.00595 0.00193 0.01596
Ti6 -0.00387 -0.01003 -0.00066
Ti7 -0.00661 -0.00176 0.01553
Ti8 -0.00494 0.01119 -0.00226
Fe1 0.00332 -0.00269 0.00011
Fe2 0.00088 0.00015 -0.00328
Fe3 0.00431 0.00028 0.00045
Fe4 -0.00147 0.00179 -0.00310
Fe5 -0.00473 -0.00139 0.00099
Fe6 -0.00192 0.00037 -0.00672
Fe7 -0.00426 0.00037 0.00092
Fe8 0.00477 0.00118 -0.00435
Lu1 0.00209 -0.00335 -0.00163
Lu2 -0.00974 0.00275 -0.01106
Lu3 0.00516 0.00755 0.00599
Lu4 0.00078 -0.00215 -0.00404
Lu5 -0.01049 -0.01409 0.01557
Lu6 0.02887 0.03080 -0.10289
Lu7 -0.00567 0.00819 0.00853
Lu8 0.00012 -0.00158 -0.00314
Ir1 0.00089 0.00190 -0.00543
Ir2 -0.00199 0.00502 0.02002
Ir3 0.00480 -0.00268 -0.00576
Ir4 -0.00271 -0.00551 0.01257
Ir5 -0.00167 0.00233 -0.00618
Ir6 0.00124 0.00346 0.01240
Ir7 -0.00397 -0.00220 -0.00659
Ir8 0.00287 -0.00427 0.00417
Pt1 0.01395 -0.01482 0.00376
Pt2 0.00124 -0.00019 -0.00448
Pt3 0.00298 0.00273 0.00650
Pt4 -0.00104 0.00201 0.01912
Pt5 -0.02004 -0.02320 0.00667
Pt6 -0.00204 0.00025 -0.00531
Pt7 -0.00901 0.00969 0.00431
Pt8 -0.00130 0.00049 -0.00593

Lu6 moved by 0.00206 0.00268 -0.01461
Ti1 0.00617 0.00574 0.01396
Ti2 -0.00453 0.00733 -0.00372
Ti3 0.00100 -0.00591 0.00783
Ti4 0.00625 0.00034 -0.01207
Ti5 -0.00563 0.00154 0.01534
Ti6 -0.00574 0.01021 -0.02499
Ti7 -0.00217 -0.00174 0.00847
Ti8 -0.00630 -0.01184 -0.02338
Fe1 0.00397 -0.00276 -0.00783
Fe2 0.00093 0.00021 -0.00138
Fe3 0.00408 0.00013 0.00025
Fe4 -0.00045 0.00107 -0.00080
Fe5 -0.00510 -0.00137 -0.00543
Fe6 -0.00200 -0.00015 -0.00505
Fe7 -0.00431 0.00008 0.00062
Fe8 0.00495 0.00114 -0.00103
Lu1 0.00373 0.00054 -0.00651
Lu2 0.01280 -0.00189 0.00553
Lu3 -0.00371 -0.00722 -0.00117
Lu4 0.00204 0.00189 0.00058
Lu5 0.00989 0.01289 -0.00790
Lu6 -0.03230 -0.03188 0.09833
Lu7 0.00403 -0.00777 -0.00240
Lu8 -0.00278 0.00295 -0.00048
Ir1 -0.00005 0.00005 -0.00537
Ir2 -0.00069 0.00600 0.00841
Ir3 0.00336 0.00192 -0.00397
Ir4 -0.00254 -0.00589 0.01218
Ir5 -0.00165 0.00208 -0.00603
Ir6 0.00310 0.00445 -0.00178
Ir7 -0.00383 -0.00191 -0.00675
Ir8 0.00274 -0.00385 0.00401
Pt1 -0.01323 0.01479 -0.00412
Pt2 0.00121 -0.00001 -0.00489
Pt3 -0.00354 -0.00364 0.00229
Pt4 0.00281 -0.00020 -0.03003
Pt5 0.02026 0.02269 -0.00457
Pt6 -0.00176 -0.00042 -0.00361
Pt7 0.01004 -0.01042 -0.00015
Pt8 -0.00100 0.00082 -0.00238

Lu7 moved by 0.01500 0.00000 0.00000
Ti1 0.01178 0.00554 0.01365
Ti2 0.00749 -0.00071 0.00301
Ti3 0.00990 -0.00581 0.01232
Ti4 0.00511 0.00234 -0.01151
Ti5 -0.00973 0.00172 0.01584
Ti6 -0.00577 0.00033 -0.01211
Ti7 -0.00849 -0.00172 0.01197
Ti8 -0.00533 -0.00054 -0.01303
Fe1 0.00320 -0.00278 -0.00411
Fe2 0.00082 -0.00023 -0.00274
Fe3 0.00704 0.00025 0.00023
Fe4 -0.00098 0.00197 -0.00208
Fe5 -0.00516 -0.00131 -0.00220
Fe6 -0.00197 0.00050 -0.00549
Fe7 -0.00565 0.00015 0.00079
Fe8 0.00524 0.00067 -0.00234
Lu1 0.00197 -0.00134 -0.00504
Lu2 0.00431 0.00677 0.00426
Lu3 0.08047 0.00021 0.00238
Lu4 0.00387 -0.00627 0.00490
Lu5 -0.00513 -0.00078 0.00404
Lu6 0.00051 -0.00635 -0.00854
Lu7 -0.16596 0.00022 0.00211
Lu8 0.00087 0.00604 -0.00719
Ir1 0.00079 0.00099 -0.00651
Ir2 -0.00248 0.00546 0.01415
Ir3 0.00911 -0.00062 0.00244
Ir4 -0.00342 -0.00559 0.01266
Ir5 -0.00155 0.00215 -0.00469
Ir6 0.00285 0.00424 0.00458
Ir7 0.00077 -0.00183 -0.01382
Ir8 0.00350 -0.00430 0.00371
Pt1 0.00770 -0.00006 -0.00113
Pt2 0.01530 0.01432 -0.00239
Pt3 0.00008 -0.00036 0.00447
Pt4 0.01531 -0.01340 -0.00184
Pt5 -0.00332 0.00004 0.00138
Pt6 0.01320 -0.01581 -0.00713
Pt7 -0.00033 -0.00041 0.00202
Pt8 0.01412 0.01633 -0.00703

Lu7 moved by -0.01500 0.00000 0.00000
Ti1 0.00091 0.00551 0.01398
Ti2 -0.00543 -0.00076 0.00310
Ti3 -0.00070 -0.00580 0.01245
Ti4 0.00531 0.00239 -0.01170
Ti5 -0.00186 0.00183 0.01553
Ti6 -0.00378 0.00026 -0.01397
Ti7 -0.00033 -0.00187 0.01217
Ti8 -0.00592 -0.00045 -0.01285
Fe1 0.00412 -0.00269 -0.00366
Fe2 0.00098 0.00058 -0.00190
Fe3 0.00136 0.00017 0.00049
Fe4 -0.00097 0.00090 -0.00180
Fe5 -0.00468 -0.00144 -0.00230
Fe6 -0.00193 -0.00029 -0.00626
Fe7 -0.00292 0.00030 0.00076
Fe8 0.00449 0.00165 -0.00304
Lu1 0.00382 -0.00141 -0.00306
Lu2 -0.00127 -0.00585 -0.00965
Lu3 -0.07894 0.00022 0.00239
Lu4 -0.00104 0.00596 -0.00835
Lu5 0.00414 -0.00084 0.00390
Lu6 -0.00426 0.00480 0.00278
Lu7 0.16420 0.00038 0.00513
Lu8 -0.00355 -0.00472 0.00361
Ir1 0.00014 0.00091 -0.00431
Ir2 -0.00045 0.00560 0.01374
Ir3 -0.00123 -0.00012 -0.01238
Ir4 -0.00183 -0.00582 0.01207
Ir5 -0.00186 0.00227 -0.00755
Ir6 0.00184 0.00367 0.00527
Ir7 -0.00830 -0.00229 0.00031
Ir8 0.00210 -0.00379 0.00444
Pt1 -0.00704 0.00008 0.00089
Pt2 -0.01341 -0.01536 -0.00717
Pt3 -0.00045 -0.00041 0.00443
Pt4 -0.01397 0.01611 -0.00701
Pt5 0.00383 -0.00010 0.00072
Pt6 -0.01642 0.01481 -0.00198
Pt7 0.00117 -0.00025 0.00229
Pt8 -0.01582 -0.01417 -0.00150

Lu7 moved by 0.00000 0.01500 0.00000
Ti1 0.00630 0.00469 0.02204
Ti2 0.00111 0.01292 0.00305
Ti3 0.00460 -0.00683 0.00429
Ti4 0.00525 0.00257 -0.01149
Ti5 -0.00581 0.00918 0.02946
Ti6 -0.00482 0.00024 -0.01342
Ti7 -0.00438 0.00632 -0.00256
Ti8 -0.00566 -0.00054 -0.01271
Fe1 0.00382 -0.00246 -0.00379
Fe2 0.00094 0.00036 -0.00251
Fe3 0.00406 -0.00013 0.00037
Fe4 -0.00100 0.00177 -0.00171
Fe5 -0.00503 -0.00108 -0.00222
Fe6 -0.00201 -0.00017 -0.00615
Fe7 -0.00418 -0.00036 0.00073
Fe8 0.00493 0.00125 -0.00243
Lu1 0.00292 -0.00132 -0.00399
Lu2 0.00791 0.00751 0.00711
Lu3 0.00083 -0.00985 0.00245
Lu4 -0.00456 0.00659 -0.01115
Lu5 -0.00051 0.00536 0.00374
Lu6 -0.00757 0.00554 0.00573
Lu7 -0.00099 -0.14179 0.00354
Lu8 0.00392 0.00669 -0.01010
Ir1 0.00031 -0.00046 -0.00534
Ir2 -0.00175 0.00672 0.01500
Ir3 0.00403 0.00071 -0.00498
Ir4 -0.00254 -0.00418 0.01139
Ir5 -0.00152 0.00071 -0.00610
Ir6 0.00246 0.00393 0.00494
Ir7 -0.00387 -0.00095 -0.00680
Ir8 0.00288 -0.00395 0.00397
Pt1 0.00038 0.00363 -0.00016
Pt2 0.02218 0.02153 -0.00044
Pt3 -0.00021 -0.00063 0.00438
Pt4 -0.02109 0.02284 -0.00875
Pt5 0.00018 -0.00034 0.00124
Pt6 -0.02313 0.02165 -0.00022
Pt7 0.00046 -0.00040 0.00216
Pt8 0.02122 0.02272 -0.00860

Lu7 moved by 0.00000 -0.01500 0.00000
Ti1 0.00638 0.00644 0.00551
Ti2 0.00095 -0.01441 0.00309
Ti3 0.00460 -0.00486 0.02041
Ti4 0.00518 0.00216 -0.01173
Ti5 -0.00576 -0.00575 0.00160
Ti6 -0.00476 0.00034 -0.01266
Ti7 -0.00443 -0.00977 0.02637
Ti8 -0.00561 -0.00045 -0.01318
Fe1 0.00350 -0.00302 -0.00400
Fe2 0.00086 -0.00002 -0.00214
Fe3 0.00433 0.00055 0.00039
Fe4 -0.00093 0.00110 -0.00219
Fe5 -0.00482 -0.00168 -0.00227
Fe6 -0.00190 0.00037 -0.00562
Fe7 -0.00439 0.00082 0.00086
Fe8 0.00478 0.00109 -0.00296
Lu1 0.00289 -0.00143 -0.00413
Lu2 -0.00470 -0.00658 -0.01238
Lu3 0.00076 0.01032 0.00234
Lu4 0.00756 -0.00691 0.00782
Lu5 -0.00047 -0.00697 0.00420
Lu6 0.00367 -0.00707 -0.01138
Lu7 -0.00087 0.14248 0.00386
Lu8 -0.00676 -0.00539 0.00664
Ir1 0.00052 0.00236 -0.00548
Ir2 -0.00117 0.00432 0.01287
Ir3 0.00406 -0.00144 -0.00478
Ir4 -0.00271 -0.00722 0.01333
Ir5 -0.00179 0.00372 -0.00614
Ir6 0.00223 0.00400 0.00493
Ir7 -0.00385 -0.00316 -0.00654
Ir8 0.00273 -0.00416 0.00421
Pt1 0.00030 -0.00361 -0.00013
Pt2 -0.02090 -0.02290 -0.00923
Pt3 -0.00016 -0.00014 0.00452
Pt4 0.02187 -0.01987 -0.00019
Pt5 0.00031 0.00029 0.00100
Pt6 0.02052 -0.02297 -0.00898
Pt7 0.00039 -0.00026 0.00216
Pt8 -0.02237 -0.02030 0.00000

Lu7 moved by -0.00206 -0.00268 0.01461
Ti1 0.00563 0.00920 0.01382
Ti2 0.00002 -0.00331 0.00017
Ti3 0.00356 -0.00914 0.01531
Ti4 0.00494 0.00230 -0.01127
Ti5 -0.00524 0.01502 0.02700
Ti6 -0.00808 0.00027 -0.00823
Ti7 -0.00367 -0.01858 0.02939
Ti8 -0.00574 -0.00046 -0.01269
Fe1 0.00360 -0.00268 -0.00394
Fe2 0.00123 0.00000 -0.00334
Fe3 0.00374 0.00077 0.00527
Fe4 -0.00070 0.00168 -0.00368
Fe5 -0.00479 -0.00117 -0.00222
Fe6 -0.00218 -0.00012 -0.00693
Fe7 -0.00404 -0.00012 0.00498
Fe8 0.00483 0.00157 -0.00399
Lu1 0.00545 -0.00139 0.00007
Lu2 0.00684 0.00840 0.00196
Lu3 -0.01050 0.00203 -0.00683
Lu4 0.00872 -0.01029 0.00637
Lu5 0.00023 -0.00182 0.00313
Lu6 -0.00701 0.00814 0.00268
Lu7 0.02023 0.02530 -0.11412
Lu8 -0.00817 -0.01024 0.00660
Ir1 0.00059 0.00110 -0.00542
Ir2 -0.00082 0.00329 0.01285
Ir3 0.00742 -0.00060 0.00571
Ir4 -0.00198 -0.00410 0.01159
Ir5 -0.00209 0.00263 -0.00614
Ir6 0.00163 0.00350 0.00471
Ir7 -0.00816 -0.00250 0.00548
Ir8 0.00202 -0.00373 0.00380
Pt1 -0.00011 -0.00060 0.02370
Pt2 0.00366 0.00163 -0.00169
Pt3 -0.00008 -0.00045 0.00456
Pt4 0.01120 -0.00836 0.00027
Pt5 0.00116 0.00005 -0.00069
Pt6 -0.00832 0.00574 -0.00067
Pt7 0.00040 -0.00037 0.00121
Pt8 -0.01537 -0.01262 0.00120

Lu7 moved by 0.00206 0.00268 -0.01461
Ti1 0.00708 0.00179 0.01394
Ti2 0.00206 0.00183 0.00592
Ti3 0.00565 -0.00240 0.00957
Ti4 0.00549 0.00243 -0.01194
Ti5 -0.00637 -0.01183 0.00409
Ti6 -0.00155 0.00031 -0.01779
Ti7 -0.00517 0.01560 -0.00582
Ti8 -0.00553 -0.00052 -0.01320
Fe1 0.00372 -0.00278 -0.00383
Fe2 0.00059 0.00035 -0.00129
Fe3 0.00469 -0.00038 -0.00459
Fe4 -0.00122 0.00118 -0.00022
Fe5 -0.00506 -0.00158 -0.00228
Fe6 -0.00173 0.00032 -0.00482
Fe7 -0.00455 0.00058 -0.00345
Fe8 0.00488 0.00074 -0.00139
Lu1 0.00040 -0.00136 -0.00812
Lu2 -0.00367 -0.00741 -0.00746
Lu3 0.01207 -0.00157 0.01167
Lu4 -0.00563 0.00978 -0.00979
Lu5 -0.00122 0.00020 0.00474
Lu6 0.00312 -0.00955 -0.00850
Lu7 -0.02228 -0.02513 0.11980
Lu8 0.00521 0.01126 -0.01006
Ir1 0.00026 0.00081 -0.00536
Ir2 -0.00211 0.00779 0.01504
Ir3 0.00021 -0.00014 -0.01621
Ir4 -0.00329 -0.00734 0.01316
Ir5 -0.00124 0.00180 -0.00605
Ir6 0.00305 0.00441 0.00517
Ir7 0.00101 -0.00162 -0.01979
Ir8 0.00360 -0.00435 0.00437
Pt1 0.00073 0.00059 -0.02174
Pt2 -0.00112 -0.00180 -0.00761
Pt3 -0.00029 -0.00031 0.00433
Pt4 -0.00934 0.01031 -0.00884
Pt5 -0.00063 -0.00011 0.00288
Pt6 0.00444 -0.00592 -0.00815
Pt7 0.00045 -0.00027 0.00309
Pt8 0.01334 0.01429 -0.00947

Lu8 moved by 0.01500 0.00000 0.00000
Ti1 0.00483 0.00545 0.01295
Ti2 0.00295 0.00388 0.00767
Ti3 0.00461 -0.00572 0.01221
Ti4 0.01050 0.00245 -0.01109
Ti5 -0.00688 0.00172 0.01611
Ti6 -0.00799 0.00018 -0.01294
Ti7 -0.00426 -0.00162 0.01192
Ti8 -0.00930 -0.00024 -0.01316
Fe1 0.00324 -0.00280 -0.00396
Fe2 0.00129 0.00008 -0.00172
Fe3 0.00607 0.00026 0.00030
Fe4 -0.00078 0.00175 -0.00136
Fe5 -0.00516 -0.00132 -0.00195
Fe6 -0.00216 0.00027 -0.00631
Fe7 -0.00537 0.00013 0.00099
Fe8 0.00477 0.00076 -0.00330
Lu1 0.00724 -0.00139 -0.00422
Lu2 0.00627 0.00093 -0.00293
Lu3 0.00319 -0.00628 0.00873
Lu4 0.08302 -0.00044 -0.00185
Lu5 0.00332 -0.00854 -0.00413
Lu6 -0.01079 -0.00017 -0.00260
Lu7 0.00132 0.00569 -0.00252
Lu8 -0.19047 0.00219 0.00109
Ir1 -0.00095 0.00087 -0.00552
Ir2 -0.00137 0.00530 0.01247
Ir3 0.00320 -0.00020 -0.00497
Ir4 0.00059 -0.00485 0.01562
Ir5 -0.00138 0.00205 -0.00658
Ir6 0.00210 0.00458 0.00676
Ir7 -0.00356 -0.00200 -0.00699
Ir8 0.00632 -0.00471 0.00095
Pt1 0.02146 0.02645 0.00616
Pt2 0.00943 -0.00059 -0.00284
Pt3 0.02331 -0.02738 0.00975
Pt4 0.00153 0.00091 -0.00417
Pt5 0.02133 -0.02624 -0.00474
Pt6 -0.00573 -0.00042 -0.00441
Pt7 0.02587 0.02826 -0.00514
Pt8 -0.00155 0.00076 -0.00430

Lu8 moved by -0.01500 0.00000 0.00000
Ti1 0.00791 0.00563 0.01477
Ti2 -0.00090 -0.00545 -0.00163
Ti3 0.00460 -0.00591 0.01263
Ti4 -0.00006 0.00223 -0.01206
Ti5 -0.00474 0.00176 0.01520
Ti6 -0.00163 0.00039 -0.01312
Ti7 -0.00456 -0.00188 0.01212
Ti8 -0.00197 -0.00073 -0.01277
Fe1 0.00408 -0.00268 -0.00382
Fe2 0.00051 0.00028 -0.00295
Fe3 0.00233 0.00015 0.00041
Fe4 -0.00115 0.00111 -0.00253
Fe5 -0.00468 -0.00143 -0.00256
Fe6 -0.00175 -0.00005 -0.00546
Fe7 -0.00320 0.00032 0.00055
Fe8 0.00495 0.00156 -0.00208
Lu1 -0.00140 -0.00133 -0.00389
Lu2 -0.00322 -0.00012 -0.00251
Lu3 -0.00162 0.00682 -0.00401
Lu4 -0.08022 0.00033 -0.00162
Lu5 -0.00431 0.00682 0.01192
Lu6 0.00705 -0.00147 -0.00330
Lu7 -0.00310 -0.00500 0.00863
Lu8 0.18790 -0.00051 -0.00608
Ir1 0.00179 0.00101 -0.00525
Ir2 -0.00167 0.00576 0.01545
Ir3 0.00495 -0.00052 -0.00476
Ir4 -0.00566 -0.00654 0.00918
Ir5 -0.00195 0.00239 -0.00560
Ir6 0.00270 0.00336 0.00315
Ir7 -0.00423 -0.00213 -0.00632
Ir8 -0.00091 -0.00338 0.00733
Pt1 -0.02025 -0.02545 -0.00615
Pt2 -0.00702 0.00038 -0.00652
Pt3 -0.02300 0.02550 -0.00050
Pt4 0.00039 0.00094 -0.00448
Pt5 -0.02137 0.02720 0.00721
Pt6 0.00194 0.00025 -0.00438
Pt7 -0.02572 -0.03016 0.00979
Pt8 -0.00075 0.00054 -0.00401

Lu8 moved by 0.00000 0.01500 0.00000
Ti1 0.00664 0.00542 0.01380
Ti2 0.00530 0.00478 0.01076
Ti3 0.00462 -0.00569 0.01255
Ti4 0.00491 0.00120 -0.02154
Ti5 -0.00605 0.00115 0.01563
Ti6 -0.00475 0.00471 -0.00077
Ti7 -0.00448 -0.00150 0.01228
Ti8 -0.00557 0.00486 -0.02584
Fe1 0.00379 -0.00264 -0.00377
Fe2 0.00101 0.00018 -0.00211
Fe3 0.00404 0.00027 0.00003
Fe4 -0.00113 0.00123 -0.00209
Fe5 -0.00507 -0.00100 -0.00208
Fe6 -0.00195 0.00034 -0.00567
Fe7 -0.00420 -0.00047 0.00092
Fe8 0.00507 0.00138 -0.00288
Lu1 0.00299 -0.00289 0.00493
Lu2 0.00203 0.01253 -0.00280
Lu3 -0.00564 0.00736 -0.00831
Lu4 0.00165 -0.01287 -0.00169
Lu5 -0.00806 0.00727 0.01480
Lu6 -0.00252 0.01088 -0.00323
Lu7 0.00456 0.00640 -0.00618
Lu8 0.00010 -0.19297 0.00067
Ir1 0.00069 0.00214 -0.00502
Ir2 -0.00140 0.00378 0.01345
Ir3 0.00444 0.00108 -0.00609
Ir4 -0.00227 -0.00403 0.01135
Ir5 -0.00158 0.00253 -0.00618
Ir6 0.00217 0.00243 0.00553
Ir7 -0.00404 -0.00199 -0.00686
Ir8 0.00260 -0.00224 0.00383
Pt1 0.03271 0.03698 0.00888
Pt2 0.00035 0.00363 -0.00382
Pt3 -0.03083 0.03209 -0.00324
Pt4 0.00093 0.00070 -0.00406
Pt5 -0.03287 0.03743 0.01012
Pt6 -0.00193 -0.00047 -0.00433
Pt7 0.03503 0.03568 -0.00658
Pt8 -0.00126 0.00031 -0.00439

Lu8 moved by 0.00000 -0.01500 0.00000
Ti1 0.00608 0.00566 0.01394
Ti2 -0.00338 -0.00636 -0.00481
Ti3 0.00459 -0.00594 0.01230
Ti4 0.00554 0.00354 -0.00151
Ti5 -0.00555 0.00233 0.01569
Ti6 -0.00487 -0.00409 -0.02502
Ti7 -0.00433 -0.00200 0.01176
Ti8 -0.00570 -0.00590 0.00018
Fe1 0.00353 -0.00283 -0.00399
Fe2 0.00080 0.00017 -0.00255
Fe3 0.00435 0.00013 0.00064
Fe4 -0.00080 0.00163 -0.00181
Fe5 -0.00477 -0.00175 -0.00241
Fe6 -0.00196 -0.00014 -0.00609
Fe7 -0.00437 0.00093 0.00059
Fe8 0.00465 0.00094 -0.00252
Lu1 0.00284 0.00013 -0.01290
Lu2 0.00100 -0.01170 -0.00270
Lu3 0.00702 -0.00679 0.01285
Lu4 0.00120 0.01258 -0.00188
Lu5 0.00727 -0.00898 -0.00713
Lu6 -0.00122 -0.01252 -0.00267
Lu7 -0.00619 -0.00568 0.01215
Lu8 -0.00265 0.19396 -0.00637
Ir1 0.00014 -0.00024 -0.00573
Ir2 -0.00156 0.00727 0.01447
Ir3 0.00372 -0.00180 -0.00364
Ir4 -0.00291 -0.00734 0.01341
Ir5 -0.00174 0.00189 -0.00602
Ir6 0.00256 0.00550 0.00439
Ir7 -0.00375 -0.00212 -0.00647
Ir8 0.00294 -0.00583 0.00438
Pt1 -0.03045 -0.03528 -0.00859
Pt2 0.00208 -0.00379 -0.00549
Pt3 0.03198 -0.03429 0.01265
Pt4 0.00099 0.00114 -0.00458
Pt5 0.03178 -0.03580 -0.00736
Pt6 -0.00186 0.00031 -0.00461
Pt7 -0.03586 -0.03794 0.01138
Pt8 -0.00104 0.00098 -0.00391

Lu8 moved by -0.00206 -0.00268 0.01461
Ti1 0.00983 0.00549 0.01824
Ti2 0.00486 0.00528 0.00686
Ti3 0.00488 -0.00559 0.01234
Ti4 0.00403 0.00064 -0.00712
Ti5 -0.00813 0.00152 0.01922
Ti6 -0.00433 0.00907 -0.00520
Ti7 -0.00440 -0.00158 0.01243
Ti8 -0.00476 -0.01434 0.00316
Fe1 0.00365 -0.00245 -0.00384
Fe2 0.00072 0.00001 -0.00340
Fe3 0.00397 -0.00035 0.00449
Fe4 -0.00111 0.00134 -0.00325
Fe5 -0.00485 -0.00117 -0.00200
Fe6 -0.00202 -0.00017 -0.00778
Fe7 -0.00415 0.00016 0.00405
Fe8 0.00508 0.00095 -0.00360
Lu1 0.00222 0.00119 -0.00469
Lu2 0.00080 -0.00200 -0.00496
Lu3 0.00753 -0.00961 0.00999
Lu4 -0.00988 0.00216 -0.00998
Lu5 -0.00744 0.00937 0.01108
Lu6 -0.00031 -0.00281 -0.00417
Lu7 -0.00728 -0.00949 0.01149
Lu8 0.02814 0.03890 -0.10359
Ir1 0.00064 -0.00063 -0.00533
Ir2 -0.00151 0.00577 0.01418
Ir3 0.00456 0.00149 -0.00563
Ir4 -0.00363 -0.00558 0.01825
Ir5 -0.00175 0.00189 -0.00570
Ir6 0.00239 0.00492 0.00451
Ir7 -0.00408 -0.00192 -0.00683
Ir8 0.00224 -0.00429 0.01121
Pt1 0.00259 0.00179 0.00048
Pt2 -0.00048 -0.00240 0.01991
Pt3 0.01442 -0.01532 0.00935
Pt4 0.00094 0.00098 -0.00421
Pt5 -0.00838 0.00973 0.00364
Pt6 -0.00172 0.00033 -0.00616
Pt7 -0.02203 -0.02364 0.00750
Pt8 -0.00117 0.00034 -0.00495

Lu8 moved by 0.00206 0.00268 -0.01461
Ti1 0.00283 0.00559 0.00940
Ti2 -0.00293 -0.00690 -0.00073
Ti3 0.00432 -0.00604 0.01251
Ti4 0.00639 0.00400 -0.01610
Ti5 -0.00341 0.00197 0.01202
Ti6 -0.00528 -0.00821 -0.02065
Ti7 -0.00441 -0.00193 0.01161
Ti8 -0.00649 0.01284 -0.02852
Fe1 0.00367 -0.00301 -0.00394
Fe2 0.00110 0.00033 -0.00126
Fe3 0.00440 0.00074 -0.00372
Fe4 -0.00082 0.00153 -0.00065
Fe5 -0.00499 -0.00158 -0.00249
Fe6 -0.00189 0.00037 -0.00397
Fe7 -0.00440 0.00030 -0.00246
Fe8 0.00463 0.00137 -0.00180
Lu1 0.00359 -0.00386 -0.00347
Lu2 0.00223 0.00283 -0.00045
Lu3 -0.00622 0.01033 -0.00530
Lu4 0.01273 -0.00239 0.00641
Lu5 0.00665 -0.01123 -0.00321
Lu6 -0.00342 0.00115 -0.00165
Lu7 0.00577 0.01045 -0.00551
Lu8 -0.03042 -0.03663 0.10121
Ir1 0.00018 0.00248 -0.00546
Ir2 -0.00142 0.00528 0.01371
Ir3 0.00361 -0.00220 -0.00411
Ir4 -0.00137 -0.00579 0.00702
Ir5 -0.00156 0.00254 -0.00652
Ir6 0.00231 0.00301 0.00534
Ir7 -0.00372 -0.00220 -0.00650
Ir8 0.00301 -0.00379 -0.00232
Pt1 -0.00210 -0.00195 -0.00080
Pt2 0.00281 0.00227 -0.03159
Pt3 -0.01470 0.01444 -0.00058
Pt4 0.00098 0.00086 -0.00444
Pt5 0.00907 -0.00988 -0.00157
Pt6 -0.00208 -0.00050 -0.00274
Pt7 0.02253 0.02249 -0.00334
Pt8 -0.00113 0.00093 -0.00337

Ir1 moved by 0.01500 0.00000 0.00000
Ti1 0.01848 -0.01169 0.01083
Ti2 0.00148 -0.00070 0.01221
Ti3 0.01583 0.01015 0.01022
Ti4 0.00606 0.00232 -0.01214
Ti5 0.00287 0.02058 0.01862
Ti6 -0.00446 0.00058 -0.01260
Ti7 0.00449 -0.02130 0.01562
Ti8 -0.00500 -0.00106 -0.01305
Fe1 0.02251 -0.00268 0.02368
Fe2 -0.00246 0.00172 -0.00219
Fe3 0.00594 0.00006 -0.00014
Fe4 -0.00375 -0.00175 -0.00446
Fe5 0.01464 -0.00135 -0.03200
Fe6 0.00244 0.00024 -0.00652
Fe7 -0.00338 0.00016 0.00176
Fe8 0.00952 0.00048 -0.00339
Lu1 0.00345 -0.00140 -0.00418
Lu2 0.00211 0.00057 -0.00304
Lu3 0.00008 0.00015 0.00272
Lu4 0.00180 -0.00027 -0.00201
Lu5 0.00164 -0.00076 0.00485
Lu6 -0.00314 -0.00096 -0.00261
Lu7 -0.00051 0.00020 0.00327
Lu8 -0.00270 0.00096 -0.00170
Ir1 -0.11140 0.00465 -0.01090
Ir2 -0.00045 0.00520 0.01439
Ir3 0.00616 -0.00026 -0.00420
Ir4 -0.00318 -0.00529 0.01253
Ir5 0.01332 0.00182 -0.00513
Ir6 0.00087 0.00448 0.00483
Ir7 0.00619 -0.00166 -0.00635
Ir8 0.00154 -0.00428 0.00384
Pt1 -0.00056 -0.00016 -0.00084
Pt2 0.00061 -0.00142 -0.00501
Pt3 -0.00102 -0.00036 0.00563
Pt4 0.00062 0.00250 -0.00487
Pt5 -0.00058 0.00001 0.00153
Pt6 -0.00029 -0.00087 -0.00510
Pt7 -0.00004 -0.00022 0.00073
Pt8 0.00032 0.00160 -0.00486

Ir1 moved by -0.01500 0.00000 0.00000
Ti1 -0.00649 0.02359 0.01676
Ti2 0.00023 -0.00077 -0.00608
Ti3 -0.00735 -0.02260 0.01449
Ti4 0.00425 0.00227 -0.01102
Ti5 -0.01365 -0.01629 0.01273
Ti6 -0.00501 0.00009 -0.01338
Ti7 -0.01251 0.01700 0.00852
Ti8 -0.00615 -0.00005 -0.01279
Fe1 -0.01600 -0.00272 -0.03273
Fe2 0.00421 -0.00152 -0.00231
Fe3 0.00242 0.00034 0.00091
Fe4 0.00175 0.00481 0.00070
Fe5 -0.02361 -0.00141 0.02643
Fe6 -0.00633 0.00001 -0.00537
Fe7 -0.00506 0.00028 -0.00016
Fe8 0.00016 0.00179 -0.00215
Lu1 0.00230 -0.00127 -0.00391
Lu2 0.00090 0.00025 -0.00241
Lu3 0.00136 0.00030 0.00202
Lu4 0.00100 0.00006 -0.00150
Lu5 -0.00242 -0.00086 0.00311
Lu6 -0.00057 -0.00064 -0.00316
Lu7 -0.00115 0.00041 0.00288
Lu8 0.00005 0.00040 -0.00189
Ir1 0.11349 -0.00280 0.00252
Ir2 -0.00255 0.00583 0.01313
Ir3 0.00198 -0.00050 -0.00548
Ir4 -0.00211 -0.00608 0.01217
Ir5 -0.01796 0.00258 -0.00704
Ir6 0.00379 0.00344 0.00524
Ir7 -0.01388 -0.00243 -0.00691
Ir8 0.00405 -0.00377 0.00422
Pt1 0.00123 0.00018 0.00054
Pt2 0.00183 0.00116 -0.00448
Pt3 0.00064 -0.00041 0.00324
Pt4 0.00127 -0.00060 -0.00389
Pt5 0.00111 -0.00003 0.00062
Pt6 -0.00348 0.00082 -0.00376
Pt7 0.00089 -0.00047 0.00359
Pt8 -0.00260 -0.00042 -0.00342

Ir1 moved by 0.00000 0.01500 0.00000
Ti1 -0.00579 0.02442 0.01537
Ti2 0.00087 0.00120 0.00313
Ti3 0.01366 0.01058 0.01192
Ti4 0.00719 0.00209 -0.00873
Ti5 0.00045 0.01345 0.01834
Ti6 -0.00345 0.00008 -0.01594
Ti7 -0.01092 0.01049 0.00949
Ti8 -0.00704 -0.00068 -0.01047
Fe1 0.00313 -0.00037 -0.00373
Fe2 0.00225 0.01682 -0.02233
Fe3 0.00441 -0.00150 0.00028
Fe4 -0.00499 0.01902 0.01603
Fe5 -0.00493 0.00278 -0.00227
Fe6 -0.00217 0.00100 -0.01010
Fe7 -0.00408 -0.00214 0.00059
Fe8 0.00504 0.00146 0.00216
Lu1 0.00193 -0.00167 -0.00592
Lu2 0.00135 0.00073 -0.00244
Lu3 0.00073 -0.00155 0.00259
Lu4 0.00150 0.00027 -0.00211
Lu5 -0.00024 -0.00004 0.00419
Lu6 -0.00181 0.00040 -0.00172
Lu7 -0.00081 -0.00111 0.00297
Lu8 -0.00140 0.00188 -0.00320
Ir1 0.00418 -0.15207 -0.00673
Ir2 -0.00164 0.00362 0.01451
Ir3 0.00403 0.00912 -0.00484
Ir4 -0.00244 -0.00349 0.01222
Ir5 -0.00135 -0.01393 -0.00639
Ir6 0.00254 0.00246 0.00454
Ir7 -0.00349 0.01438 -0.00676
Ir8 0.00294 -0.00266 0.00336
Pt1 0.00032 0.00010 0.00048
Pt2 0.00107 0.02081 0.01827
Pt3 -0.00026 -0.00083 0.00386
Pt4 0.00154 0.02071 -0.02556
Pt5 0.00027 0.00009 0.00119
Pt6 -0.00212 0.00198 -0.00283
Pt7 0.00037 -0.00075 0.00234
Pt8 -0.00079 0.00286 -0.00575

Ir1 moved by 0.00000 -0.01500 0.00000
Ti1 0.01738 -0.01244 0.01236
Ti2 0.00093 -0.00267 0.00321
Ti3 -0.00552 -0.02309 0.01290
Ti4 0.00327 0.00257 -0.01422
Ti5 -0.01108 -0.00943 0.01307
Ti6 -0.00616 0.00051 -0.00989
Ti7 0.00308 -0.01457 0.01472
Ti8 -0.00424 -0.00034 -0.01523
Fe1 0.00410 -0.00512 -0.00376
Fe2 -0.00035 -0.01592 0.01670
Fe3 0.00397 0.00191 0.00048
Fe4 0.00323 -0.01673 -0.02088
Fe5 -0.00483 -0.00553 -0.00185
Fe6 -0.00173 -0.00086 -0.00190
Fe7 -0.00447 0.00257 0.00100
Fe8 0.00466 0.00094 -0.00776
Lu1 0.00391 -0.00105 -0.00205
Lu2 0.00167 0.00006 -0.00303
Lu3 0.00075 0.00200 0.00218
Lu4 0.00131 -0.00046 -0.00142
Lu5 -0.00056 -0.00158 0.00383
Lu6 -0.00191 -0.00202 -0.00408
Lu7 -0.00088 0.00172 0.00317
Lu8 -0.00127 -0.00051 -0.00042
Ir1 -0.00331 0.15402 -0.00549
Ir2 -0.00132 0.00742 0.01327
Ir3 0.00408 -0.00985 -0.00493
Ir4 -0.00282 -0.00789 0.01248
Ir5 -0.00198 0.01837 -0.00612
Ir6 0.00215 0.00547 0.00533
Ir7 -0.00428 -0.01849 -0.00659
Ir8 0.00266 -0.00537 0.00470
Pt1 0.00035 -0.00007 -0.00076
Pt2 0.00139 -0.02019 -0.02649
Pt3 -0.00011 0.00006 0.00497
Pt4 0.00037 -0.01970 0.01806
Pt5 0.00025 -0.00012 0.00100
Pt6 -0.00166 -0.00221 -0.00601
Pt7 0.00049 0.00006 0.00195
Pt8 -0.00149 -0.00150 -0.00252

Ir1 moved by -0.00206 -0.00268 0.01461
Ti1 0.00892 0.00253 0.01559
Ti2 0.00280 -0.00123 0.00113
Ti3 0.00322 -0.00942 0.01466
Ti4 0.00479 0.00259 -0.01308
Ti5 -0.01029 -0.00334 0.01769
Ti6 -0.00476 -0.00035 -0.01471
Ti7 -0.00668 0.00005 0.01453
Ti8 -0.00578 0.00001 -0.01569
Fe1 0.02849 -0.00307 0.02757
Fe2 0.00007 -0.01649 0.01218
Fe3 0.00219 0.00039 -0.00001
Fe4 -0.00181 0.01299 0.00559
Fe5 -0.02946 -0.00240 0.02815
Fe6 -0.00190 -0.00147 -0.00517
Fe7 -0.00327 0.00092 0.00110
Fe8 0.00420 0.00252 -0.00376
Lu1 0.00315 -0.00147 -0.00452
Lu2 0.00167 0.00041 -0.00280
Lu3 0.00107 0.00053 0.00238
Lu4 0.00143 -0.00030 -0.00144
Lu5 0.00352 -0.00093 0.01050
Lu6 -0.00200 -0.00130 -0.00330
Lu7 -0.00194 0.00064 0.00291
Lu8 -0.00127 0.00078 -0.00149
Ir1 0.00831 0.02740 -0.15484
Ir2 -0.00189 0.00582 0.01821
Ir3 0.00350 -0.00197 -0.00127
Ir4 -0.00273 -0.00655 0.01484
Ir5 -0.00482 0.00494 -0.01420
Ir6 0.00210 0.00456 0.01245
Ir7 -0.00449 -0.00470 -0.01073
Ir8 0.00354 -0.00466 0.00515
Pt1 0.00167 0.00010 0.00005
Pt2 0.00186 0.01980 0.01389
Pt3 -0.00046 -0.00054 0.00556
Pt4 0.00090 -0.02627 0.02220
Pt5 -0.00049 0.00025 0.00198
Pt6 -0.00258 0.00130 -0.00353
Pt7 0.00128 -0.00071 0.00490
Pt8 -0.00201 -0.00136 -0.00268

Ir1 moved by 0.00206 0.00268 -0.01461
Ti1 0.00359 0.00841 0.01216
Ti2 -0.00109 -0.00028 0.00540
Ti3 0.00574 -0.00218 0.01025
Ti4 0.00562 0.00206 -0.01005
Ti5 -0.00100 0.00679 0.01376
Ti6 -0.00480 0.00099 -0.01133
Ti7 -0.00190 -0.00348 0.00974
Ti8 -0.00547 -0.00107 -0.01014
Fe1 -0.02258 -0.00238 -0.03652
Fe2 0.00177 0.01770 -0.01731
Fe3 0.00617 0.00000 0.00076
Fe4 -0.00009 -0.01043 -0.00948
Fe5 0.02141 -0.00028 -0.03424
Fe6 -0.00198 0.00172 -0.00646
Fe7 -0.00525 -0.00049 0.00050
Fe8 0.00553 -0.00027 -0.00146
Lu1 0.00265 -0.00126 -0.00357
Lu2 0.00137 0.00039 -0.00267
Lu3 0.00035 -0.00008 0.00238
Lu4 0.00140 0.00012 -0.00210
Lu5 -0.00408 -0.00071 -0.00215
Lu6 -0.00174 -0.00030 -0.00254
Lu7 0.00031 -0.00003 0.00326
Lu8 -0.00141 0.00059 -0.00218
Ir1 -0.00821 -0.02499 0.14489
Ir2 -0.00105 0.00521 0.00926
Ir3 0.00467 0.00121 -0.00844
Ir4 -0.00256 -0.00483 0.00979
Ir5 0.00146 -0.00056 0.00199
Ir6 0.00260 0.00332 -0.00280
Ir7 -0.00329 0.00057 -0.00265
Ir8 0.00207 -0.00333 0.00291
Pt1 -0.00101 -0.00008 -0.00033
Pt2 0.00064 -0.01906 -0.02281
Pt3 0.00010 -0.00022 0.00330
Pt4 0.00104 0.02634 -0.02951
Pt5 0.00102 -0.00028 0.00017
Pt6 -0.00121 -0.00143 -0.00548
Pt7 -0.00042 0.00003 -0.00056
Pt8 -0.00029 0.00257 -0.00573

Ir2 moved by 0.01500 0.00000 0.00000
Ti1 0.00639 0.00536 0.01264
Ti2 0.00089 -0.00073 0.00248
Ti3 0.00519 -0.00544 0.01242
Ti4 0.01655 0.01762 -0.01361
Ti5 -0.00489 0.00182 0.01593
Ti6 0.00640 0.01612 -0.00964
Ti7 -0.00396 -0.00196 0.01288
Ti8 0.01078 -0.02290 -0.01006
Fe1 0.02193 -0.00472 0.02099
Fe2 0.00541 0.00078 -0.00354
Fe3 0.00507 -0.00007 -0.00047
Fe4 0.00243 0.00146 -0.00269
Fe5 0.01503 -0.00118 -0.03006
Fe6 -0.00522 0.00131 -0.00363
Fe7 -0.00324 0.00021 0.00178
Fe8 0.00461 0.00157 -0.00535
Lu1 0.02230 -0.03092 -0.00571
Lu2 0.00224 -0.00020 -0.00011
Lu3 0.00110 0.00003 0.00258
Lu4 0.00051 -0.00026 -0.00216
Lu5 -0.00135 -0.00061 0.00426
Lu6 0.00132 -0.00114 -0.00327
Lu7 -0.00191 0.00004 0.00352
Lu8 -0.00125 0.00076 -0.00180
Ir1 0.00148 0.00078 -0.00551
Ir2 -0.13797 0.02803 0.01573
Ir3 0.00336 -0.00031 -0.00478
Ir4 -0.00287 -0.00683 0.01332
Ir5 -0.00323 0.00222 -0.00521
Ir6 0.02024 0.00188 0.00364
Ir7 -0.00544 -0.00196 -0.00666
Ir8 0.01280 -0.00358 0.00392
Pt1 0.00259 0.00034 0.00046
Pt2 0.00018 -0.00019 -0.00518
Pt3 0.00197 0.00025 0.00246
Pt4 0.00042 0.00096 -0.00357
Pt5 0.00186 0.00099 0.00093
Pt6 -0.00247 0.00004 -0.00400
Pt7 0.00220 -0.00018 0.00230
Pt8 -0.00139 0.00059 -0.00523

Ir2 moved by -0.01500 0.00000 0.00000
Ti1 0.00639 0.00564 0.01495
Ti2 0.00118 -0.00075 0.00363
Ti3 0.00409 -0.00612 0.01239
Ti4 -0.00538 -0.01220 -0.00952
Ti5 -0.00678 0.00161 0.01532
Ti6 -0.01673 -0.01630 -0.01627
Ti7 -0.00495 -0.00150 0.01114
Ti8 -0.02294 0.02301 -0.01575
Fe1 -0.01378 -0.00073 -0.02783
Fe2 -0.00359 -0.00043 -0.00104
Fe3 0.00340 0.00047 0.00114
Fe4 -0.00435 0.00137 -0.00117
Fe5 -0.02558 -0.00158 0.02673
Fe6 0.00125 -0.00134 -0.00830
Fe7 -0.00537 0.00023 -0.00023
Fe8 0.00512 0.00088 -0.00016
Lu1 -0.01564 0.02709 -0.00236
Lu2 0.00104 0.00103 -0.00540
Lu3 0.00047 0.00043 0.00219
Lu4 0.00243 0.00001 -0.00129
Lu5 0.00035 -0.00107 0.00355
Lu6 -0.00534 -0.00046 -0.00275
Lu7 0.00012 0.00062 0.00258
Lu8 -0.00155 0.00060 -0.00178
Ir1 -0.00062 0.00110 -0.00488
Ir2 0.13609 -0.01680 0.01021
Ir3 0.00477 -0.00042 -0.00498
Ir4 -0.00234 -0.00457 0.01139
Ir5 -0.00008 0.00221 -0.00717
Ir6 -0.01666 0.00598 0.00628
Ir7 -0.00239 -0.00215 -0.00658
Ir8 -0.00716 -0.00440 0.00419
Pt1 -0.00190 -0.00035 -0.00069
Pt2 0.00228 -0.00001 -0.00412
Pt3 -0.00232 -0.00103 0.00641
Pt4 0.00148 0.00089 -0.00506
Pt5 -0.00137 -0.00111 0.00122
Pt6 -0.00136 -0.00022 -0.00485
Pt7 -0.00133 -0.00040 0.00196
Pt8 -0.00090 0.00073 -0.00308

Ir2 moved by 0.00000 0.01500 0.00000
Ti1 0.00503 0.00533 0.01109
Ti2 0.00095 -0.00050 0.00293
Ti3 0.00573 -0.00609 0.01461
Ti4 0.01444 0.01487 -0.01545
Ti5 -0.00435 0.00194 0.01295
Ti6 -0.00034 0.01229 -0.00964
Ti7 -0.00497 -0.00178 0.01376
Ti8 -0.02416 0.02444 -0.01565
Fe1 0.00537 0.00140 -0.00288
Fe2 0.00036 0.00062 0.00175
Fe3 0.00354 -0.00071 -0.00006
Fe4 0.00007 0.00282 -0.00621
Fe5 -0.00412 0.00087 -0.00274
Fe6 -0.00181 0.01576 0.01465
Fe7 -0.00436 -0.00158 0.00087
Fe8 0.00339 0.01054 -0.01326
Lu1 -0.01996 0.02996 -0.00325
Lu2 0.00260 0.00162 -0.00464
Lu3 0.00048 0.00031 0.00172
Lu4 0.00193 -0.00221 -0.00154
Lu5 -0.00050 0.00048 0.00601
Lu6 -0.00279 0.00084 -0.00328
Lu7 -0.00097 0.00153 0.00096
Lu8 -0.00161 -0.00107 -0.00189
Ir1 0.00012 -0.00096 -0.00541
Ir2 0.02085 -0.15586 0.02118
Ir3 0.00399 0.00173 -0.00459
Ir4 -0.00140 0.00571 0.01253
Ir5 -0.00191 0.00050 -0.00607
Ir6 0.00467 -0.00264 0.00439
Ir7 -0.00367 -0.00081 -0.00649
Ir8 0.00293 0.01118 0.00494
Pt1 0.00021 0.00726 0.00697
Pt2 0.00139 0.00024 -0.00387
Pt3 0.00064 0.01735 -0.01526
Pt4 0.00088 0.00055 -0.00467
Pt5 0.00045 0.00227 0.00291
Pt6 -0.00192 0.00022 -0.00439
Pt7 0.00010 0.00126 0.00074
Pt8 -0.00123 0.00032 -0.00374

Ir2 moved by 0.00000 -0.01500 0.00000
Ti1 0.00768 0.00575 0.01641
Ti2 0.00112 -0.00095 0.00322
Ti3 0.00346 -0.00556 0.01006
Ti4 -0.00295 -0.00971 -0.00773
Ti5 -0.00723 0.00159 0.01818
Ti6 -0.01018 -0.01256 -0.01629
Ti7 -0.00385 -0.00177 0.01014
Ti8 0.01141 -0.02440 -0.01023
Fe1 0.00204 -0.00696 -0.00534
Fe2 0.00147 -0.00030 -0.00625
Fe3 0.00490 0.00113 0.00078
Fe4 -0.00204 0.00008 0.00240
Fe5 -0.00571 -0.00358 -0.00212
Fe6 -0.00211 -0.01512 -0.02559
Fe7 -0.00421 0.00198 0.00070
Fe8 0.00637 -0.00863 0.00845
Lu1 0.02726 -0.03384 -0.00480
Lu2 0.00063 -0.00080 -0.00092
Lu3 0.00109 0.00014 0.00307
Lu4 0.00099 0.00195 -0.00192
Lu5 -0.00049 -0.00212 0.00182
Lu6 -0.00116 -0.00249 -0.00265
Lu7 -0.00083 -0.00087 0.00516
Lu8 -0.00115 0.00243 -0.00170
Ir1 0.00074 0.00283 -0.00525
Ir2 -0.02403 0.16681 0.00781
Ir3 0.00410 -0.00245 -0.00519
Ir4 -0.00379 -0.01696 0.01226
Ir5 -0.00148 0.00394 -0.00616
Ir6 0.00003 0.01070 0.00569
Ir7 -0.00410 -0.00330 -0.00680
Ir8 0.00255 -0.01909 0.00328
Pt1 0.00048 -0.00766 -0.00777
Pt2 0.00106 -0.00044 -0.00548
Pt3 -0.00096 -0.01743 0.02308
Pt4 0.00104 0.00131 -0.00393
Pt5 0.00007 -0.00222 -0.00084
Pt6 -0.00188 -0.00040 -0.00448
Pt7 0.00078 -0.00201 0.00346
Pt8 -0.00107 0.00100 -0.00453

Ir2 moved by -0.00206 -0.00268 0.01461
Ti1 0.00584 0.00478 0.01245
Ti2 0.00108 -0.00087 0.00287
Ti3 0.00429 -0.00535 0.01077
Ti4 0.00431 -0.00210 -0.00848
Ti5 -0.00642 0.00151 0.01405
Ti6 -0.00963 -0.00582 -0.01127
Ti7 -0.00447 -0.00144 0.00958
Ti8 -0.00829 -0.00048 -0.01182
Fe1 0.02395 -0.00493 0.01822
Fe2 0.00084 0.00135 -0.00217
Fe3 0.00335 0.00072 0.00044
Fe4 -0.00134 0.00048 -0.00064
Fe5 -0.03737 -0.00229 0.03897
Fe6 -0.00065 0.01292 0.00416
Fe7 -0.00390 0.00002 0.00088
Fe8 0.00456 -0.00943 0.00753
Lu1 0.00606 -0.00313 -0.00498
Lu2 0.00077 0.00110 -0.00100
Lu3 0.00056 0.00021 0.00213
Lu4 0.00305 -0.00083 -0.00148
Lu5 -0.00033 -0.00187 0.00319
Lu6 0.00091 -0.00008 0.00337
Lu7 -0.00054 0.00120 0.00250
Lu8 -0.00284 0.00048 -0.00184
Ir1 0.00093 0.00192 -0.00043
Ir2 0.01641 0.03720 -0.12466
Ir3 0.00419 -0.00069 -0.00337
Ir4 -0.00183 -0.00759 0.01621
Ir5 -0.00092 0.00219 0.00128
Ir6 0.00106 0.00579 0.00139
Ir7 -0.00343 -0.00219 -0.00571
Ir8 0.00092 -0.00740 0.00045
Pt1 0.00080 0.00422 0.00709
Pt2 0.00247 -0.00011 -0.00367
Pt3 -0.00200 -0.01985 0.02606
Pt4 0.00085 0.00100 -0.00262
Pt5 0.00016 0.00085 0.00179
Pt6 -0.00314 0.00026 -0.00303
Pt7 0.00081 -0.00192 0.00361
Pt8 -0.00099 0.00017 -0.00187

Ir2 moved by 0.00206 0.00268 -0.01461
Ti1 0.00691 0.00624 0.01522
Ti2 0.00098 -0.00061 0.00327
Ti3 0.00494 -0.00623 0.01400
Ti4 0.00646 0.00668 -0.01478
Ti5 -0.00524 0.00195 0.01720
Ti6 -0.00028 0.00640 -0.01482
Ti7 -0.00439 -0.00203 0.01442
Ti8 -0.00322 -0.00068 -0.01419
Fe1 -0.01552 -0.00060 -0.02538
Fe2 0.00098 -0.00097 -0.00261
Fe3 0.00513 -0.00032 0.00027
Fe4 -0.00054 0.00233 -0.00338
Fe5 0.02555 -0.00047 -0.04142
Fe6 -0.00320 -0.01235 -0.01593
Fe7 -0.00472 0.00045 0.00067
Fe8 0.00517 0.01111 -0.01255
Lu1 -0.00017 0.00074 -0.00322
Lu2 0.00270 -0.00028 -0.00495
Lu3 0.00101 0.00024 0.00266
Lu4 -0.00008 0.00057 -0.00199
Lu5 -0.00066 0.00020 0.00465
Lu6 -0.00509 -0.00153 -0.00972
Lu7 -0.00125 -0.00052 0.00363
Lu8 0.00002 0.00087 -0.00176
Ir1 -0.00013 -0.00001 -0.00989
Ir2 -0.01869 -0.02723 0.15197
Ir3 0.00395 -0.00008 -0.00631
Ir4 -0.00337 -0.00373 0.00853
Ir5 -0.00242 0.00229 -0.01328
Ir6 0.00380 0.00239 0.00826
Ir7 -0.00437 -0.00195 -0.00758
Ir8 0.00468 -0.00069 0.00774
Pt1 -0.00011 -0.00469 -0.00764
Pt2 0.00000 -0.00009 -0.00565
Pt3 0.00171 0.02062 -0.01842
Pt4 0.00107 0.00084 -0.00601
Pt5 0.00039 -0.00090 0.00049
Pt6 -0.00068 -0.00042 -0.00581
Pt7 0.00007 0.00133 0.00075
Pt8 -0.00131 0.00113 -0.00645

Ir3 moved by 0.01500 0.00000 0.00000
Ti1 0.01642 0.02305 0.01001
Ti2 0.00080 -0.00059 0.00279
Ti3 0.01362 -0.02206 0.00922
Ti4 0.00512 0.00276 -0.01165
Ti5 0.00301 -0.00945 0.01983
Ti6 -0.00358 -0.00028 -0.01141
Ti7 0.00433 0.01025 0.01675
Ti8 -0.00435 0.00028 -0.01209
Fe1 0.00483 -0.00235 -0.00468
Fe2 -0.00227 -0.00011 -0.00149
Fe3 0.02080 -0.00016 0.02483
Fe4 -0.00329 0.00301 -0.00333
Fe5 -0.00358 -0.00119 -0.00146
Fe6 0.00276 0.00000 -0.00645
Fe7 0.01728 0.00028 -0.02878
Fe8 0.00974 0.00167 -0.00332
Lu1 0.00307 -0.00162 -0.00397
Lu2 0.00155 0.00033 -0.00303
Lu3 0.00404 0.00023 -0.00026
Lu4 0.00162 -0.00011 -0.00191
Lu5 0.00047 -0.00074 0.00370
Lu6 -0.00291 -0.00126 -0.00237
Lu7 0.00444 0.00029 0.00766
Lu8 -0.00220 0.00108 -0.00136
Ir1 0.00252 0.00093 -0.00566
Ir2 -0.00217 0.00547 0.01395
Ir3 -0.11371 -0.00400 0.00345
Ir4 -0.00173 -0.00557 0.00951
Ir5 0.00827 0.00176 -0.00689
Ir6 0.00083 0.00349 0.00471
Ir7 0.01027 -0.00194 -0.00797
Ir8 0.00083 -0.00401 0.00511
Pt1 -0.00056 0.00014 0.00110
Pt2 0.00280 -0.00073 -0.00555
Pt3 -0.00115 -0.00036 0.00393
Pt4 0.00291 0.00158 -0.00518
Pt5 -0.00021 -0.00023 -0.00056
Pt6 -0.00063 0.00034 -0.00481
Pt7 0.00001 -0.00029 0.00227
Pt8 0.00004 0.00011 -0.00468

Ir3 moved by -0.01500 0.00000 0.00000
Ti1 -0.00453 -0.01261 0.01762
Ti2 0.00107 -0.00090 0.00327
Ti3 -0.00523 0.01105 0.01555
Ti4 0.00521 0.00202 -0.01149
Ti5 -0.01386 0.01237 0.01150
Ti6 -0.00592 0.00080 -0.01460
Ti7 -0.01244 -0.01321 0.00735
Ti8 -0.00683 -0.00124 -0.01374
Fe1 0.00239 -0.00311 -0.00310
Fe2 0.00411 0.00064 -0.00301
Fe3 -0.01315 0.00052 -0.02500
Fe4 0.00137 -0.00037 -0.00043
Fe5 -0.00619 -0.00157 -0.00306
Fe6 -0.00667 0.00019 -0.00542
Fe7 -0.02498 0.00019 0.02919
Fe8 -0.00007 0.00070 -0.00219
Lu1 0.00268 -0.00117 -0.00410
Lu2 0.00147 0.00050 -0.00243
Lu3 -0.00280 0.00023 0.00528
Lu4 0.00119 -0.00011 -0.00161
Lu5 -0.00132 -0.00087 0.00413
Lu6 -0.00082 -0.00041 -0.00339
Lu7 -0.00591 0.00032 -0.00119
Lu8 -0.00045 0.00036 -0.00222
Ir1 -0.00166 0.00098 -0.00504
Ir2 -0.00076 0.00557 0.01393
Ir3 0.12168 0.00332 -0.01163
Ir4 -0.00357 -0.00582 0.01483
Ir5 -0.01160 0.00265 -0.00526
Ir6 0.00385 0.00443 0.00510
Ir7 -0.01775 -0.00218 -0.00538
Ir8 0.00475 -0.00408 0.00324
Pt1 0.00125 -0.00012 -0.00133
Pt2 -0.00033 0.00059 -0.00387
Pt3 0.00076 -0.00041 0.00491
Pt4 -0.00098 0.00023 -0.00352
Pt5 0.00072 0.00017 0.00277
Pt6 -0.00316 -0.00059 -0.00405
Pt7 0.00087 -0.00035 0.00199
Pt8 -0.00233 0.00128 -0.00360

Ir3 moved by 0.00000 0.01500 0.00000
Ti1 0.01545 0.02161 0.01138
Ti2 0.00101 -0.00500 0.00318
Ti3 -0.00381 0.00939 0.01396
Ti4 0.00392 0.00231 -0.01375
Ti5 -0.01134 0.01449 0.01263
Ti6 -0.00605 0.00004 -0.00989
Ti7 0.00287 0.01247 0.01512
Ti8 -0.00436 -0.00068 -0.01541
Fe1 0.00334 -0.00436 -0.00402
Fe2 0.00083 0.01598 0.01570
Fe3 0.00437 0.00225 0.00041
Fe4 0.00200 0.01974 -0.02044
Fe5 -0.00496 -0.00358 -0.00211
Fe6 -0.00211 0.00108 -0.00194
Fe7 -0.00415 0.00342 0.00128
Fe8 0.00502 0.00200 -0.00732
Lu1 0.00377 -0.00166 -0.00229
Lu2 0.00171 0.00047 -0.00278
Lu3 0.00081 0.00162 0.00222
Lu4 0.00124 -0.00006 -0.00162
Lu5 -0.00054 -0.00240 0.00387
Lu6 -0.00194 0.00069 -0.00501
Lu7 -0.00106 0.00138 0.00310
Lu8 -0.00117 0.00216 0.00035
Ir1 0.00055 0.01043 -0.00532
Ir2 -0.00141 0.00760 0.01405
Ir3 0.00056 -0.14440 -0.00381
Ir4 -0.00303 -0.00778 0.01208
Ir5 -0.00209 0.01872 -0.00579
Ir6 0.00190 0.00498 0.00502
Ir7 -0.00412 -0.01308 -0.00709
Ir8 0.00302 -0.00521 0.00452
Pt1 0.00042 -0.00026 -0.00068
Pt2 0.00224 0.01466 -0.01822
Pt3 -0.00019 -0.00035 0.00492
Pt4 -0.00027 0.01602 0.00941
Pt5 0.00032 -0.00024 0.00090
Pt6 -0.00238 0.00247 -0.00570
Pt7 0.00041 -0.00010 0.00202
Pt8 -0.00073 0.00315 -0.00290

Ir3 moved by 0.00000 -0.01500 0.00000
Ti1 -0.00376 -0.01128 0.01641
Ti2 0.00090 0.00351 0.00291
Ti3 0.01204 -0.02031 0.01094
Ti4 0.00653 0.00233 -0.00928
Ti5 0.00068 -0.01171 0.01878
Ti6 -0.00357 0.00059 -0.01602
Ti7 -0.01076 -0.01526 0.00906
Ti8 -0.00692 -0.00038 -0.01035
Fe1 0.00396 -0.00113 -0.00378
Fe2 0.00100 -0.01610 -0.02126
Fe3 0.00396 -0.00183 0.00063
Fe4 -0.00386 -0.01630 0.01561
Fe5 -0.00487 0.00084 -0.00241
Fe6 -0.00184 -0.00078 -0.01000
Fe7 -0.00439 -0.00298 0.00066
Fe8 0.00466 0.00024 0.00178
Lu1 0.00207 -0.00104 -0.00570
Lu2 0.00133 0.00036 -0.00268
Lu3 0.00059 -0.00116 0.00271
Lu4 0.00158 -0.00016 -0.00191
Lu5 -0.00038 0.00078 0.00401
Lu6 -0.00179 -0.00236 -0.00082
Lu7 -0.00055 -0.00077 0.00324
Lu8 -0.00150 -0.00073 -0.00401
Ir1 0.00031 -0.00854 -0.00557
Ir2 -0.00152 0.00343 0.01389
Ir3 0.00785 0.14361 -0.00667
Ir4 -0.00222 -0.00356 0.01255
Ir5 -0.00131 -0.01431 -0.00655
Ir6 0.00280 0.00291 0.00483
Ir7 -0.00366 0.00895 -0.00660
Ir8 0.00257 -0.00285 0.00366
Pt1 0.00028 0.00028 0.00041
Pt2 0.00018 -0.01556 0.00970
Pt3 -0.00018 -0.00042 0.00396
Pt4 0.00216 -0.01348 -0.01723
Pt5 0.00018 0.00018 0.00128
Pt6 -0.00138 -0.00257 -0.00311
Pt7 0.00045 -0.00055 0.00229
Pt8 -0.00155 -0.00190 -0.00534

Ir3 moved by -0.00206 -0.00268 0.01461
Ti1 0.00604 0.00115 0.01829
Ti2 0.00567 0.00004 0.00399
Ti3 0.00738 -0.00696 0.01633
Ti4 0.00476 0.00236 -0.01219
Ti5 -0.00859 0.00193 0.02015
Ti6 -0.00393 0.00131 -0.01540
Ti7 -0.00980 -0.00760 0.01507
Ti8 -0.00565 -0.00122 -0.01437
Fe1 0.00259 -0.00238 -0.00354
Fe2 0.00096 0.01014 0.00448
Fe3 0.02393 -0.00076 0.02397
Fe4 -0.00260 -0.01550 0.01065
Fe5 -0.00369 -0.00118 -0.00185
Fe6 -0.00226 0.00146 -0.00676
Fe7 -0.03397 -0.00001 0.03890
Fe8 0.00386 -0.00042 -0.00231
Lu1 0.00251 -0.00120 -0.00494
Lu2 0.00136 0.00060 -0.00267
Lu3 -0.00468 -0.00007 0.01191
Lu4 0.00155 -0.00026 -0.00211
Lu5 -0.00277 -0.00051 0.00407
Lu6 -0.00168 0.00016 -0.00328
Lu7 0.00593 0.00001 0.01481
Lu8 -0.00135 -0.00079 -0.00326
Ir1 0.00074 -0.00071 -0.00168
Ir2 -0.00129 0.00546 0.01544
Ir3 0.02790 0.02735 -0.16095
Ir4 -0.00464 -0.00511 0.01585
Ir5 -0.00320 -0.00073 -0.01030
Ir6 0.00279 0.00414 0.00575
Ir7 -0.00471 -0.00025 -0.01097
Ir8 0.00232 -0.00418 0.01121
Pt1 0.00003 0.00008 0.00128
Pt2 -0.00094 -0.01778 0.01227
Pt3 0.00080 -0.00021 0.00519
Pt4 -0.00118 0.01235 0.00731
Pt5 0.00085 -0.00034 0.00337
Pt6 -0.00245 -0.00168 -0.00353
Pt7 -0.00069 -0.00003 0.00337
Pt8 -0.00182 0.00133 -0.00355

Ir3 moved by 0.00206 0.00268 -0.01461
Ti1 0.00637 0.01009 0.00950
Ti2 -0.00381 -0.00153 0.00211
Ti3 0.00157 -0.00494 0.00859
Ti4 0.00563 0.00234 -0.01100
Ti5 -0.00278 0.00171 0.01129
Ti6 -0.00570 -0.00079 -0.01063
Ti7 0.00125 0.00403 0.00906
Ti8 -0.00557 0.00025 -0.01151
Fe1 0.00468 -0.00309 -0.00425
Fe2 0.00084 -0.01007 -0.00913
Fe3 -0.01661 0.00120 -0.02396
Fe4 0.00075 0.01920 -0.01502
Fe5 -0.00611 -0.00157 -0.00267
Fe6 -0.00167 -0.00132 -0.00485
Fe7 0.02740 0.00047 -0.03920
Fe8 0.00583 0.00279 -0.00295
Lu1 0.00333 -0.00154 -0.00314
Lu2 0.00169 0.00023 -0.00282
Lu3 0.00564 0.00053 -0.00633
Lu4 0.00129 0.00005 -0.00142
Lu5 0.00189 -0.00110 0.00380
Lu6 -0.00207 -0.00184 -0.00255
Lu7 -0.00718 0.00059 -0.00793
Lu8 -0.00133 0.00222 -0.00038
Ir1 0.00011 0.00258 -0.00908
Ir2 -0.00166 0.00561 0.01239
Ir3 -0.02049 -0.02784 0.15184
Ir4 -0.00057 -0.00630 0.00844
Ir5 -0.00013 0.00515 -0.00197
Ir6 0.00193 0.00381 0.00410
Ir7 -0.00312 -0.00394 -0.00226
Ir8 0.00332 -0.00394 -0.00325
Pt1 0.00065 -0.00005 -0.00151
Pt2 0.00336 0.01635 -0.02076
Pt3 -0.00119 -0.00056 0.00365
Pt4 0.00309 -0.00988 -0.01567
Pt5 -0.00034 0.00027 -0.00115
Pt6 -0.00133 0.00140 -0.00544
Pt7 0.00156 -0.00061 0.00088
Pt8 -0.00047 0.00004 -0.00485

Ir4 moved by 0.01500 0.00000 0.00000
Ti1 0.00636 0.00541 0.01344
Ti2 0.00089 -0.00057 0.00281
Ti3 0.00510 -0.00564 0.01310
Ti4 0.01748 -0.01440 -0.01475
Ti5 -0.00508 0.00122 0.01636
Ti6 0.00577 -0.01508 -0.01031
Ti7 -0.00414 -0.00124 0.01346
Ti8 0.01051 0.02156 -0.01077
Fe1 0.00446 -0.00269 -0.00474
Fe2 0.00541 -0.00026 -0.00348
Fe3 0.02173 0.00244 0.02352
Fe4 0.00250 0.00141 -0.00245
Fe5 -0.00377 -0.00164 -0.00119
Fe6 -0.00513 -0.00076 -0.00345
Fe7 0.01651 0.00008 -0.02830
Fe8 0.00458 0.00055 -0.00545
Lu1 0.02300 0.02920 -0.00642
Lu2 0.00068 0.00061 -0.00331
Lu3 0.00120 0.00027 0.00273
Lu4 0.00227 0.00056 0.00059
Lu5 -0.00167 -0.00080 0.00455
Lu6 -0.00183 -0.00089 -0.00298
Lu7 -0.00170 0.00036 0.00363
Lu8 0.00165 0.00100 -0.00258
Ir1 -0.00011 0.00113 -0.00553
Ir2 -0.00172 0.00672 0.01491
Ir3 0.00502 -0.00075 -0.00671
Ir4 -0.13890 -0.02854 0.01899
Ir5 -0.00287 0.00211 -0.00635
Ir6 0.01242 0.00387 0.00545
Ir7 -0.00594 -0.00194 -0.00574
Ir8 0.01987 -0.00200 0.00299
Pt1 0.00265 -0.00023 0.00079
Pt2 0.00069 0.00001 -0.00388
Pt3 0.00202 -0.00102 0.00265
Pt4 -0.00001 0.00097 -0.00528
Pt5 0.00177 -0.00090 0.00106
Pt6 -0.00214 -0.00030 -0.00572
Pt7 0.00230 -0.00061 0.00239
Pt8 -0.00176 0.00074 -0.00403

Ir4 moved by -0.01500 0.00000 0.00000
Ti1 0.00644 0.00575 0.01415
Ti2 0.00119 -0.00091 0.00328
Ti3 0.00420 -0.00605 0.01170
Ti4 -0.00629 0.01841 -0.00838
Ti5 -0.00658 0.00232 0.01493
Ti6 -0.01611 0.01638 -0.01565
Ti7 -0.00477 -0.00232 0.01056
Ti8 -0.02269 -0.02363 -0.01508
Fe1 0.00292 -0.00277 -0.00307
Fe2 -0.00356 0.00059 -0.00110
Fe3 -0.01263 -0.00205 -0.02193
Fe4 -0.00439 0.00151 -0.00141
Fe5 -0.00614 -0.00109 -0.00331
Fe6 0.00117 0.00119 -0.00847
Fe7 -0.02588 0.00039 0.03103
Fe8 0.00515 0.00165 -0.00004
Lu1 -0.01634 -0.03087 -0.00165
Lu2 0.00247 0.00025 -0.00209
Lu3 0.00038 0.00018 0.00204
Lu4 0.00080 -0.00080 -0.00417
Lu5 0.00067 -0.00078 0.00328
Lu6 -0.00203 -0.00071 -0.00280
Lu7 -0.00011 0.00020 0.00247
Lu8 -0.00460 0.00036 -0.00126
Ir1 0.00096 0.00076 -0.00527
Ir2 -0.00119 0.00433 0.01296
Ir3 0.00317 0.00006 -0.00264
Ir4 0.13467 0.01698 0.00381
Ir5 -0.00048 0.00228 -0.00577
Ir6 -0.00771 0.00393 0.00437
Ir7 -0.00182 -0.00217 -0.00776
Ir8 -0.01530 -0.00603 0.00524
Pt1 -0.00196 0.00029 -0.00102
Pt2 0.00175 -0.00021 -0.00547
Pt3 -0.00237 0.00026 0.00621
Pt4 0.00196 0.00088 -0.00330
Pt5 -0.00127 0.00091 0.00110
Pt6 -0.00165 0.00016 -0.00319
Pt7 -0.00143 -0.00014 0.00187
Pt8 -0.00056 0.00053 -0.00422

Ir4 moved by 0.00000 0.01500 0.00000
Ti1 0.00771 0.00573 0.01637
Ti2 0.00103 -0.00067 0.00328
Ti3 0.00353 -0.00658 0.01008
Ti4 -0.00345 0.01537 -0.00769
Ti5 -0.00761 0.00180 0.01819
Ti6 -0.00972 0.01256 -0.01627
Ti7 -0.00369 -0.00262 0.01018
Ti8 0.01136 0.02318 -0.01009
Fe1 0.00419 -0.00421 -0.00377
Fe2 0.00163 0.00055 -0.00631
Fe3 0.00258 0.00397 -0.00069
Fe4 -0.00203 0.00274 0.00218
Fe5 -0.00491 -0.00255 -0.00256
Fe6 -0.00200 0.01587 -0.02564
Fe7 -0.00514 0.00309 0.00122
Fe8 0.00647 0.01061 0.00821
Lu1 0.02768 0.03173 -0.00476
Lu2 0.00105 -0.00176 -0.00271
Lu3 0.00103 0.00043 0.00297
Lu4 0.00052 0.00118 -0.00015
Lu5 -0.00045 0.00052 0.00197
Lu6 -0.00163 -0.00275 -0.00301
Lu7 -0.00079 0.00181 0.00503
Lu8 -0.00059 0.00236 -0.00136
Ir1 0.00084 0.00315 -0.00581
Ir2 -0.00257 0.01679 0.01391
Ir3 0.00419 -0.00246 -0.00457
Ir4 -0.02553 -0.16676 0.00622
Ir5 -0.00187 0.00375 -0.00628
Ir6 0.00186 0.01904 0.00427
Ir7 -0.00356 -0.00328 -0.00659
Ir8 0.00049 -0.01158 0.00453
Pt1 0.00041 0.00744 -0.00732
Pt2 0.00120 -0.00042 -0.00562
Pt3 -0.00085 0.01652 0.02273
Pt4 0.00085 0.00109 -0.00377
Pt5 0.00015 0.00219 -0.00083
Pt6 -0.00187 -0.00028 -0.00468
Pt7 0.00067 0.00149 0.00345
Pt8 -0.00110 0.00093 -0.00432

Ir4 moved by 0.00000 -0.01500 0.00000
Ti1 0.00499 0.00530 0.01111
Ti2 0.00103 -0.00084 0.00286
Ti3 0.00567 -0.00500 0.01463
Ti4 0.01498 -0.01123 -0.01550
Ti5 -0.00398 0.00168 0.01295
Ti6 -0.00077 -0.01118 -0.00968
Ti7 -0.00513 -0.00089 0.01373
Ti8 -0.02411 -0.02520 -0.01580
Fe1 0.00316 -0.00126 -0.00404
Fe2 0.00021 -0.00015 0.00181
Fe3 0.00590 -0.00347 0.00107
Fe4 0.00008 0.00010 -0.00599
Fe5 -0.00494 -0.00015 -0.00194
Fe6 -0.00196 -0.01608 0.01470
Fe7 -0.00342 -0.00269 -0.00006
Fe8 0.00328 -0.00788 -0.01302
Lu1 -0.02035 -0.03326 -0.00330
Lu2 0.00209 0.00263 -0.00269
Lu3 0.00055 0.00002 0.00184
Lu4 0.00250 -0.00139 -0.00348
Lu5 -0.00054 -0.00212 0.00588
Lu6 -0.00221 0.00115 -0.00277
Lu7 -0.00101 -0.00124 0.00111
Lu8 -0.00228 -0.00096 -0.00242
Ir1 0.00005 -0.00125 -0.00497
Ir2 -0.00032 -0.00588 0.01403
Ir3 0.00395 0.00176 -0.00506
Ir4 0.01996 0.15553 0.01953
Ir5 -0.00155 0.00066 -0.00587
Ir6 0.00273 -0.01130 0.00564
Ir7 -0.00423 -0.00087 -0.00678
Ir8 0.00512 0.00337 0.00387
Pt1 0.00027 -0.00699 0.00655
Pt2 0.00125 0.00021 -0.00371
Pt3 0.00053 -0.01797 -0.01489
Pt4 0.00109 0.00076 -0.00486
Pt5 0.00037 -0.00234 0.00290
Pt6 -0.00193 0.00013 -0.00418
Pt7 0.00021 -0.00206 0.00075
Pt8 -0.00121 0.00035 -0.00397

Ir4 moved by -0.00206 -0.00268 0.01461
Ti1 0.00546 0.00604 0.01165
Ti2 0.00086 -0.00083 0.00289
Ti3 0.00480 -0.00598 0.01155
Ti4 0.00742 0.00187 -0.00962
Ti5 -0.00562 0.00278 0.01309
Ti6 -0.00809 0.00190 -0.01024
Ti7 -0.00445 -0.00252 0.00999
Ti8 -0.01499 -0.00915 -0.01282
Fe1 0.00223 -0.00245 -0.00391
Fe2 0.00060 -0.00110 -0.00083
Fe3 0.02470 0.00122 0.02237
Fe4 -0.00093 0.00188 -0.00215
Fe5 -0.00481 -0.00056 -0.00245
Fe6 -0.00059 -0.01870 0.01150
Fe7 -0.03676 0.00010 0.04335
Fe8 0.00404 0.00777 0.00325
Lu1 -0.00247 -0.01074 -0.00460
Lu2 0.00326 0.00200 -0.00229
Lu3 0.00064 0.00026 0.00163
Lu4 0.00102 -0.00136 -0.00030
Lu5 -0.00026 -0.00018 0.00383
Lu6 -0.00341 0.00009 -0.00276
Lu7 -0.00052 -0.00096 0.00171
Lu8 0.00101 -0.00065 0.00380
Ir1 0.00063 0.00040 -0.00272
Ir2 -0.00027 0.00347 0.01781
Ir3 0.00128 -0.00014 -0.00112
Ir4 0.02805 0.01987 -0.12279
Ir5 -0.00110 0.00154 -0.00535
Ir6 0.00122 0.00201 0.00148
Ir7 -0.00431 -0.00160 0.00108
Ir8 0.00218 -0.00342 -0.00031
Pt1 0.00085 -0.00632 0.00918
Pt2 0.00094 -0.00007 -0.00292
Pt3 -0.00170 0.01305 0.01946
Pt4 0.00231 0.00087 -0.00327
Pt5 0.00021 -0.00162 0.00237
Pt6 -0.00168 -0.00026 -0.00226
Pt7 0.00057 0.00066 0.00334
Pt8 -0.00226 0.00083 -0.00259

Ir4 moved by 0.00206 0.00268 -0.01461
Ti1 0.00726 0.00510 0.01591
Ti2 0.00120 -0.00065 0.00325
Ti3 0.00445 -0.00566 0.01325
Ti4 0.00324 0.00309 -0.01360
Ti5 -0.00601 0.00079 0.01815
Ti6 -0.00176 -0.00138 -0.01585
Ti7 -0.00443 -0.00103 0.01402
Ti8 0.00340 0.00820 -0.01326
Fe1 0.00515 -0.00298 -0.00389
Fe2 0.00119 0.00144 -0.00394
Fe3 -0.01521 -0.00083 -0.02094
Fe4 -0.00095 0.00107 -0.00191
Fe5 -0.00509 -0.00218 -0.00205
Fe6 -0.00328 0.01803 -0.02277
Fe7 0.02617 0.00039 -0.03975
Fe8 0.00566 -0.00519 -0.00862
Lu1 0.00849 0.00783 -0.00346
Lu2 -0.00008 -0.00113 -0.00312
Lu3 0.00093 0.00019 0.00315
Lu4 0.00223 0.00117 -0.00371
Lu5 -0.00073 -0.00138 0.00403
Lu6 -0.00049 -0.00171 -0.00302
Lu7 -0.00127 0.00150 0.00440
Lu8 -0.00410 0.00204 -0.00795
Ir1 0.00027 0.00149 -0.00795
Ir2 -0.00263 0.00757 0.01006
Ir3 0.00676 -0.00055 -0.00819
Ir4 -0.03251 -0.03093 0.14629
Ir5 -0.00226 0.00279 -0.00679
Ir6 0.00350 0.00593 0.00841
Ir7 -0.00347 -0.00248 -0.01419
Ir8 0.00360 -0.00473 0.00829
Pt1 -0.00016 0.00718 -0.01010
Pt2 0.00152 -0.00013 -0.00642
Pt3 0.00139 -0.01466 -0.01105
Pt4 -0.00037 0.00097 -0.00530
Pt5 0.00033 0.00161 -0.00010
Pt6 -0.00213 0.00012 -0.00664
Pt7 0.00029 -0.00135 0.00104
Pt8 -0.00006 0.00044 -0.00566

Ir5 moved by 0.01500 0.00000 0.00000
Ti1 0.01968 0.02409 0.01681
Ti2 0.00242 -0.00077 -0.00610
Ti3 0.01696 -0.02304 0.01451
Ti4 0.00605 0.00253 -0.01057
Ti5 0.00185 -0.01652 0.01260
Ti6 -0.00490 0.00022 -0.01316
Ti7 0.00344 0.01721 0.00838
Ti8 -0.00503 -0.00019 -0.01296
Fe1 0.02261 -0.00266 -0.03213
Fe2 0.00506 0.00009 -0.00187
Fe3 0.00608 0.00024 0.00086
Fe4 0.00356 0.00193 -0.00138
Fe5 0.01295 -0.00135 0.02563
Fe6 -0.00502 -0.00147 -0.00601
Fe7 -0.00343 0.00028 -0.00015
Fe8 0.00201 0.00452 -0.00015
Lu1 0.00368 -0.00131 -0.00395
Lu2 0.00035 0.00046 -0.00250
Lu3 0.00054 0.00031 0.00201
Lu4 0.00015 -0.00035 -0.00138
Lu5 0.00141 -0.00078 0.00296
Lu6 -0.00144 -0.00081 -0.00286
Lu7 -0.00081 0.00044 0.00269
Lu8 -0.00105 0.00079 -0.00186
Ir1 0.01671 0.00126 -0.00634
Ir2 -0.00303 0.00530 0.01456
Ir3 0.01396 -0.00075 -0.00508
Ir4 -0.00381 -0.00584 0.01271
Ir5 -0.11366 -0.00168 0.00226
Ir6 0.00303 0.00377 0.00392
Ir7 -0.00196 -0.00216 -0.00732
Ir8 0.00239 -0.00393 0.00370
Pt1 -0.00035 -0.00005 0.00021
Pt2 0.00296 0.00089 -0.00404
Pt3 -0.00073 -0.00047 0.00310
Pt4 0.00249 -0.00022 -0.00371
Pt5 -0.00076 0.00016 0.00077
Pt6 -0.00240 0.00109 -0.00407
Pt7 -0.00058 -0.00040 0.00348
Pt8 -0.00132 -0.00083 -0.00357

Ir5 moved by -0.01500 0.00000 0.00000
Ti1 -0.00628 -0.01218 0.01078
Ti2 0.00001 -0.00071 0.01226
Ti3 -0.00703 0.01059 0.01021
Ti4 0.00450 0.00206 -0.01259
Ti5 -0.01424 0.02083 0.01877
Ti6 -0.00485 0.00045 -0.01285
Ti7 -0.01303 -0.02151 0.01576
Ti8 -0.00636 -0.00092 -0.01288
Fe1 -0.01449 -0.00276 0.02310
Fe2 -0.00327 0.00031 -0.00291
Fe3 0.00233 0.00015 -0.00008
Fe4 -0.00546 0.00088 -0.00264
Fe5 -0.02360 -0.00141 -0.03114
Fe6 0.00117 0.00155 -0.00562
Fe7 -0.00528 0.00015 0.00176
Fe8 0.00777 -0.00200 -0.00511
Lu1 0.00221 -0.00137 -0.00413
Lu2 0.00269 0.00040 -0.00290
Lu3 0.00114 0.00015 0.00273
Lu4 0.00267 0.00009 -0.00210
Lu5 -0.00260 -0.00084 0.00502
Lu6 -0.00231 -0.00084 -0.00296
Lu7 -0.00111 0.00016 0.00347
Lu8 -0.00162 0.00062 -0.00178
Ir1 -0.01456 0.00062 -0.00440
Ir2 0.00013 0.00573 0.01355
Ir3 -0.00592 0.00003 -0.00459
Ir4 -0.00143 -0.00551 0.01192
Ir5 0.10903 0.00606 -0.01220
Ir6 0.00175 0.00417 0.00558
Ir7 -0.00581 -0.00198 -0.00594
Ir8 0.00326 -0.00414 0.00443
Pt1 0.00108 0.00009 -0.00050
Pt2 -0.00053 -0.00098 -0.00529
Pt3 0.00037 -0.00032 0.00577
Pt4 -0.00058 0.00195 -0.00489
Pt5 0.00123 -0.00021 0.00137
Pt6 -0.00139 -0.00132 -0.00496
Pt7 0.00141 -0.00027 0.00085
Pt8 -0.00096 0.00218 -0.00486

Ir5 moved by 0.00000 0.01500 0.00000
Ti1 0.01864 0.02484 0.01561
Ti2 0.00120 0.00121 0.00336
Ti3 -0.00461 0.01066 0.01175
Ti4 0.00318 0.00233 -0.00893
Ti5 -0.01199 0.01345 0.01845
Ti6 -0.00609 -0.00003 -0.01614
Ti7 0.00209 0.01038 0.00923
Ti8 -0.00419 -0.00056 -0.01058
Fe1 0.00411 -0.00052 -0.00365
Fe2 0.00110 0.00114 -0.00668
Fe3 0.00398 -0.00143 0.00035
Fe4 -0.00119 0.00182 0.00290
Fe5 -0.00485 0.00254 -0.00204
Fe6 -0.00332 0.01639 -0.02586
Fe7 -0.00456 -0.00219 0.00068
Fe8 0.00899 0.01876 0.01546
Lu1 0.00392 -0.00152 -0.00597
Lu2 0.00128 0.00168 -0.00151
Lu3 0.00086 -0.00172 0.00235
Lu4 0.00154 0.00107 -0.00301
Lu5 -0.00069 0.00001 0.00398
Lu6 -0.00152 -0.00055 -0.00269
Lu7 -0.00100 -0.00120 0.00321
Lu8 -0.00150 0.00103 -0.00213
Ir1 0.00005 -0.01520 -0.00573
Ir2 -0.00146 0.00380 0.01359
Ir3 0.00362 0.01615 -0.00494
Ir4 -0.00271 -0.00414 0.01195
Ir5 -0.00554 -0.15052 -0.00752
Ir6 0.00228 0.00183 0.00535
Ir7 -0.00386 0.00718 -0.00664
Ir8 0.00279 -0.00201 0.00378
Pt1 0.00042 0.00012 -0.00007
Pt2 0.00147 0.00208 -0.00301
Pt3 -0.00012 -0.00077 0.00451
Pt4 0.00055 0.00324 -0.00596
Pt5 0.00019 0.00019 0.00180
Pt6 -0.00179 0.02067 0.01771
Pt7 0.00048 -0.00060 0.00176
Pt8 -0.00168 0.02038 -0.02473

Ir5 moved by 0.00000 -0.01500 0.00000
Ti1 -0.00484 -0.01286 0.01212
Ti2 0.00111 -0.00269 0.00299
Ti3 0.01487 -0.02316 0.01308
Ti4 0.00725 0.00235 -0.01403
Ti5 -0.00055 -0.00942 0.01296
Ti6 -0.00353 0.00062 -0.00970
Ti7 -0.01187 -0.01446 0.01498
Ti8 -0.00708 -0.00045 -0.01511
Fe1 0.00330 -0.00496 -0.00384
Fe2 0.00070 -0.00085 0.00179
Fe3 0.00444 0.00184 0.00041
Fe4 -0.00072 0.00112 -0.00701
Fe5 -0.00509 -0.00530 -0.00207
Fe6 -0.00067 -0.01564 0.01312
Fe7 -0.00404 0.00262 0.00090
Fe8 0.00055 -0.01701 -0.02182
Lu1 0.00190 -0.00121 -0.00200
Lu2 0.00176 -0.00083 -0.00392
Lu3 0.00078 0.00218 0.00241
Lu4 0.00129 -0.00131 -0.00047
Lu5 -0.00047 -0.00162 0.00406
Lu6 -0.00222 -0.00112 -0.00315
Lu7 -0.00088 0.00181 0.00293
Lu8 -0.00117 0.00040 -0.00154
Ir1 0.00081 0.01710 -0.00535
Ir2 -0.00147 0.00723 0.01433
Ir3 0.00451 -0.01688 -0.00482
Ir4 -0.00254 -0.00723 0.01269
Ir5 0.00217 0.15500 -0.00608
Ir6 0.00245 0.00610 0.00435
Ir7 -0.00389 -0.01128 -0.00672
Ir8 0.00283 -0.00606 0.00434
Pt1 0.00029 -0.00008 -0.00020
Pt2 0.00095 -0.00236 -0.00630
Pt3 -0.00024 -0.00002 0.00432
Pt4 0.00136 -0.00131 -0.00264
Pt5 0.00030 -0.00023 0.00039
Pt6 -0.00202 -0.02001 -0.02550
Pt7 0.00035 -0.00007 0.00254
Pt8 -0.00062 -0.01992 0.01753

Ir5 moved by -0.00206 -0.00268 0.01461
Ti1 0.00020 -0.00281 0.01495
Ti2 -0.00119 -0.00111 0.00351
Ti3 0.00263 -0.00449 0.01440
Ti4 0.00570 0.00256 -0.01365
Ti5 -0.00348 0.00138 0.01876
Ti6 -0.00484 -0.00027 -0.01453
Ti7 -0.00435 -0.00492 0.01579
Ti8 -0.00592 -0.00019 -0.01525
Fe1 -0.02549 -0.00308 0.03436
Fe2 -0.00022 -0.00128 -0.00169
Fe3 0.00566 0.00033 0.00025
Fe4 -0.00142 0.00258 -0.00315
Fe5 0.01384 -0.00246 0.01932
Fe6 -0.00028 -0.01584 0.00842
Fe7 -0.00561 0.00098 0.00121
Fe8 0.00647 0.01184 0.00418
Lu1 0.00244 -0.00157 -0.00459
Lu2 0.00219 -0.00016 -0.00336
Lu3 0.00030 0.00053 0.00245
Lu4 0.00198 0.00016 -0.00177
Lu5 -0.00514 -0.00101 0.01155
Lu6 -0.00247 -0.00074 -0.00309
Lu7 0.00043 0.00058 0.00326
Lu8 -0.00182 0.00057 -0.00145
Ir1 -0.00070 0.00364 -0.01315
Ir2 -0.00030 0.00588 0.02125
Ir3 0.00200 -0.00290 -0.00904
Ir4 -0.00273 -0.00611 0.01297
Ir5 0.02113 0.02952 -0.15508
Ir6 0.00212 0.00413 0.00869
Ir7 -0.00397 -0.00369 -0.00322
Ir8 0.00268 -0.00471 0.00694
Pt1 -0.00076 0.00037 0.00093
Pt2 0.00135 0.00107 -0.00392
Pt3 0.00004 -0.00074 0.00654
Pt4 0.00133 -0.00100 -0.00301
Pt5 0.00127 -0.00007 0.00133
Pt6 -0.00223 0.01915 0.01355
Pt7 0.00002 -0.00040 0.00381
Pt8 -0.00084 -0.02572 0.02152

Ir5 moved by 0.00206 0.00268 -0.01461
Ti1 0.01276 0.01389 0.01284
Ti2 0.00354 -0.00040 0.00303
Ti3 0.00676 -0.00708 0.01057
Ti4 0.00479 0.00207 -0.00950
Ti5 -0.00832 0.00201 0.01267
Ti6 -0.00484 0.00088 -0.01151
Ti7 -0.00477 0.00141 0.00847
Ti8 -0.00539 -0.00086 -0.01056
Fe1 0.03481 -0.00234 -0.04423
Fe2 0.00206 0.00168 -0.00285
Fe3 0.00274 0.00005 0.00052
Fe4 -0.00049 0.00021 -0.00058
Fe5 -0.02481 -0.00023 -0.02460
Fe6 -0.00375 0.01687 -0.02063
Fe7 -0.00305 -0.00055 0.00039
Fe8 0.00320 -0.00976 -0.00954
Lu1 0.00344 -0.00115 -0.00351
Lu2 0.00085 0.00103 -0.00210
Lu3 0.00142 -0.00007 0.00233
Lu4 0.00086 -0.00041 -0.00177
Lu5 0.00360 -0.00061 -0.00303
Lu6 -0.00127 -0.00091 -0.00277
Lu7 -0.00235 0.00003 0.00289
Lu8 -0.00085 0.00086 -0.00224
Ir1 0.00163 -0.00178 0.00249
Ir2 -0.00265 0.00513 0.00641
Ir3 0.00616 0.00215 -0.00072
Ir4 -0.00252 -0.00520 0.01167
Ir5 -0.02498 -0.02467 0.14349
Ir6 0.00273 0.00378 0.00076
Ir7 -0.00385 -0.00045 -0.01005
Ir8 0.00296 -0.00336 0.00108
Pt1 0.00149 -0.00033 -0.00122
Pt2 0.00105 -0.00125 -0.00556
Pt3 -0.00037 -0.00003 0.00233
Pt4 0.00053 0.00277 -0.00573
Pt5 -0.00079 0.00002 0.00083
Pt6 -0.00159 -0.01840 -0.02203
Pt7 0.00079 -0.00026 0.00050
Pt8 -0.00144 0.02529 -0.02858

Ir6 moved by 0.01500 0.00000 0.00000
Ti1 0.00627 0.00554 0.01470
Ti2 -0.00031 -0.00085 0.00329
Ti3 0.00544 -0.00604 0.01245
Ti4 0.01699 -0.01409 -0.00938
Ti5 -0.00500 0.00176 0.01558
Ti6 0.00627 -0.01535 -0.01620
Ti7 -0.00386 -0.00163 0.01112
Ti8 0.01184 0.02435 -0.01599
Fe1 0.01990 -0.00062 -0.02641
Fe2 -0.00216 -0.00125 -0.00477
Fe3 0.00517 0.00052 0.00113
Fe4 -0.00093 0.00111 0.00077
Fe5 0.01447 -0.00174 0.02507
Fe6 0.00261 -0.00061 -0.00451
Fe7 -0.00311 0.00027 -0.00029
Fe8 0.00801 0.00110 -0.00217
Lu1 0.02131 0.02642 -0.00254
Lu2 0.00362 0.00127 -0.00488
Lu3 -0.00034 0.00052 0.00241
Lu4 0.00061 0.00002 -0.00145
Lu5 -0.00019 -0.00086 0.00396
Lu6 0.00209 -0.00056 -0.00339
Lu7 -0.00038 0.00042 0.00245
Lu8 -0.00158 0.00049 -0.00183
Ir1 -0.00104 0.00114 -0.00589
Ir2 0.01755 0.00781 0.01560
Ir3 0.00258 -0.00082 -0.00468
Ir4 0.00743 -0.00607 0.01251
Ir5 -0.00104 0.00212 -0.00616
Ir6 -0.13612 -0.01866 0.00154
Ir7 -0.00471 -0.00174 -0.00692
Ir8 0.00278 -0.00299 0.00321
Pt1 0.00203 -0.00088 0.00010
Pt2 0.00051 -0.00004 -0.00405
Pt3 0.00235 -0.00057 0.00432
Pt4 0.00039 0.00110 -0.00543
Pt5 0.00246 -0.00027 0.00051
Pt6 -0.00269 -0.00017 -0.00507
Pt7 0.00281 -0.00066 0.00408
Pt8 -0.00197 0.00047 -0.00281

Ir6 moved by -0.01500 0.00000 0.00000
Ti1 0.00633 0.00545 0.01288
Ti2 0.00236 -0.00069 0.00274
Ti3 0.00370 -0.00553 0.01237
Ti4 -0.00733 0.01960 -0.01374
Ti5 -0.00650 0.00168 0.01569
Ti6 -0.01519 0.01519 -0.00972
Ti7 -0.00487 -0.00183 0.01289
Ti8 -0.02222 -0.02418 -0.00981
Fe1 -0.01334 -0.00483 0.01950
Fe2 0.00401 0.00138 -0.00005
Fe3 0.00316 -0.00012 -0.00045
Fe4 -0.00101 0.00186 -0.00475
Fe5 -0.02365 -0.00102 -0.02850
Fe6 -0.00652 0.00081 -0.00718
Fe7 -0.00542 0.00017 0.00183
Fe8 0.00170 0.00119 -0.00320
Lu1 -0.01631 -0.03023 -0.00552
Lu2 -0.00083 -0.00042 -0.00067
Lu3 0.00188 -0.00001 0.00230
Lu4 0.00211 -0.00028 -0.00201
Lu5 -0.00078 -0.00077 0.00390
Lu6 -0.00557 -0.00103 -0.00265
Lu7 -0.00139 0.00019 0.00372
Lu8 -0.00098 0.00087 -0.00176
Ir1 0.00187 0.00075 -0.00504
Ir2 -0.01935 0.00317 0.01236
Ir3 0.00560 0.00008 -0.00497
Ir4 -0.01270 -0.00520 0.01217
Ir5 -0.00232 0.00229 -0.00569
Ir6 0.13984 0.02657 0.00656
Ir7 -0.00306 -0.00238 -0.00644
Ir8 0.00281 -0.00513 0.00493
Pt1 -0.00134 0.00084 -0.00037
Pt2 0.00192 -0.00019 -0.00527
Pt3 -0.00275 -0.00013 0.00448
Pt4 0.00151 0.00078 -0.00321
Pt5 -0.00196 0.00021 0.00170
Pt6 -0.00107 0.00001 -0.00378
Pt7 -0.00197 0.00005 0.00025
Pt8 -0.00030 0.00082 -0.00549

Ir6 moved by 0.00000 0.01500 0.00000
Ti1 0.00775 0.00556 0.01092
Ti2 0.00107 0.00122 0.00623
Ti3 0.00355 -0.00593 0.01430
Ti4 -0.00612 0.01720 -0.01559
Ti5 -0.00735 0.00215 0.01288
Ti6 -0.00805 0.01121 -0.00976
Ti7 -0.00391 -0.00209 0.01332
Ti8 0.01434 0.02643 -0.01579
Fe1 0.00193 0.00105 -0.00359
Fe2 0.00086 0.01568 0.01787
Fe3 0.00471 -0.00068 -0.00015
Fe4 0.00035 0.01019 -0.01113
Fe5 -0.00570 0.00079 -0.00341
Fe6 -0.00135 0.00064 -0.00154
Fe7 -0.00425 -0.00167 0.00088
Fe8 0.00392 0.00250 -0.00660
Lu1 0.02484 0.02930 -0.00338
Lu2 0.00070 0.00187 -0.00417
Lu3 0.00084 0.00171 0.00015
Lu4 0.00052 -0.00205 -0.00124
Lu5 -0.00041 -0.00074 0.00410
Lu6 -0.00117 0.00091 -0.00307
Lu7 -0.00061 0.00027 0.00265
Lu8 -0.00068 -0.00085 -0.00101
Ir1 0.00096 -0.00059 -0.00494
Ir2 -0.00350 -0.00126 0.01438
Ir3 0.00359 0.00066 -0.00454
Ir4 -0.00259 0.00958 0.01315
Ir5 -0.00188 0.00011 -0.00629
Ir6 -0.02009 -0.15633 0.00610
Ir7 -0.00347 0.00010 -0.00635
Ir8 0.00159 0.00850 0.00509
Pt1 0.00022 0.00230 0.00146
Pt2 0.00106 0.00020 -0.00454
Pt3 -0.00003 0.00144 0.00228
Pt4 0.00092 0.00066 -0.00411
Pt5 0.00029 0.00832 0.00870
Pt6 -0.00182 0.00027 -0.00381
Pt7 0.00007 0.01111 -0.01494
Pt8 -0.00104 0.00024 -0.00455

Ir6 moved by 0.00000 -0.01500 0.00000
Ti1 0.00495 0.00553 0.01656
Ti2 0.00099 -0.00272 -0.00014
Ti3 0.00567 -0.00572 0.01038
Ti4 0.01548 -0.01194 -0.00758
Ti5 -0.00423 0.00139 0.01826
Ti6 -0.00072 -0.01139 -0.01615
Ti7 -0.00492 -0.00146 0.01058
Ti8 -0.02417 -0.02633 -0.01006
Fe1 0.00527 -0.00660 -0.00465
Fe2 0.00096 -0.01490 -0.02172
Fe3 0.00364 0.00109 0.00088
Fe4 -0.00231 -0.00774 0.00780
Fe5 -0.00413 -0.00350 -0.00145
Fe6 -0.00258 -0.00049 -0.01007
Fe7 -0.00431 0.00207 0.00068
Fe8 0.00583 -0.00014 0.00129
Lu1 -0.02049 -0.03313 -0.00465
Lu2 0.00216 -0.00104 -0.00138
Lu3 0.00072 -0.00122 0.00458
Lu4 0.00222 0.00179 -0.00222
Lu5 -0.00057 -0.00086 0.00377
Lu6 -0.00238 -0.00255 -0.00286
Lu7 -0.00117 0.00034 0.00352
Lu8 -0.00190 0.00222 -0.00258
Ir1 -0.00008 0.00243 -0.00581
Ir2 0.00060 0.01209 0.01391
Ir3 0.00453 -0.00141 -0.00514
Ir4 -0.00252 -0.02076 0.01162
Ir5 -0.00148 0.00437 -0.00582
Ir6 0.02510 0.16439 0.00450
Ir7 -0.00427 -0.00418 -0.00704
Ir8 0.00396 -0.01646 0.00314
Pt1 0.00046 -0.00218 -0.00179
Pt2 0.00136 -0.00042 -0.00481
Pt3 -0.00038 -0.00231 0.00643
Pt4 0.00098 0.00122 -0.00449
Pt5 0.00021 -0.00886 -0.00714
Pt6 -0.00194 -0.00043 -0.00507
Pt7 0.00075 -0.01124 0.01841
Pt8 -0.00124 0.00106 -0.00372

Ir6 moved by -0.00206 -0.00268 0.01461
Ti1 0.00682 0.00488 0.01219
Ti2 0.00123 -0.00223 0.00116
Ti3 0.00462 -0.00547 0.01079
Ti4 0.00304 0.00310 -0.00801
Ti5 -0.00537 0.00170 0.01449
Ti6 -0.00361 -0.00171 -0.00999
Ti7 -0.00449 -0.00176 0.01008
Ti8 -0.00771 -0.00609 -0.00982
Fe1 -0.02021 -0.00517 0.02514
Fe2 0.00051 0.01306 0.00850
Fe3 0.00505 0.00061 0.00055
Fe4 -0.00046 -0.00801 0.00705
Fe5 0.01988 -0.00221 0.02970
Fe6 -0.00303 0.00145 -0.00635
Fe7 -0.00522 0.00008 0.00097
Fe8 0.00434 0.00026 -0.00173
Lu1 -0.00527 -0.01169 -0.00513
Lu2 0.00220 0.00015 -0.00024
Lu3 0.00131 0.00067 0.00215
Lu4 -0.00018 0.00003 -0.00191
Lu5 -0.00065 -0.00072 0.00368
Lu6 -0.00558 -0.00098 0.00345
Lu7 -0.00135 0.00030 0.00298
Lu8 0.00040 0.00152 -0.00199
Ir1 0.00034 0.00083 0.00224
Ir2 -0.00499 0.00579 0.00994
Ir3 0.00417 -0.00042 -0.00410
Ir4 -0.00348 -0.00901 0.00872
Ir5 -0.00258 0.00310 -0.00189
Ir6 0.02311 0.03618 -0.13111
Ir7 -0.00397 -0.00233 -0.00491
Ir8 0.00217 -0.00729 0.00637
Pt1 0.00005 0.00131 0.00096
Pt2 0.00035 0.00014 -0.00328
Pt3 -0.00102 -0.00239 0.00586
Pt4 0.00155 0.00065 -0.00191
Pt5 -0.00097 0.00597 0.00981
Pt6 -0.00064 -0.00019 -0.00343
Pt7 0.00128 -0.01495 0.02161
Pt8 -0.00155 0.00083 -0.00260

Ir6 moved by 0.00206 0.00268 -0.01461
Ti1 0.00583 0.00613 0.01545
Ti2 0.00082 0.00069 0.00486
Ti3 0.00457 -0.00611 0.01400
Ti4 0.00717 0.00143 -0.01527
Ti5 -0.00617 0.00178 0.01677
Ti6 -0.00580 0.00234 -0.01608
Ti7 -0.00432 -0.00175 0.01393
Ti8 -0.00330 0.00501 -0.01613
Fe1 0.02586 -0.00035 -0.03151
Fe2 0.00130 -0.01228 -0.01311
Fe3 0.00330 -0.00021 0.00016
Fe4 -0.00143 0.01028 -0.01056
Fe5 -0.02838 -0.00056 -0.03305
Fe6 -0.00090 -0.00122 -0.00552
Fe7 -0.00329 0.00039 0.00059
Fe8 0.00531 0.00202 -0.00377
Lu1 0.01095 0.00911 -0.00314
Lu2 0.00052 0.00072 -0.00567
Lu3 0.00025 -0.00016 0.00258
Lu4 0.00289 -0.00032 -0.00157
Lu5 -0.00032 -0.00089 0.00420
Lu6 0.00237 -0.00059 -0.00998
Lu7 -0.00044 0.00031 0.00321
Lu8 -0.00299 -0.00019 -0.00159
Ir1 0.00052 0.00111 -0.01277
Ir2 0.00192 0.00532 0.01793
Ir3 0.00397 -0.00035 -0.00558
Ir4 -0.00176 -0.00238 0.01606
Ir5 -0.00085 0.00134 -0.00993
Ir6 -0.01803 -0.02884 0.14025
Ir7 -0.00380 -0.00180 -0.00840
Ir8 0.00342 -0.00077 0.00182
Pt1 0.00063 -0.00128 -0.00112
Pt2 0.00207 -0.00034 -0.00602
Pt3 0.00067 0.00168 0.00306
Pt4 0.00034 0.00120 -0.00673
Pt5 0.00149 -0.00655 -0.00790
Pt6 -0.00312 0.00004 -0.00542
Pt7 -0.00051 0.01559 -0.01839
Pt8 -0.00072 0.00046 -0.00569

Ir7 moved by 0.01500 0.00000 0.00000
Ti1 0.01742 -0.01284 0.01764
Ti2 0.00110 -0.00084 0.00317
Ti3 0.01458 0.01119 0.01572
Ti4 0.00537 0.00188 -0.01123
Ti5 0.00239 0.01260 0.01137
Ti6 -0.00400 0.00071 -0.01434
Ti7 0.00346 -0.01332 0.00729
Ti8 -0.00466 -0.00112 -0.01373
Fe1 0.00495 -0.00304 -0.00306
Fe2 0.00556 0.00030 -0.00186
Fe3 0.02123 0.00039 -0.02467
Fe4 0.00383 0.00098 -0.00161
Fe5 -0.00363 -0.00156 -0.00316
Fe6 -0.00513 0.00052 -0.00675
Fe7 0.01603 0.00018 0.02885
Fe8 0.00232 -0.00064 -0.00115
Lu1 0.00343 -0.00125 -0.00413
Lu2 0.00053 0.00085 -0.00277
Lu3 0.00412 0.00026 0.00494
Lu4 0.00058 -0.00032 -0.00182
Lu5 0.00014 -0.00085 0.00416
Lu6 -0.00170 -0.00077 -0.00295
Lu7 0.00348 0.00030 -0.00084
Lu8 -0.00101 0.00056 -0.00198
Ir1 0.01046 0.00135 -0.00448
Ir2 -0.00298 0.00573 0.01422
Ir3 0.01793 -0.00060 -0.00375
Ir4 -0.00467 -0.00535 0.01179
Ir5 0.00026 0.00223 -0.00585
Ir6 0.00152 0.00436 0.00481
Ir7 -0.11963 0.00180 -0.01341
Ir8 0.00338 -0.00442 0.00628
Pt1 -0.00014 0.00017 -0.00144
Pt2 0.00249 -0.00068 -0.00440
Pt3 -0.00084 -0.00046 0.00505
Pt4 0.00212 0.00163 -0.00384
Pt5 -0.00033 -0.00014 0.00279
Pt6 -0.00034 0.00067 -0.00347
Pt7 -0.00047 -0.00034 0.00177
Pt8 0.00090 -0.00012 -0.00319

Ir7 moved by -0.01500 0.00000 0.00000
Ti1 -0.00392 0.02328 0.00999
Ti2 0.00115 -0.00064 0.00289
Ti3 -0.00456 -0.02220 0.00905
Ti4 0.00516 0.00290 -0.01188
Ti5 -0.01470 -0.00968 0.01997
Ti6 -0.00574 -0.00018 -0.01166
Ti7 -0.01297 0.01036 0.01682
Ti8 -0.00671 0.00016 -0.01211
Fe1 0.00247 -0.00242 -0.00473
Fe2 -0.00376 0.00002 -0.00291
Fe3 -0.01208 -0.00003 0.02451
Fe4 -0.00572 0.00194 -0.00240
Fe5 -0.00629 -0.00120 -0.00135
Fe6 0.00119 -0.00014 -0.00487
Fe7 -0.02547 0.00029 -0.02842
Fe8 0.00739 0.00273 -0.00410
Lu1 0.00247 -0.00154 -0.00395
Lu2 0.00251 -0.00006 -0.00263
Lu3 -0.00222 0.00019 0.00006
Lu4 0.00225 0.00014 -0.00164
Lu5 -0.00125 -0.00077 0.00367
Lu6 -0.00205 -0.00087 -0.00288
Lu7 -0.00559 0.00032 0.00729
Lu8 -0.00168 0.00084 -0.00166
Ir1 -0.00961 0.00055 -0.00624
Ir2 0.00006 0.00530 0.01361
Ir3 -0.01010 -0.00014 -0.00599
Ir4 -0.00055 -0.00601 0.01312
Ir5 -0.00360 0.00220 -0.00629
Ir6 0.00318 0.00356 0.00507
Ir7 0.11200 -0.00583 0.00161
Ir8 0.00229 -0.00368 0.00150
Pt1 0.00084 -0.00017 0.00121
Pt2 -0.00005 0.00039 -0.00492
Pt3 0.00050 -0.00029 0.00378
Pt4 -0.00021 0.00031 -0.00476
Pt5 0.00081 0.00009 -0.00058
Pt6 -0.00348 -0.00077 -0.00550
Pt7 0.00128 -0.00032 0.00248
Pt8 -0.00321 0.00137 -0.00517

Ir7 moved by 0.00000 0.01500 0.00000
Ti1 -0.00292 0.02175 0.01143
Ti2 0.00108 -0.00488 0.00295
Ti3 0.01316 0.00946 0.01410
Ti4 0.00659 0.00239 -0.01367
Ti5 -0.00016 0.01465 0.01260
Ti6 -0.00357 -0.00019 -0.00976
Ti7 -0.01186 0.01235 0.01519
Ti8 -0.00698 -0.00074 -0.01538
Fe1 0.00408 -0.00436 -0.00412
Fe2 0.00110 0.00108 0.00168
Fe3 0.00400 0.00233 0.00023
Fe4 -0.00111 0.00238 -0.00656
Fe5 -0.00488 -0.00352 -0.00226
Fe6 -0.00197 0.01589 0.01221
Fe7 -0.00435 0.00348 0.00119
Fe8 0.00178 0.01981 -0.02146
Lu1 0.00205 -0.00139 -0.00225
Lu2 0.00168 0.00176 -0.00492
Lu3 0.00079 0.00167 0.00243
Lu4 0.00136 0.00126 0.00045
Lu5 -0.00043 -0.00240 0.00401
Lu6 -0.00213 -0.00069 -0.00308
Lu7 -0.00076 0.00141 0.00295
Lu8 -0.00127 0.00077 -0.00167
Ir1 0.00084 0.01738 -0.00510
Ir2 -0.00138 0.00675 0.01405
Ir3 0.00419 -0.01138 -0.00514
Ir4 -0.00250 -0.00688 0.01261
Ir5 -0.00177 0.01143 -0.00614
Ir6 0.00266 0.00610 0.00512
Ir7 -0.00019 -0.14707 -0.00553
Ir8 0.00287 -0.00602 0.00400
Pt1 0.00024 -0.00031 -0.00026
Pt2 0.00168 0.00237 -0.00598
Pt3 -0.00018 -0.00020 0.00442
Pt4 0.00059 0.00335 -0.00301
Pt5 0.00019 -0.00041 0.00050
Pt6 -0.00296 0.01475 -0.01837
Pt7 0.00043 0.00009 0.00251
Pt8 0.00007 0.01579 0.01004

Ir7 moved by 0.00000 -0.01500 0.00000
Ti1 0.01665 -0.01143 0.01636
Ti2 0.00112 0.00339 0.00312
Ti3 -0.00298 -0.02038 0.01081
Ti4 0.00386 0.00225 -0.00935
Ti5 -0.01237 -0.01187 0.01881
Ti6 -0.00604 0.00082 -0.01614
Ti7 0.00211 -0.01516 0.00900
Ti8 -0.00429 -0.00032 -0.01039
Fe1 0.00327 -0.00113 -0.00368
Fe2 0.00075 -0.00063 -0.00651
Fe3 0.00446 -0.00191 0.00081
Fe4 -0.00078 0.00041 0.00251
Fe5 -0.00499 0.00079 -0.00226
Fe6 -0.00195 -0.01615 -0.02489
Fe7 -0.00428 -0.00304 0.00075
Fe8 0.00788 -0.01691 0.01511
Lu1 0.00377 -0.00131 -0.00573
Lu2 0.00136 -0.00097 -0.00054
Lu3 0.00095 -0.00121 0.00248
Lu4 0.00147 -0.00145 -0.00398
Lu5 -0.00062 0.00078 0.00387
Lu6 -0.00161 -0.00095 -0.00276
Lu7 -0.00122 -0.00080 0.00339
Lu8 -0.00141 0.00063 -0.00200
Ir1 0.00008 -0.01549 -0.00582
Ir2 -0.00156 0.00427 0.01382
Ir3 0.00395 0.01065 -0.00493
Ir4 -0.00273 -0.00447 0.01213
Ir5 -0.00159 -0.00703 -0.00617
Ir6 0.00202 0.00182 0.00479
Ir7 -0.00785 0.14290 -0.00860
Ir8 0.00274 -0.00203 0.00407
Pt1 0.00046 0.00032 -0.00001
Pt2 0.00073 -0.00252 -0.00331
Pt3 -0.00019 -0.00055 0.00446
Pt4 0.00130 -0.00154 -0.00555
Pt5 0.00031 0.00036 0.00169
Pt6 -0.00080 -0.01559 0.01034
Pt7 0.00041 -0.00075 0.00179
Pt8 -0.00234 -0.01380 -0.01751

Ir7 moved by -0.00206 -0.00268 0.01461
Ti1 0.00370 0.00622 0.01726
Ti2 -0.00369 0.00014 0.00392
Ti3 -0.00084 -0.01131 0.01543
Ti4 0.00557 0.00252 -0.01231
Ti5 -0.00536 -0.00109 0.02133
Ti6 -0.00575 0.00103 -0.01496
Ti7 -0.00118 -0.00450 0.01638
Ti8 -0.00572 -0.00087 -0.01422
Fe1 0.00438 -0.00235 -0.00368
Fe2 0.00000 0.00143 -0.00339
Fe3 -0.01989 -0.00072 0.03035
Fe4 -0.00120 -0.00013 -0.00171
Fe5 -0.00652 -0.00111 -0.00178
Fe6 -0.00127 0.01005 0.00094
Fe7 0.01978 0.00006 0.03097
Fe8 0.00712 -0.01558 0.00972
Lu1 0.00308 -0.00128 -0.00543
Lu2 0.00199 0.00112 -0.00300
Lu3 0.00514 -0.00007 0.01059
Lu4 0.00170 -0.00142 -0.00329
Lu5 0.00155 -0.00048 0.00441
Lu6 -0.00216 -0.00069 -0.00284
Lu7 -0.00880 -0.00001 0.01577
Lu8 -0.00173 0.00052 -0.00208
Ir1 -0.00075 -0.00213 -0.00962
Ir2 -0.00131 0.00544 0.01483
Ir3 0.00088 0.00134 -0.00950
Ir4 -0.00140 -0.00544 0.02008
Ir5 -0.00260 0.00059 -0.00281
Ir6 0.00217 0.00387 0.00667
Ir7 0.00398 0.02493 -0.15999
Ir8 0.00447 -0.00353 0.00632
Pt1 0.00085 -0.00039 0.00233
Pt2 0.00142 -0.00146 -0.00400
Pt3 -0.00117 -0.00010 0.00559
Pt4 0.00117 0.00133 -0.00396
Pt5 -0.00027 0.00011 0.00257
Pt6 0.00005 -0.01820 0.01283
Pt7 0.00202 -0.00033 0.00277
Pt8 0.00065 0.01248 0.00750

Ir7 moved by 0.00206 0.00268 -0.01461
Ti1 0.00924 0.00504 0.01055
Ti2 0.00596 -0.00162 0.00220
Ti3 0.01037 -0.00045 0.00949
Ti4 0.00493 0.00221 -0.01086
Ti5 -0.00652 0.00470 0.01010
Ti6 -0.00385 -0.00048 -0.01106
Ti7 -0.00786 0.00083 0.00773
Ti8 -0.00560 -0.00012 -0.01165
Fe1 0.00298 -0.00312 -0.00412
Fe2 0.00186 -0.00115 -0.00111
Fe3 0.02988 0.00112 -0.03105
Fe4 -0.00065 0.00304 -0.00205
Fe5 -0.00339 -0.00164 -0.00275
Fe6 -0.00269 -0.01014 -0.01270
Fe7 -0.02966 0.00041 -0.03031
Fe8 0.00241 0.01872 -0.01554
Lu1 0.00275 -0.00147 -0.00264
Lu2 0.00104 -0.00033 -0.00245
Lu3 -0.00312 0.00052 -0.00524
Lu4 0.00113 0.00125 -0.00022
Lu5 -0.00262 -0.00114 0.00342
Lu6 -0.00158 -0.00096 -0.00303
Lu7 0.00630 0.00063 -0.00869
Lu8 -0.00096 0.00088 -0.00158
Ir1 0.00160 0.00402 -0.00121
Ir2 -0.00162 0.00564 0.01305
Ir3 0.00729 -0.00218 -0.00007
Ir4 -0.00388 -0.00597 0.00439
Ir5 -0.00075 0.00381 -0.00940
Ir6 0.00253 0.00408 0.00315
Ir7 -0.01188 -0.02874 0.14695
Ir8 0.00124 -0.00459 0.00145
Pt1 -0.00015 0.00040 -0.00254
Pt2 0.00098 0.00114 -0.00543
Pt3 0.00083 -0.00066 0.00324
Pt4 0.00071 0.00059 -0.00477
Pt5 0.00077 -0.00015 -0.00036
Pt6 -0.00382 0.01683 -0.02084
Pt7 -0.00120 -0.00034 0.00148
Pt8 -0.00295 -0.01059 -0.01553

Ir8 moved by 0.01500 0.00000 0.00000
Ti1 0.00636 0.00574 0.01419
Ti2 -0.00036 -0.00089 0.00298
Ti3 0.00524 -0.00609 0.01168
Ti4 0.01798 0.02022 -0.00833
Ti5 -0.00503 0.00223 0.01515
Ti6 0.00570 0.01543 -0.01567
Ti7 -0.00416 -0.00236 0.01062
Ti8 0.01166 -0.02495 -0.01545
Fe1 0.00452 -0.00287 -0.00308
Fe2 -0.00212 0.00124 -0.00476
Fe3 0.02011 -0.00213 -0.02087
Fe4 -0.00097 0.00204 0.00077
Fe5 -0.00373 -0.00122 -0.00326
Fe6 0.00259 0.00061 -0.00483
Fe7 0.01618 0.00051 0.02953
Fe8 0.00809 0.00117 -0.00212
Lu1 0.02188 -0.03002 -0.00196
Lu2 0.00083 0.00017 -0.00230
Lu3 -0.00021 0.00015 0.00232
Lu4 0.00351 -0.00088 -0.00364
Lu5 -0.00052 -0.00090 0.00368
Lu6 -0.00218 -0.00063 -0.00285
Lu7 -0.00018 0.00038 0.00239
Lu8 0.00241 0.00050 -0.00184
Ir1 -0.00083 0.00107 -0.00474
Ir2 0.00852 0.00565 0.01343
Ir3 0.00210 -0.00014 -0.00570
Ir4 0.01549 -0.00798 0.01373
Ir5 -0.00211 0.00218 -0.00632
Ir6 0.00233 0.00279 0.00406
Ir7 -0.00338 -0.00198 -0.00473
Ir8 -0.13577 0.01864 -0.00387
Pt1 0.00196 0.00077 -0.00013
Pt2 0.00064 0.00002 -0.00558
Pt3 0.00239 -0.00009 0.00426
Pt4 0.00034 0.00063 -0.00337
Pt5 0.00254 0.00019 0.00028
Pt6 -0.00263 -0.00008 -0.00326
Pt7 0.00285 0.00004 0.00388
Pt8 -0.00198 0.00082 -0.00428

Ir8 moved by -0.01500 0.00000 0.00000
Ti1 0.00622 0.00542 0.01341
Ti2 0.00240 -0.00053 0.00304
Ti3 0.00388 -0.00561 0.01312
Ti4 -0.00834 -0.01630 -0.01477
Ti5 -0.00648 0.00130 0.01614
Ti6 -0.01462 -0.01414 -0.01028
Ti7 -0.00457 -0.00120 0.01342
Ti8 -0.02203 0.02284 -0.01038
Fe1 0.00275 -0.00259 -0.00472
Fe2 0.00398 -0.00067 -0.00006
Fe3 -0.01238 0.00252 0.02241
Fe4 -0.00098 0.00072 -0.00476
Fe5 -0.00605 -0.00151 -0.00124
Fe6 -0.00654 -0.00042 -0.00686
Fe7 -0.02399 -0.00005 -0.02688
Fe8 0.00159 0.00120 -0.00325
Lu1 -0.01688 0.02834 -0.00611
Lu2 0.00210 0.00069 -0.00311
Lu3 0.00175 0.00025 0.00239
Lu4 -0.00092 0.00064 0.00004
Lu5 -0.00045 -0.00072 0.00421
Lu6 -0.00145 -0.00097 -0.00294
Lu7 -0.00158 0.00023 0.00378
Lu8 -0.00482 0.00084 -0.00202
Ir1 0.00169 0.00079 -0.00594
Ir2 -0.01145 0.00527 0.01441
Ir3 0.00602 -0.00059 -0.00420
Ir4 -0.01968 -0.00335 0.01108
Ir5 -0.00123 0.00223 -0.00591
Ir6 0.00236 0.00515 0.00578
Ir7 -0.00446 -0.00210 -0.00823
Ir8 0.14042 -0.02670 0.01026
Pt1 -0.00127 -0.00069 -0.00014
Pt2 0.00179 -0.00020 -0.00378
Pt3 -0.00279 -0.00074 0.00454
Pt4 0.00154 0.00119 -0.00522
Pt5 -0.00204 -0.00022 0.00193
Pt6 -0.00114 -0.00008 -0.00564
Pt7 -0.00202 -0.00076 0.00045
Pt8 -0.00028 0.00048 -0.00397

Ir8 moved by 0.00000 0.01500 0.00000
Ti1 0.00480 0.00605 0.01653
Ti2 0.00116 0.00118 0.00007
Ti3 0.00570 -0.00652 0.01045
Ti4 0.01601 0.01781 -0.00765
Ti5 -0.00384 0.00163 0.01843
Ti6 -0.00104 0.01153 -0.01615
Ti7 -0.00511 -0.00260 0.01057
Ti8 -0.02421 0.02500 -0.01000
Fe1 0.00318 -0.00416 -0.00350
Fe2 0.00082 0.01585 -0.02198
Fe3 0.00582 0.00370 -0.00030
Fe4 -0.00233 0.01054 0.00787
Fe5 -0.00494 -0.00267 -0.00240
Fe6 -0.00262 0.00047 -0.01008
Fe7 -0.00349 0.00303 0.00182
Fe8 0.00578 0.00243 0.00112
Lu1 -0.02084 0.03081 -0.00462
Lu2 0.00233 -0.00149 -0.00337
Lu3 0.00076 0.00175 0.00442
Lu4 0.00202 0.00127 -0.00032
Lu5 -0.00061 -0.00068 0.00384
Lu6 -0.00242 -0.00243 -0.00349
Lu7 -0.00114 0.00042 0.00340
Lu8 -0.00191 0.00249 -0.00190
Ir1 0.00021 0.00229 -0.00581
Ir2 -0.00100 0.02056 0.01334
Ir3 0.00411 -0.00154 -0.00520
Ir4 -0.00060 -0.01309 0.01214
Ir5 -0.00159 0.00424 -0.00643
Ir6 0.00341 0.01638 0.00406
Ir7 -0.00426 -0.00406 -0.00649
Ir8 0.02568 -0.16452 0.00353
Pt1 0.00043 0.00220 -0.00177
Pt2 0.00123 -0.00024 -0.00469
Pt3 -0.00028 0.00159 0.00649
Pt4 0.00111 0.00129 -0.00467
Pt5 0.00025 0.00856 -0.00693
Pt6 -0.00190 -0.00034 -0.00521
Pt7 0.00073 0.01042 0.01842
Pt8 -0.00133 0.00084 -0.00358

Ir8 moved by 0.00000 -0.01500 0.00000
Ti1 0.00788 0.00499 0.01095
Ti2 0.00091 -0.00265 0.00602
Ti3 0.00352 -0.00507 0.01424
Ti4 -0.00671 -0.01378 -0.01551
Ti5 -0.00774 0.00186 0.01269
Ti6 -0.00774 -0.01022 -0.00977
Ti7 -0.00372 -0.00093 0.01336
Ti8 0.01439 -0.02709 -0.01587
Fe1 0.00412 -0.00130 -0.00431
Fe2 0.00103 -0.01592 0.01815
Fe3 0.00246 -0.00321 0.00066
Fe4 0.00037 -0.00727 -0.01120
Fe5 -0.00488 -0.00003 -0.00211
Fe6 -0.00133 -0.00021 -0.00151
Fe7 -0.00506 -0.00263 -0.00066
Fe8 0.00394 -0.00014 -0.00643
Lu1 0.02518 -0.03239 -0.00342
Lu2 0.00060 0.00236 -0.00203
Lu3 0.00080 -0.00134 0.00033
Lu4 0.00063 -0.00150 -0.00330
Lu5 -0.00037 -0.00097 0.00405
Lu6 -0.00123 0.00084 -0.00230
Lu7 -0.00063 0.00020 0.00280
Lu8 -0.00057 -0.00110 -0.00187
Ir1 0.00073 -0.00042 -0.00487
Ir2 -0.00181 -0.00972 0.01457
Ir3 0.00404 0.00082 -0.00453
Ir4 -0.00462 0.00186 0.01296
Ir5 -0.00180 0.00019 -0.00581
Ir6 0.00126 -0.00857 0.00587
Ir7 -0.00352 -0.00007 -0.00675
Ir8 -0.01970 0.15644 0.00532
Pt1 0.00025 -0.00227 0.00144
Pt2 0.00121 0.00003 -0.00463
Pt3 -0.00011 -0.00227 0.00223
Pt4 0.00079 0.00055 -0.00396
Pt5 0.00025 -0.00811 0.00851
Pt6 -0.00188 0.00019 -0.00365
Pt7 0.00008 -0.01162 -0.01495
Pt8 -0.00095 0.00046 -0.00472

Ir8 moved by -0.00206 -0.00268 0.01461
Ti1 0.00722 0.00593 0.01125
Ti2 0.00139 0.00019 0.00233
Ti3 0.00413 -0.00592 0.01162
Ti4 -0.00123 -0.00432 -0.00951
Ti5 -0.00620 0.00257 0.01339
Ti6 -0.00447 -0.00176 -0.00920
Ti7 -0.00445 -0.00210 0.01054
Ti8 -0.00054 -0.00401 -0.01113
Fe1 0.00509 -0.00235 -0.00383
Fe2 0.00041 -0.01887 0.01593
Fe3 -0.02007 0.00147 0.02870
Fe4 -0.00009 0.00748 0.00315
Fe5 -0.00562 -0.00064 -0.00245
Fe6 -0.00275 -0.00124 -0.00486
Fe7 0.02060 -0.00002 0.03393
Fe8 0.00398 0.00167 -0.00314
Lu1 0.00287 -0.00192 -0.00499
Lu2 -0.00030 0.00094 -0.00278
Lu3 0.00103 -0.00079 0.00117
Lu4 0.00183 -0.00032 0.00008
Lu5 -0.00054 -0.00086 0.00372
Lu6 0.00000 -0.00102 -0.00256
Lu7 -0.00129 0.00016 0.00277
Lu8 -0.00457 0.00011 0.00411
Ir1 0.00046 -0.00001 -0.00437
Ir2 -0.00306 0.00362 0.01062
Ir3 0.00525 0.00025 0.00285
Ir4 -0.00657 -0.00372 0.00782
Ir5 -0.00199 0.00157 -0.00314
Ir6 0.00132 0.00286 0.00755
Ir7 -0.00158 -0.00172 -0.00399
Ir8 0.01099 0.02067 -0.12950
Pt1 -0.00006 -0.00196 0.00147
Pt2 0.00173 -0.00050 -0.00233
Pt3 -0.00095 0.00089 0.00523
Pt4 -0.00015 0.00125 -0.00293
Pt5 -0.00092 -0.00859 0.01223
Pt6 -0.00213 -0.00012 -0.00268
Pt7 0.00115 0.01047 0.01610
Pt8 0.00013 0.00065 -0.00320

Ir8 moved by 0.00206 0.00268 -0.01461
Ti1 0.00546 0.00524 0.01631
Ti2 0.00066 -0.00160 0.00370
Ti3 0.00501 -0.00574 0.01317
Ti4 0.01138 0.00918 -0.01375
Ti5 -0.00538 0.00097 0.01784
Ti6 -0.00488 0.00235 -0.01688
Ti7 -0.00433 -0.00142 0.01349
Ti8 -0.01055 0.00321 -0.01489
Fe1 0.00220 -0.00308 -0.00397
Fe2 0.00146 0.01826 -0.02003
Fe3 0.02687 -0.00106 -0.02657
Fe4 -0.00182 -0.00437 -0.00700
Fe5 -0.00416 -0.00210 -0.00204
Fe6 -0.00118 0.00142 -0.00700
Fe7 -0.02784 0.00051 -0.03126
Fe8 0.00566 0.00073 -0.00240
Lu1 0.00288 -0.00108 -0.00315
Lu2 0.00320 -0.00007 -0.00265
Lu3 0.00052 0.00117 0.00354
Lu4 0.00069 0.00009 -0.00403
Lu5 -0.00044 -0.00077 0.00416
Lu6 -0.00364 -0.00056 -0.00321
Lu7 -0.00048 0.00045 0.00340
Lu8 0.00241 0.00124 -0.00843
Ir1 0.00039 0.00181 -0.00632
Ir2 0.00010 0.00747 0.01730
Ir3 0.00289 -0.00096 -0.01235
Ir4 0.00118 -0.00767 0.01683
Ir5 -0.00136 0.00283 -0.00897
Ir6 0.00338 0.00508 0.00232
Ir7 -0.00623 -0.00235 -0.00897
Ir8 -0.00514 -0.02861 0.13668
Pt1 0.00075 0.00202 -0.00165
Pt2 0.00068 0.00033 -0.00703
Pt3 0.00060 -0.00168 0.00370
Pt4 0.00203 0.00057 -0.00564
Pt5 0.00144 0.00947 -0.01078
Pt6 -0.00164 -0.00005 -0.00619
Pt7 -0.00035 -0.01191 -0.01223
Pt8 -0.00239 0.00065 -0.00505

Pt1 moved by 0.01500 0.00000 0.00000
Ti1 0.00584 0.00556 0.01393
Ti2 0.00072 -0.00073 0.00304
Ti3 0.00383 -0.00588 0.01244
Ti4 0.00518 0.00237 -0.01122
Ti5 -0.00586 0.00183 0.01557
Ti6 0.01125 0.00032 -0.03733
Ti7 -0.00428 -0.00181 0.01208
Ti8 -0.00614 -0.00045 -0.01334
Fe1 0.00394 -0.00281 -0.00344
Fe2 0.00103 0.00000 -0.00226
Fe3 0.00440 0.00037 0.00077
Fe4 0.00015 0.00153 -0.00372
Fe5 -0.00477 -0.00092 -0.00291
Fe6 -0.00229 0.00026 -0.00601
Fe7 -0.00386 -0.00016 0.00015
Fe8 0.00427 0.00096 -0.00260
Lu1 0.02779 -0.00139 0.03174
Lu2 0.02300 0.02823 -0.01232
Lu3 -0.00354 0.00025 0.00184
Lu4 0.02296 -0.02800 -0.01134
Lu5 0.00002 -0.00089 0.00393
Lu6 0.01872 -0.03180 0.00807
Lu7 0.00649 0.00035 0.00362
Lu8 0.01917 0.03163 0.00920
Ir1 -0.00048 0.00094 -0.00414
Ir2 0.00078 0.00537 0.01470
Ir3 0.00319 -0.00030 -0.00529
Ir4 -0.00032 -0.00562 0.01323
Ir5 -0.00237 0.00227 -0.00735
Ir6 0.00404 0.00386 0.00485
Ir7 -0.00440 -0.00217 -0.00623
Ir8 0.00442 -0.00399 0.00392
Pt1 -0.15929 0.00013 -0.01410
Pt2 0.00259 0.00147 -0.00142
Pt3 -0.00219 -0.00038 0.00430
Pt4 0.00232 -0.00062 -0.00103
Pt5 0.01589 -0.00003 0.00226
Pt6 -0.00056 -0.00159 -0.00780
Pt7 0.00817 -0.00033 0.00166
Pt8 0.00023 0.00213 -0.00746

Pt1 moved by -0.01500 0.00000 0.00000
Ti1 0.00686 0.00551 0.01377
Ti2 0.00134 -0.00075 0.00305
Ti3 0.00538 -0.00575 0.01239
Ti4 0.00528 0.00236 -0.01198
Ti5 -0.00574 0.00165 0.01574
Ti6 -0.02128 0.00026 0.01219
Ti7 -0.00454 -0.00169 0.01195
Ti8 -0.00516 -0.00055 -0.01253
Fe1 0.00340 -0.00267 -0.00432
Fe2 0.00078 0.00035 -0.00238
Fe3 0.00401 0.00006 -0.00006
Fe4 -0.00209 0.00133 -0.00019
Fe5 -0.00510 -0.00184 -0.00156
Fe6 -0.00162 -0.00006 -0.00577
Fe7 -0.00473 0.00063 0.00140
Fe8 0.00545 0.00136 -0.00277
Lu1 -0.02139 -0.00136 -0.03858
Lu2 -0.01904 -0.02605 0.00658
Lu3 0.00511 0.00021 0.00306
Lu4 -0.01921 0.02643 0.00754
Lu5 -0.00100 -0.00073 0.00399
Lu6 -0.02316 0.03146 -0.01415
Lu7 -0.00824 0.00026 0.00239
Lu8 -0.02254 -0.03153 -0.01309
Ir1 0.00131 0.00096 -0.00663
Ir2 -0.00371 0.00565 0.01318
Ir3 0.00500 -0.00044 -0.00442
Ir4 -0.00493 -0.00576 0.01151
Ir5 -0.00094 0.00215 -0.00486
Ir6 0.00066 0.00411 0.00502
Ir7 -0.00342 -0.00195 -0.00708
Ir8 0.00119 -0.00416 0.00426
Pt1 0.16035 -0.00010 0.01254
Pt2 -0.00010 -0.00170 -0.00793
Pt3 0.00181 -0.00039 0.00462
Pt4 -0.00036 0.00249 -0.00759
Pt5 -0.01647 -0.00002 -0.00002
Pt6 -0.00327 0.00141 -0.00110
Pt7 -0.00728 -0.00033 0.00267
Pt8 -0.00256 -0.00081 -0.00084

Pt1 moved by 0.00000 0.01500 0.00000
Ti1 0.00636 0.00529 0.01343
Ti2 0.00100 -0.00054 0.00301
Ti3 0.00456 -0.00588 0.01279
Ti4 0.00529 0.00032 -0.01161
Ti5 -0.00579 0.00174 0.01542
Ti6 -0.00489 0.00185 -0.01295
Ti7 -0.00436 -0.00184 0.01233
Ti8 -0.00568 -0.00252 -0.01303
Fe1 0.00296 -0.00264 -0.00445
Fe2 0.00088 0.00044 -0.00235
Fe3 0.00486 0.00024 0.00089
Fe4 -0.00090 0.00109 -0.00197
Fe5 -0.00404 -0.00148 -0.00280
Fe6 -0.00203 0.00060 -0.00591
Fe7 -0.00520 0.00010 0.00132
Fe8 0.00489 0.00117 -0.00273
Lu1 0.00283 -0.00283 -0.00420
Lu2 0.02518 0.02996 -0.01191
Lu3 0.00082 -0.00010 0.00244
Lu4 -0.02079 0.02824 0.00693
Lu5 -0.00045 -0.00121 0.00394
Lu6 -0.02868 0.03596 -0.01550
Lu7 -0.00097 0.00392 0.00296
Lu8 0.02382 0.03600 0.01010
Ir1 0.00024 0.00103 -0.00531
Ir2 -0.00112 0.01318 0.02020
Ir3 0.00422 -0.00064 -0.00483
Ir4 -0.00288 0.00132 0.00699
Ir5 -0.00172 0.00231 -0.00573
Ir6 0.00149 0.00620 0.00660
Ir7 -0.00374 -0.00237 -0.00710
Ir8 0.00353 -0.00182 0.00260
Pt1 0.00066 -0.16051 0.00016
Pt2 0.00257 0.00009 -0.00210
Pt3 -0.00018 0.00955 0.00450
Pt4 -0.00029 0.00120 -0.00690
Pt5 0.00029 -0.00702 0.00110
Pt6 -0.00301 0.00001 -0.00207
Pt7 0.00040 0.00884 0.00226
Pt8 -0.00007 0.00073 -0.00653

Pt1 moved by 0.00000 -0.01500 0.00000
Ti1 0.00633 0.00577 0.01427
Ti2 0.00106 -0.00094 0.00310
Ti3 0.00463 -0.00574 0.01207
Ti4 0.00515 0.00441 -0.01159
Ti5 -0.00579 0.00172 0.01587
Ti6 -0.00471 -0.00127 -0.01309
Ti7 -0.00445 -0.00164 0.01171
Ti8 -0.00559 0.00153 -0.01286
Fe1 0.00437 -0.00283 -0.00334
Fe2 0.00093 -0.00009 -0.00229
Fe3 0.00355 0.00017 -0.00020
Fe4 -0.00099 0.00177 -0.00202
Fe5 -0.00581 -0.00125 -0.00170
Fe6 -0.00188 -0.00039 -0.00583
Fe7 -0.00337 0.00034 0.00021
Fe8 0.00483 0.00115 -0.00270
Lu1 0.00288 0.00008 -0.00415
Lu2 -0.02069 -0.02778 0.00598
Lu3 0.00076 0.00056 0.00238
Lu4 0.02508 -0.02982 -0.01091
Lu5 -0.00053 -0.00040 0.00396
Lu6 0.02334 -0.03594 0.00909
Lu7 -0.00082 -0.00332 0.00288
Lu8 -0.02809 -0.03626 -0.01432
Ir1 0.00058 0.00087 -0.00547
Ir2 -0.00181 -0.00174 0.00823
Ir3 0.00396 -0.00009 -0.00491
Ir4 -0.00237 -0.01311 0.01827
Ir5 -0.00159 0.00210 -0.00646
Ir6 0.00321 0.00172 0.00336
Ir7 -0.00408 -0.00174 -0.00623
Ir8 0.00208 -0.00628 0.00566
Pt1 0.00039 0.16054 0.00111
Pt2 -0.00008 -0.00030 -0.00730
Pt3 -0.00018 -0.01031 0.00441
Pt4 0.00226 0.00066 -0.00177
Pt5 0.00020 0.00697 0.00119
Pt6 -0.00083 -0.00018 -0.00686
Pt7 0.00043 -0.00951 0.00207
Pt8 -0.00228 0.00057 -0.00182

Pt1 moved by -0.00206 -0.00268 0.01461
Ti1 0.00595 0.00532 0.01257
Ti2 0.00103 -0.00092 0.00197
Ti3 0.00505 -0.00553 0.01041
Ti4 0.00328 0.00253 -0.01298
Ti5 -0.00534 0.00130 0.01418
Ti6 -0.02547 -0.00002 0.01517
Ti7 -0.00423 -0.00126 0.01014
Ti8 -0.00375 -0.00008 -0.01370
Fe1 0.00357 -0.00222 -0.00341
Fe2 0.00103 0.00034 -0.00206
Fe3 0.00382 -0.00023 0.00011
Fe4 -0.00339 0.00127 0.00325
Fe5 -0.00484 -0.00146 -0.00243
Fe6 -0.00206 0.00016 -0.00440
Fe7 -0.00391 0.00030 -0.00005
Fe8 0.00509 0.00098 0.00026
Lu1 0.03295 -0.00099 0.02997
Lu2 -0.01002 -0.01416 0.00458
Lu3 0.00062 0.00032 0.00040
Lu4 -0.00226 0.00438 0.00242
Lu5 -0.00053 -0.00079 0.00387
Lu6 0.00568 -0.01117 0.00101
Lu7 -0.00284 -0.00034 0.02442
Lu8 -0.00290 -0.00160 -0.00248
Ir1 -0.00010 0.00156 -0.00535
Ir2 -0.00127 0.01159 0.02163
Ir3 0.00535 -0.00087 -0.00337
Ir4 -0.00200 -0.01411 0.02205
Ir5 -0.00121 0.00226 -0.00486
Ir6 0.00250 0.00519 0.00602
Ir7 -0.00514 -0.00212 -0.00443
Ir8 0.00245 -0.00605 0.00567
Pt1 0.00921 0.02791 -0.12827
Pt2 0.00400 0.00197 -0.00176
Pt3 -0.00003 -0.00215 0.00415
Pt4 0.00419 -0.00113 -0.00065
Pt5 -0.00339 0.00117 -0.00327
Pt6 -0.00504 0.00221 -0.00138
Pt7 -0.00120 -0.00192 0.00064
Pt8 -0.00477 -0.00163 -0.00002

Pt1 moved by 0.00206 0.00268 -0.01461
Ti1 0.00674 0.00575 0.01514
Ti2 0.00103 -0.00058 0.00417
Ti3 0.00417 -0.00610 0.01441
Ti4 0.00714 0.00223 -0.01021
Ti5 -0.00626 0.00218 0.01710
Ti6 0.01458 0.00064 -0.03958
Ti7 -0.00458 -0.00223 0.01385
Ti8 -0.00752 -0.00089 -0.01218
Fe1 0.00377 -0.00326 -0.00435
Fe2 0.00079 0.00002 -0.00261
Fe3 0.00459 0.00065 0.00061
Fe4 0.00138 0.00159 -0.00709
Fe5 -0.00501 -0.00130 -0.00206
Fe6 -0.00186 0.00002 -0.00732
Fe7 -0.00466 0.00016 0.00158
Fe8 0.00466 0.00134 -0.00554
Lu1 -0.02590 -0.00169 -0.03693
Lu2 0.01354 0.01550 -0.01005
Lu3 0.00091 0.00015 0.00444
Lu4 0.00527 -0.00474 -0.00589
Lu5 -0.00045 -0.00084 0.00403
Lu6 -0.00967 0.00976 -0.00679
Lu7 0.00113 0.00098 -0.02056
Lu8 0.00012 0.00298 -0.00115
Ir1 0.00094 0.00037 -0.00539
Ir2 -0.00165 -0.00015 0.00646
Ir3 0.00278 0.00012 -0.00639
Ir4 -0.00323 0.00201 0.00323
Ir5 -0.00212 0.00219 -0.00734
Ir6 0.00221 0.00279 0.00384
Ir7 -0.00263 -0.00201 -0.00893
Ir8 0.00314 -0.00211 0.00252
Pt1 -0.00878 -0.02841 0.12646
Pt2 -0.00155 -0.00221 -0.00758
Pt3 -0.00036 0.00139 0.00474
Pt4 -0.00229 0.00303 -0.00799
Pt5 0.00387 -0.00122 0.00549
Pt6 0.00126 -0.00243 -0.00754
Pt7 0.00205 0.00130 0.00371
Pt8 0.00251 0.00300 -0.00830

Pt2 moved by 0.01500 0.00000 0.00000
Ti1 0.02614 0.00382 0.04382
Ti2 0.01575 0.02049 -0.00763
Ti3 0.00469 -0.00633 0.01243
Ti4 0.00454 0.00233 -0.01199
Ti5 0.01327 0.00202 -0.00884
Ti6 -0.00501 0.00035 -0.01307
Ti7 -0.00490 -0.00154 0.01215
Ti8 -0.00598 -0.00053 -0.01271
Fe1 0.00401 -0.00311 -0.00322
Fe2 0.00083 0.00007 -0.00223
Fe3 0.00437 0.00053 0.00136
Fe4 -0.00177 0.00137 -0.00213
Fe5 -0.00489 -0.00125 -0.00293
Fe6 0.00159 0.00040 -0.00546
Fe7 -0.00389 -0.00003 0.00021
Fe8 0.00523 0.00113 -0.00269
Lu1 0.00242 -0.00137 -0.00407
Lu2 0.00106 0.00030 -0.00261
Lu3 0.02029 -0.03078 -0.00838
Lu4 -0.00246 -0.00015 -0.00157
Lu5 0.02059 -0.03143 0.01647
Lu6 -0.00128 -0.00086 -0.00284
Lu7 0.01381 0.02233 0.01161
Lu8 0.00691 -0.00017 -0.00244
Ir1 -0.00018 0.00089 -0.00479
Ir2 -0.00252 0.00568 0.01509
Ir3 0.00562 0.00065 -0.00665
Ir4 -0.00317 -0.00572 0.01198
Ir5 0.00009 0.00244 -0.00567
Ir6 0.00163 0.00381 0.00392
Ir7 -0.00262 -0.00155 -0.00619
Ir8 0.00223 -0.00403 0.00454
Pt1 0.00167 0.00134 0.00316
Pt2 -0.14382 0.02061 -0.01083
Pt3 0.00117 -0.00145 0.00802
Pt4 -0.00081 -0.00019 -0.00442
Pt5 0.00138 -0.00100 -0.00196
Pt6 0.01217 -0.00206 -0.00376
Pt7 0.00158 0.00083 -0.00117
Pt8 0.01026 0.00217 -0.00452

Pt2 moved by -0.01500 0.00000 0.00000
Ti1 -0.01398 0.00734 -0.01715
Ti2 -0.01462 -0.02320 0.01405
Ti3 0.00447 -0.00532 0.01239
Ti4 0.00588 0.00240 -0.01119
Ti5 -0.02425 0.00148 0.03924
Ti6 -0.00459 0.00022 -0.01299
Ti7 -0.00387 -0.00196 0.01188
Ti8 -0.00528 -0.00046 -0.01315
Fe1 0.00327 -0.00235 -0.00457
Fe2 0.00097 0.00028 -0.00246
Fe3 0.00399 -0.00012 -0.00065
Fe4 -0.00017 0.00152 -0.00173
Fe5 -0.00493 -0.00149 -0.00160
Fe6 -0.00549 -0.00020 -0.00634
Fe7 -0.00465 0.00048 0.00132
Fe8 0.00448 0.00119 -0.00273
Lu1 0.00340 -0.00139 -0.00402
Lu2 0.00197 0.00053 -0.00288
Lu3 -0.01942 0.03246 0.01341
Lu4 0.00527 -0.00009 -0.00208
Lu5 -0.02062 0.02848 -0.00821
Lu6 -0.00246 -0.00077 -0.00302
Lu7 -0.01490 -0.02074 -0.00524
Lu8 -0.00953 0.00156 -0.00106
Ir1 0.00104 0.00120 -0.00582
Ir2 -0.00041 0.00535 0.01279
Ir3 0.00250 -0.00142 -0.00306
Ir4 -0.00210 -0.00566 0.01273
Ir5 -0.00339 0.00192 -0.00656
Ir6 0.00304 0.00410 0.00595
Ir7 -0.00516 -0.00249 -0.00717
Ir8 0.00339 -0.00405 0.00363
Pt1 -0.00102 -0.00131 -0.00339
Pt2 0.14706 -0.02077 0.00248
Pt3 -0.00157 0.00067 0.00090
Pt4 0.00275 0.00209 -0.00427
Pt5 -0.00084 0.00096 0.00416
Pt6 -0.01692 0.00194 -0.00520
Pt7 -0.00068 -0.00150 0.00547
Pt8 -0.01258 -0.00090 -0.00385

Pt2 moved by 0.00000 0.01500 0.00000
Ti1 0.00602 0.00667 0.01445
Ti2 0.01232 0.02076 -0.00673
Ti3 0.00504 -0.00871 0.01196
Ti4 0.00515 0.00200 -0.01132
Ti5 -0.00647 0.00521 0.01607
Ti6 -0.00467 0.00034 -0.01317
Ti7 -0.00461 -0.00414 0.01219
Ti8 -0.00558 -0.00053 -0.01262
Fe1 0.00306 -0.00280 -0.00496
Fe2 0.00097 0.00049 -0.00247
Fe3 0.00526 0.00009 0.00146
Fe4 -0.00115 0.00276 -0.00190
Fe5 -0.00434 -0.00161 -0.00320
Fe6 -0.00238 -0.00053 -0.00618
Fe7 -0.00509 0.00012 0.00175
Fe8 0.00488 0.00137 -0.00287
Lu1 0.00283 -0.00133 -0.00490
Lu2 0.00164 0.00012 -0.00257
Lu3 -0.02397 0.03468 0.01505
Lu4 0.00181 -0.00054 -0.00141
Lu5 -0.02653 0.03115 -0.00734
Lu6 -0.00183 -0.00101 -0.00305
Lu7 0.01454 0.02311 0.01119
Lu8 -0.00182 0.00438 -0.00344
Ir1 -0.00086 0.02106 0.01753
Ir2 -0.00154 0.00586 0.01398
Ir3 0.00342 0.01509 -0.02015
Ir4 -0.00252 -0.00601 0.01235
Ir5 -0.00071 0.00443 -0.00442
Ir6 0.00241 0.00427 0.00525
Ir7 -0.00443 0.00039 -0.00769
Ir8 0.00292 -0.00418 0.00365
Pt1 0.00190 0.00020 0.00230
Pt2 0.02195 -0.16533 -0.01278
Pt3 -0.00063 -0.00034 0.00228
Pt4 0.00219 0.01116 -0.00470
Pt5 -0.00108 0.00016 0.00373
Pt6 0.00009 -0.00919 -0.00380
Pt7 0.00158 -0.00050 -0.00007
Pt8 0.00028 0.01084 -0.00348

Pt2 moved by 0.00000 -0.01500 0.00000
Ti1 0.00667 0.00446 0.01337
Ti2 -0.01164 -0.02356 0.01339
Ti3 0.00415 -0.00294 0.01288
Ti4 0.00529 0.00271 -0.01191
Ti5 -0.00501 -0.00171 0.01526
Ti6 -0.00494 0.00024 -0.01288
Ti7 -0.00419 0.00061 0.01185
Ti8 -0.00569 -0.00047 -0.01329
Fe1 0.00424 -0.00268 -0.00279
Fe2 0.00084 -0.00014 -0.00214
Fe3 0.00313 0.00033 -0.00072
Fe4 -0.00077 0.00011 -0.00201
Fe5 -0.00548 -0.00116 -0.00128
Fe6 -0.00155 0.00074 -0.00544
Fe7 -0.00346 0.00034 -0.00018
Fe8 0.00483 0.00095 -0.00252
Lu1 0.00299 -0.00141 -0.00320
Lu2 0.00139 0.00070 -0.00291
Lu3 0.02400 -0.03266 -0.00975
Lu4 0.00102 0.00029 -0.00220
Lu5 0.02715 -0.03408 0.01581
Lu6 -0.00192 -0.00063 -0.00280
Lu7 -0.01514 -0.02132 -0.00467
Lu8 -0.00085 -0.00303 0.00013
Ir1 0.00172 -0.01995 -0.02950
Ir2 -0.00136 0.00518 0.01390
Ir3 0.00474 -0.01512 0.00952
Ir4 -0.00274 -0.00538 0.01237
Ir5 -0.00258 0.00000 -0.00788
Ir6 0.00225 0.00365 0.00462
Ir7 -0.00335 -0.00450 -0.00576
Ir8 0.00270 -0.00391 0.00452
Pt1 -0.00127 -0.00018 -0.00252
Pt2 -0.01947 0.16529 0.00325
Pt3 0.00020 -0.00043 0.00665
Pt4 -0.00029 -0.00938 -0.00398
Pt5 0.00163 -0.00021 -0.00151
Pt6 -0.00394 0.00900 -0.00520
Pt7 -0.00067 -0.00016 0.00443
Pt8 -0.00257 -0.00958 -0.00492

Pt2 moved by -0.00206 -0.00268 0.01461
Ti1 0.02841 0.00425 0.04115
Ti2 -0.00641 -0.01245 0.01347
Ti3 0.00221 -0.00570 0.01188
Ti4 0.00567 0.00282 -0.01399
Ti5 -0.02648 0.00026 0.04170
Ti6 -0.00392 0.00010 -0.01438
Ti7 -0.00185 -0.00119 0.01176
Ti8 -0.00604 -0.00029 -0.01511
Fe1 0.00336 -0.00265 -0.00424
Fe2 0.00070 0.00009 0.00068
Fe3 0.00377 -0.00005 -0.00018
Fe4 -0.00147 0.00156 -0.00026
Fe5 -0.00480 -0.00116 -0.00186
Fe6 -0.00205 0.00008 0.00126
Fe7 -0.00398 0.00028 0.00045
Fe8 0.00456 0.00120 -0.00294
Lu1 0.00258 -0.00161 -0.00593
Lu2 0.00153 0.00050 -0.00369
Lu3 -0.00154 0.00587 0.00561
Lu4 0.00140 -0.00005 -0.00368
Lu5 0.00632 -0.00926 0.00859
Lu6 -0.00183 -0.00124 -0.00278
Lu7 -0.00308 -0.00228 0.00460
Lu8 -0.00054 0.00096 0.02592
Ir1 0.00047 0.01871 0.01251
Ir2 -0.00182 0.00620 0.01482
Ir3 0.00317 -0.01625 0.01159
Ir4 -0.00179 -0.00654 0.01411
Ir5 -0.00143 0.00335 -0.00527
Ir6 0.00303 0.00404 0.00648
Ir7 -0.00372 -0.00381 -0.00605
Ir8 0.00198 -0.00405 0.00634
Pt1 0.00305 0.00236 0.00282
Pt2 0.01099 0.01894 -0.15199
Pt3 0.00285 -0.00262 0.00803
Pt4 0.00096 -0.00032 -0.00556
Pt5 -0.00277 0.00246 0.00456
Pt6 -0.00498 0.00240 -0.01195
Pt7 -0.00366 -0.00294 0.00700
Pt8 -0.00276 -0.00196 -0.00547

Pt2 moved by 0.00206 0.00268 -0.01461
Ti1 -0.01681 0.00686 -0.01459
Ti2 0.00780 0.01033 -0.00722
Ti3 0.00698 -0.00595 0.01292
Ti4 0.00475 0.00191 -0.00918
Ti5 0.01623 0.00325 -0.01181
Ti6 -0.00569 0.00047 -0.01166
Ti7 -0.00697 -0.00235 0.01228
Ti8 -0.00521 -0.00071 -0.01071
Fe1 0.00396 -0.00281 -0.00353
Fe2 0.00111 0.00026 -0.00545
Fe3 0.00463 0.00045 0.00090
Fe4 -0.00047 0.00134 -0.00371
Fe5 -0.00504 -0.00157 -0.00265
Fe6 -0.00185 0.00012 -0.01313
Fe7 -0.00458 0.00015 0.00110
Fe8 0.00516 0.00112 -0.00245
Lu1 0.00324 -0.00114 -0.00216
Lu2 0.00151 0.00035 -0.00178
Lu3 0.00289 -0.00531 -0.00086
Lu4 0.00144 -0.00020 0.00007
Lu5 -0.00698 0.00748 -0.00073
Lu6 -0.00191 -0.00038 -0.00307
Lu7 0.00151 0.00301 0.00160
Lu8 -0.00204 0.00042 -0.02721
Ir1 0.00035 -0.01762 -0.02357
Ir2 -0.00111 0.00480 0.01302
Ir3 0.00500 0.01662 -0.02201
Ir4 -0.00344 -0.00480 0.01062
Ir5 -0.00184 0.00100 -0.00693
Ir6 0.00167 0.00385 0.00336
Ir7 -0.00407 -0.00021 -0.00729
Ir8 0.00362 -0.00403 0.00186
Pt1 -0.00236 -0.00228 -0.00307
Pt2 -0.00867 -0.01874 0.14412
Pt3 -0.00319 0.00178 0.00088
Pt4 0.00099 0.00217 -0.00310
Pt5 0.00325 -0.00245 -0.00235
Pt6 0.00125 -0.00259 0.00303
Pt7 0.00445 0.00220 -0.00266
Pt8 0.00049 0.00320 -0.00288

Pt3 moved by 0.01500 0.00000 0.00000
Ti1 0.00555 0.00549 0.01360
Ti2 -0.00021 -0.00085 0.00335
Ti3 0.00401 -0.00573 0.01245
Ti4 0.02766 0.00240 0.01768
Ti5 -0.00602 0.00173 0.01573
Ti6 -0.00572 0.00026 -0.01401
Ti7 -0.00466 -0.00171 0.01201
Ti8 0.01387 -0.00054 -0.03783
Fe1 0.00418 -0.00223 -0.00281
Fe2 0.00409 0.00035 -0.00177
Fe3 0.00459 -0.00038 0.00129
Fe4 -0.00086 0.00129 -0.00186
Fe5 -0.00489 -0.00181 -0.00255
Fe6 -0.00270 0.00002 -0.00565
Fe7 -0.00434 0.00059 0.00038
Fe8 0.00419 0.00129 -0.00270
Lu1 0.00229 -0.00143 -0.00319
Lu2 0.02226 -0.02966 -0.01403
Lu3 0.00042 0.00027 0.00245
Lu4 0.02223 0.03005 -0.01306
Lu5 0.00772 -0.00085 0.00314
Lu6 0.02085 0.02992 0.00927
Lu7 -0.00063 0.00028 0.00324
Lu8 0.02138 -0.03001 0.01046
Ir1 -0.00040 0.00087 -0.00579
Ir2 0.00067 0.00639 0.01241
Ir3 0.00313 -0.00037 -0.00398
Ir4 -0.00044 -0.00644 0.01089
Ir5 -0.00221 0.00226 -0.00595
Ir6 0.00490 0.00410 0.00448
Ir7 -0.00457 -0.00205 -0.00779
Ir8 0.00540 -0.00410 0.00366
Pt1 -0.00164 0.00001 -0.00020
Pt2 0.00261 -0.00052 -0.00147
Pt3 -0.16473 -0.00053 -0.00025
Pt4 0.00233 0.00139 -0.00116
Pt5 0.00893 -0.00003 0.00183
Pt6 -0.00040 0.00036 -0.00746
Pt7 0.01094 -0.00033 0.00231
Pt8 0.00027 0.00024 -0.00713

Pt3 moved by -0.01500 0.00000 0.00000
Ti1 0.00715 0.00559 0.01407
Ti2 0.00228 -0.00064 0.00286
Ti3 0.00521 -0.00591 0.01239
Ti4 -0.01656 0.00233 -0.03976
Ti5 -0.00557 0.00174 0.01555
Ti6 -0.00394 0.00033 -0.01202
Ti7 -0.00418 -0.00178 0.01205
Ti8 -0.02581 -0.00045 0.01300
Fe1 0.00316 -0.00323 -0.00494
Fe2 -0.00228 0.00001 -0.00287
Fe3 0.00382 0.00079 -0.00056
Fe4 -0.00107 0.00157 -0.00202
Fe5 -0.00498 -0.00093 -0.00193
Fe6 -0.00120 0.00019 -0.00607
Fe7 -0.00426 -0.00015 0.00119
Fe8 0.00552 0.00103 -0.00271
Lu1 0.00358 -0.00132 -0.00491
Lu2 -0.01849 0.02925 0.00826
Lu3 0.00115 0.00019 0.00236
Lu4 -0.01868 -0.02903 0.00924
Lu5 -0.00874 -0.00078 0.00451
Lu6 -0.02547 -0.03294 -0.01548
Lu7 -0.00116 0.00033 0.00297
Lu8 -0.02493 0.03278 -0.01447
Ir1 0.00126 0.00102 -0.00496
Ir2 -0.00363 0.00478 0.01532
Ir3 0.00503 -0.00036 -0.00575
Ir4 -0.00483 -0.00506 0.01370
Ir5 -0.00112 0.00215 -0.00624
Ir6 -0.00020 0.00375 0.00543
Ir7 -0.00322 -0.00206 -0.00555
Ir8 0.00022 -0.00392 0.00455
Pt1 0.00236 0.00001 0.00002
Pt2 -0.00013 0.00031 -0.00790
Pt3 0.16429 -0.00024 0.00832
Pt4 -0.00038 0.00047 -0.00749
Pt5 -0.00847 -0.00002 0.00040
Pt6 -0.00343 -0.00052 -0.00144
Pt7 -0.00965 -0.00034 0.00203
Pt8 -0.00261 0.00106 -0.00117

Pt3 moved by 0.00000 0.01500 0.00000
Ti1 0.00636 0.00551 0.01446
Ti2 0.00105 -0.00135 0.00312
Ti3 0.00466 -0.00593 0.01190
Ti4 0.00531 0.00480 -0.01159
Ti5 -0.00580 0.00161 0.01586
Ti6 -0.00483 -0.00234 -0.01305
Ti7 -0.00446 -0.00191 0.01179
Ti8 -0.00566 0.00109 -0.01293
Fe1 0.00447 -0.00281 -0.00308
Fe2 0.00081 -0.00042 -0.00233
Fe3 0.00343 0.00015 -0.00044
Fe4 -0.00093 0.00145 -0.00197
Fe5 -0.00560 -0.00137 -0.00159
Fe6 -0.00190 0.00073 -0.00587
Fe7 -0.00363 0.00020 0.00018
Fe8 0.00488 0.00171 -0.00273
Lu1 0.00291 -0.00322 -0.00404
Lu2 -0.02151 0.03170 0.00878
Lu3 0.00072 -0.00017 0.00239
Lu4 0.02590 0.03284 -0.01384
Lu5 -0.00053 0.00366 0.00378
Lu6 0.02386 0.03152 0.00984
Lu7 -0.00087 0.00006 0.00299
Lu8 -0.02856 0.03459 -0.01506
Ir1 0.00045 0.00051 -0.00563
Ir2 -0.00085 0.02258 -0.00306
Ir3 0.00409 -0.00034 -0.00468
Ir4 -0.00329 0.01188 0.03014
Ir5 -0.00174 0.00184 -0.00654
Ir6 0.00213 0.00584 0.00320
Ir7 -0.00397 -0.00189 -0.00636
Ir8 0.00313 -0.00213 0.00585
Pt1 0.00034 0.00994 -0.00011
Pt2 0.00019 -0.00006 -0.00710
Pt3 -0.00019 -0.18239 0.00509
Pt4 0.00201 0.00099 -0.00201
Pt5 0.00027 0.00865 0.00115
Pt6 -0.00065 -0.00017 -0.00708
Pt7 0.00044 -0.00805 0.00213
Pt8 -0.00242 0.00066 -0.00158

Pt3 moved by 0.00000 -0.01500 0.00000
Ti1 0.00630 0.00557 0.01325
Ti2 0.00101 -0.00015 0.00305
Ti3 0.00454 -0.00571 0.01294
Ti4 0.00519 -0.00007 -0.01165
Ti5 -0.00578 0.00187 0.01546
Ti6 -0.00480 0.00292 -0.01297
Ti7 -0.00436 -0.00160 0.01226
Ti8 -0.00570 -0.00209 -0.01292
Fe1 0.00287 -0.00267 -0.00470
Fe2 0.00102 0.00077 -0.00249
Fe3 0.00497 0.00027 0.00113
Fe4 -0.00099 0.00141 -0.00192
Fe5 -0.00427 -0.00138 -0.00291
Fe6 -0.00201 -0.00052 -0.00593
Fe7 -0.00496 0.00027 0.00136
Fe8 0.00483 0.00061 -0.00265
Lu1 0.00292 0.00047 -0.00407
Lu2 0.02603 -0.03231 -0.01484
Lu3 0.00084 0.00063 0.00243
Lu4 -0.02158 -0.03161 0.00974
Lu5 -0.00046 -0.00529 0.00375
Lu6 -0.02915 -0.03454 -0.01629
Lu7 -0.00092 0.00055 0.00321
Lu8 0.02434 -0.03179 0.01081
Ir1 0.00040 0.00140 -0.00515
Ir2 -0.00213 -0.01220 0.03192
Ir3 0.00405 -0.00041 -0.00506
Ir4 -0.00201 -0.02261 -0.00444
Ir5 -0.00159 0.00259 -0.00566
Ir6 0.00257 0.00210 0.00675
Ir7 -0.00380 -0.00224 -0.00697
Ir8 0.00248 -0.00599 0.00241
Pt1 0.00034 -0.00992 -0.00012
Pt2 0.00231 -0.00015 -0.00230
Pt3 0.00007 0.18160 0.00447
Pt4 -0.00003 0.00088 -0.00667
Pt5 0.00024 -0.00870 0.00111
Pt6 -0.00320 -0.00001 -0.00185
Pt7 0.00043 0.00738 0.00227
Pt8 0.00006 0.00065 -0.00676

Pt3 moved by -0.00206 -0.00268 0.01461
Ti1 0.00689 0.00577 0.01072
Ti2 0.00132 -0.00047 0.00307
Ti3 0.00406 -0.00608 0.01044
Ti4 0.02852 0.00179 0.01499
Ti5 -0.00596 0.00217 0.01350
Ti6 -0.00251 0.00069 -0.01348
Ti7 -0.00388 -0.00219 0.01089
Ti8 -0.03093 -0.00070 0.01675
Fe1 0.00317 -0.00308 -0.00475
Fe2 0.00077 0.00023 0.00418
Fe3 0.00400 0.00070 0.00018
Fe4 -0.00065 0.00154 -0.00174
Fe5 -0.00456 -0.00168 -0.00310
Fe6 -0.00211 -0.00007 -0.00270
Fe7 -0.00414 0.00044 0.00058
Fe8 0.00489 0.00114 -0.00155
Lu1 0.00178 -0.00094 -0.00455
Lu2 -0.00076 0.00543 0.00094
Lu3 0.00076 0.00017 0.00207
Lu4 -0.00927 -0.01641 0.00600
Lu5 -0.00131 -0.00145 0.02446
Lu6 -0.00497 -0.00332 -0.00275
Lu7 -0.00092 0.00028 0.00319
Lu8 0.00502 -0.00853 0.00302
Ir1 0.00169 0.00048 -0.00409
Ir2 -0.00384 -0.01706 0.03629
Ir3 0.00373 0.00010 -0.00422
Ir4 -0.00456 0.01001 0.02796
Ir5 -0.00287 0.00236 -0.00411
Ir6 0.00195 0.00154 0.00635
Ir7 -0.00317 -0.00210 -0.00530
Ir8 0.00224 -0.00226 0.00497
Pt1 0.00047 -0.00172 -0.00040
Pt2 0.00468 -0.00216 -0.00104
Pt3 0.01842 0.03230 -0.14055
Pt4 0.00404 0.00291 -0.00152
Pt5 -0.00044 -0.00146 -0.00021
Pt6 -0.00579 -0.00220 0.00042
Pt7 -0.00119 0.00100 -0.00426
Pt8 -0.00453 0.00281 -0.00067

Pt3 moved by 0.00206 0.00268 -0.01461
Ti1 0.00581 0.00529 0.01694
Ti2 0.00073 -0.00100 0.00316
Ti3 0.00515 -0.00554 0.01442
Ti4 -0.01696 0.00297 -0.03710
Ti5 -0.00564 0.00131 0.01774
Ti6 -0.00712 -0.00008 -0.01252
Ti7 -0.00494 -0.00130 0.01315
Ti8 0.01816 -0.00026 -0.04103
Fe1 0.00415 -0.00239 -0.00301
Fe2 0.00103 0.00013 -0.00876
Fe3 0.00441 -0.00029 0.00054
Fe4 -0.00127 0.00132 -0.00216
Fe5 -0.00530 -0.00105 -0.00140
Fe6 -0.00180 0.00027 -0.00895
Fe7 -0.00445 -0.00001 0.00098
Fe8 0.00483 0.00115 -0.00381
Lu1 0.00407 -0.00178 -0.00355
Lu2 0.00402 -0.00477 -0.00639
Lu3 0.00081 0.00028 0.00273
Lu4 0.01268 0.01681 -0.00958
Lu5 0.00029 -0.00016 -0.01876
Lu6 0.00108 0.00168 -0.00310
Lu7 -0.00087 0.00033 0.00299
Lu8 -0.00804 0.01015 -0.00666
Ir1 -0.00085 0.00139 -0.00668
Ir2 0.00083 0.02673 -0.00744
Ir3 0.00443 -0.00082 -0.00549
Ir4 -0.00071 -0.02067 -0.00298
Ir5 -0.00045 0.00206 -0.00810
Ir6 0.00273 0.00630 0.00354
Ir7 -0.00463 -0.00200 -0.00801
Ir8 0.00335 -0.00575 0.00321
Pt1 0.00022 0.00175 0.00019
Pt2 -0.00226 0.00200 -0.00836
Pt3 -0.01855 -0.03329 0.14732
Pt4 -0.00213 -0.00111 -0.00713
Pt5 0.00092 0.00144 0.00246
Pt6 0.00204 0.00211 -0.00935
Pt7 0.00204 -0.00166 0.00862
Pt8 0.00225 -0.00157 -0.00766

Pt4 moved by 0.01500 0.00000 0.00000
Ti1 0.00649 0.00602 0.01412
Ti2 0.01611 -0.02231 -0.00790
Ti3 0.02250 -0.00425 0.03995
Ti4 0.00473 0.00233 -0.01184
Ti5 -0.00643 0.00154 0.01570
Ti6 -0.00519 0.00026 -0.01311
Ti7 0.01554 -0.00185 -0.01326
Ti8 -0.00580 -0.00048 -0.01295
Fe1 0.00403 -0.00230 -0.00341
Fe2 0.00030 0.00040 -0.00246
Fe3 0.00439 0.00005 0.00125
Fe4 -0.00122 0.00131 -0.00196
Fe5 -0.00485 -0.00169 -0.00284
Fe6 -0.00170 -0.00011 -0.00565
Fe7 -0.00391 0.00067 0.00030
Fe8 0.00820 0.00103 -0.00290
Lu1 0.00236 -0.00134 -0.00434
Lu2 -0.00220 0.00036 -0.00225
Lu3 0.02013 0.03122 -0.00848
Lu4 0.00100 0.00005 -0.00169
Lu5 0.02093 0.02977 0.01655
Lu6 0.00610 0.00006 -0.00354
Lu7 0.01412 -0.02168 0.01186
Lu8 -0.00077 0.00066 -0.00178
Ir1 0.00011 0.00144 -0.00533
Ir2 -0.00200 0.00544 0.01373
Ir3 0.00601 -0.00157 -0.00700
Ir4 -0.00361 -0.00582 0.01358
Ir5 -0.00011 0.00183 -0.00556
Ir6 0.00180 0.00394 0.00546
Ir7 -0.00272 -0.00245 -0.00634
Ir8 0.00220 -0.00389 0.00292
Pt1 0.00167 -0.00127 0.00316
Pt2 -0.00055 0.00112 -0.00474
Pt3 0.00116 0.00065 0.00801
Pt4 -0.14834 -0.01985 -0.00637
Pt5 0.00131 0.00089 -0.00173
Pt6 0.00951 -0.00157 -0.00459
Pt7 0.00146 -0.00139 -0.00107
Pt8 0.01732 0.00277 -0.00350

Pt4 moved by -0.01500 0.00000 0.00000
Ti1 0.00616 0.00505 0.01354
Ti2 -0.01493 0.02205 0.01432
Ti3 -0.01375 -0.00745 -0.01603
Ti4 0.00567 0.00240 -0.01137
Ti5 -0.00511 0.00194 0.01557
Ti6 -0.00442 0.00033 -0.01292
Ti7 -0.02370 -0.00166 0.03633
Ti8 -0.00545 -0.00052 -0.01295
Fe1 0.00325 -0.00318 -0.00438
Fe2 0.00150 -0.00007 -0.00215
Fe3 0.00398 0.00037 -0.00055
Fe4 -0.00073 0.00155 -0.00196
Fe5 -0.00496 -0.00107 -0.00168
Fe6 -0.00220 0.00032 -0.00612
Fe7 -0.00463 -0.00020 0.00123
Fe8 0.00152 0.00129 -0.00253
Lu1 0.00347 -0.00141 -0.00373
Lu2 0.00522 0.00049 -0.00334
Lu3 -0.01920 -0.03196 0.01351
Lu4 0.00182 -0.00028 -0.00184
Lu5 -0.02091 -0.03002 -0.00826
Lu6 -0.00977 -0.00167 -0.00214
Lu7 -0.01517 0.02127 -0.00549
Lu8 -0.00190 0.00073 -0.00188
Ir1 0.00076 0.00027 -0.00530
Ir2 -0.00095 0.00560 0.01413
Ir3 0.00213 0.00086 -0.00272
Ir4 -0.00164 -0.00557 0.01115
Ir5 -0.00318 0.00265 -0.00666
Ir6 0.00291 0.00399 0.00439
Ir7 -0.00506 -0.00174 -0.00700
Ir8 0.00340 -0.00421 0.00527
Pt1 -0.00101 0.00128 -0.00340
Pt2 0.00301 -0.00137 -0.00467
Pt3 -0.00156 -0.00140 0.00091
Pt4 0.15115 0.02163 -0.00134
Pt5 -0.00077 -0.00096 0.00392
Pt6 -0.01328 0.00144 -0.00437
Pt7 -0.00056 0.00074 0.00537
Pt8 -0.02106 -0.00152 -0.00486

Pt4 moved by 0.00000 0.01500 0.00000
Ti1 0.00590 0.00267 0.01427
Ti2 -0.01233 0.02322 0.01391
Ti3 0.00515 -0.00493 0.01192
Ti4 0.00534 0.00231 -0.01169
Ti5 -0.00559 -0.00054 0.01555
Ti6 -0.00487 0.00028 -0.01313
Ti7 -0.00371 0.00138 0.01167
Ti8 -0.00588 -0.00054 -0.01306
Fe1 0.00423 -0.00268 -0.00303
Fe2 0.00089 0.00134 -0.00250
Fe3 0.00324 0.00007 -0.00046
Fe4 -0.00096 0.00159 -0.00173
Fe5 -0.00542 -0.00149 -0.00139
Fe6 -0.00198 0.00051 -0.00585
Fe7 -0.00343 0.00013 -0.00012
Fe8 0.00490 0.00061 -0.00227
Lu1 0.00302 -0.00148 -0.00338
Lu2 0.00128 0.00016 -0.00305
Lu3 0.02432 0.03416 -0.01015
Lu4 0.00126 -0.00047 -0.00198
Lu5 0.02717 0.03144 0.01563
Lu6 -0.00155 0.00305 -0.00087
Lu7 -0.01507 0.02108 -0.00450
Lu8 -0.00135 0.00048 -0.00181
Ir1 0.00200 0.02155 -0.02905
Ir2 -0.00144 0.00513 0.01396
Ir3 0.00476 0.01403 0.00890
Ir4 -0.00256 -0.00552 0.01235
Ir5 -0.00273 0.00448 -0.00782
Ir6 0.00251 0.00368 0.00462
Ir7 -0.00323 0.00038 -0.00580
Ir8 0.00251 -0.00367 0.00447
Pt1 -0.00124 0.00028 -0.00241
Pt2 0.00008 0.01020 -0.00427
Pt3 0.00025 -0.00033 0.00661
Pt4 -0.01973 -0.16429 0.00345
Pt5 0.00159 0.00006 -0.00150
Pt6 -0.00333 0.01012 -0.00513
Pt7 -0.00060 -0.00033 0.00450
Pt8 -0.00335 -0.00813 -0.00486

Pt4 moved by 0.00000 -0.01500 0.00000
Ti1 0.00679 0.00841 0.01342
Ti2 0.01302 -0.02333 -0.00722
Ti3 0.00406 -0.00675 0.01300
Ti4 0.00508 0.00241 -0.01153
Ti5 -0.00599 0.00405 0.01575
Ti6 -0.00475 0.00031 -0.01294
Ti7 -0.00500 -0.00489 0.01240
Ti8 -0.00539 -0.00045 -0.01284
Fe1 0.00306 -0.00278 -0.00473
Fe2 0.00092 -0.00099 -0.00216
Fe3 0.00514 0.00033 0.00120
Fe4 -0.00096 0.00126 -0.00211
Fe5 -0.00441 -0.00124 -0.00310
Fe6 -0.00193 -0.00031 -0.00591
Fe7 -0.00512 0.00031 0.00169
Fe8 0.00476 0.00171 -0.00297
Lu1 0.00282 -0.00126 -0.00474
Lu2 0.00176 0.00071 -0.00249
Lu3 -0.02430 -0.03532 0.01548
Lu4 0.00157 0.00024 -0.00156
Lu5 -0.02657 -0.03179 -0.00717
Lu6 -0.00219 -0.00462 -0.00463
Lu7 0.01446 -0.02163 0.01102
Lu8 -0.00132 0.00091 -0.00185
Ir1 -0.00109 -0.01885 0.01709
Ir2 -0.00150 0.00589 0.01392
Ir3 0.00342 -0.01547 -0.01952
Ir4 -0.00266 -0.00585 0.01238
Ir5 -0.00056 -0.00007 -0.00448
Ir6 0.00220 0.00424 0.00525
Ir7 -0.00455 -0.00451 -0.00765
Ir8 0.00307 -0.00441 0.00371
Pt1 0.00187 -0.00026 0.00220
Pt2 0.00236 -0.01033 -0.00514
Pt3 -0.00067 -0.00044 0.00232
Pt4 0.02171 0.16598 -0.01233
Pt5 -0.00104 -0.00011 0.00373
Pt6 -0.00047 -0.01024 -0.00386
Pt7 0.00150 -0.00033 -0.00014
Pt8 0.00097 0.00945 -0.00353

Pt4 moved by -0.00206 -0.00268 0.01461
Ti1 0.00410 0.00651 0.01290
Ti2 -0.00203 0.00325 0.00986
Ti3 0.02386 -0.00500 0.03808
Ti4 0.00453 0.00235 -0.01357
Ti5 -0.00345 0.00203 0.01526
Ti6 -0.00536 0.00044 -0.01517
Ti7 -0.02688 -0.00153 0.03793
Ti8 -0.00479 -0.00067 -0.01450
Fe1 0.00294 -0.00274 -0.00496
Fe2 0.00085 -0.00035 -0.00032
Fe3 0.00390 0.00042 0.00056
Fe4 -0.00032 0.00133 0.00116
Fe5 -0.00480 -0.00124 -0.00234
Fe6 -0.00184 0.00011 -0.00633
Fe7 -0.00439 0.00004 0.00085
Fe8 0.00486 0.00118 0.00489
Lu1 0.00294 -0.00135 -0.00603
Lu2 0.00189 0.00064 -0.00457
Lu3 -0.01044 -0.01828 0.01008
Lu4 0.00143 -0.00033 -0.00263
Lu5 -0.00329 -0.00398 0.00450
Lu6 -0.00082 -0.00225 0.02276
Lu7 0.00240 -0.00482 0.00744
Lu8 -0.00126 0.00099 -0.00166
Ir1 -0.00028 -0.02320 0.02008
Ir2 -0.00066 0.00525 0.01570
Ir3 0.00289 0.00987 0.00659
Ir4 -0.00346 -0.00519 0.01316
Ir5 -0.00108 0.00028 -0.00474
Ir6 0.00132 0.00420 0.00722
Ir7 -0.00372 -0.00125 -0.00616
Ir8 0.00384 -0.00448 0.00559
Pt1 0.00365 -0.00239 0.00350
Pt2 0.00160 -0.00246 -0.00606
Pt3 0.00264 0.00177 0.00724
Pt4 0.02271 0.04079 -0.15133
Pt5 -0.00327 -0.00254 0.00574
Pt6 -0.00279 -0.00107 -0.00550
Pt7 -0.00326 0.00232 0.00606
Pt8 -0.00407 0.00136 -0.01125

Pt4 moved by 0.00206 0.00268 -0.01461
Ti1 0.00858 0.00451 0.01477
Ti2 0.00368 -0.00441 -0.00373
Ti3 -0.01563 -0.00673 -0.01436
Ti4 0.00589 0.00235 -0.00965
Ti5 -0.00814 0.00143 0.01601
Ti6 -0.00423 0.00015 -0.01081
Ti7 0.01948 -0.00205 -0.01523
Ti8 -0.00646 -0.00034 -0.01137
Fe1 0.00438 -0.00274 -0.00282
Fe2 0.00097 0.00076 -0.00442
Fe3 0.00448 0.00001 0.00015
Fe4 -0.00164 0.00154 -0.00517
Fe5 -0.00505 -0.00153 -0.00216
Fe6 -0.00208 0.00010 -0.00541
Fe7 -0.00416 0.00043 0.00069
Fe8 0.00483 0.00114 -0.01038
Lu1 0.00289 -0.00138 -0.00205
Lu2 0.00116 0.00018 -0.00099
Lu3 0.01145 0.01814 -0.00527
Lu4 0.00140 0.00012 -0.00091
Lu5 0.00243 0.00231 0.00339
Lu6 -0.00280 0.00061 -0.02628
Lu7 -0.00387 0.00522 -0.00125
Lu8 -0.00141 0.00041 -0.00200
Ir1 0.00112 0.02667 -0.03195
Ir2 -0.00224 0.00581 0.01219
Ir3 0.00528 -0.01114 -0.01643
Ir4 -0.00178 -0.00623 0.01154
Ir5 -0.00220 0.00422 -0.00747
Ir6 0.00338 0.00373 0.00267
Ir7 -0.00406 -0.00295 -0.00713
Ir8 0.00177 -0.00361 0.00256
Pt1 -0.00293 0.00235 -0.00374
Pt2 0.00086 0.00224 -0.00331
Pt3 -0.00299 -0.00247 0.00166
Pt4 -0.02099 -0.03922 0.14443
Pt5 0.00373 0.00241 -0.00352
Pt6 -0.00095 0.00089 -0.00345
Pt7 0.00408 -0.00291 -0.00172
Pt8 0.00186 -0.00002 0.00290

Pt5 moved by 0.01500 0.00000 0.00000
Ti1 0.00631 0.00556 0.01383
Ti2 0.00150 -0.00075 0.00318
Ti3 0.00432 -0.00579 0.01238
Ti4 0.00460 0.00230 -0.01215
Ti5 -0.00619 0.00163 0.01553
Ti6 0.01340 0.00027 0.01402
Ti7 -0.00462 -0.00167 0.01179
Ti8 -0.00604 -0.00056 -0.01231
Fe1 0.00375 -0.00267 -0.00437
Fe2 0.00059 0.00027 -0.00220
Fe3 0.00442 0.00008 -0.00008
Fe4 -0.00167 0.00136 -0.00195
Fe5 -0.00448 -0.00182 -0.00154
Fe6 -0.00187 0.00003 -0.00590
Fe7 -0.00384 0.00061 0.00148
Fe8 0.00605 0.00136 -0.00082
Lu1 0.02846 -0.00138 -0.04006
Lu2 0.02236 -0.02649 0.00736
Lu3 0.00780 0.00015 0.00154
Lu4 0.02251 0.02697 0.00830
Lu5 -0.00114 -0.00074 0.00393
Lu6 0.01957 0.03201 -0.01486
Lu7 -0.00447 0.00024 0.00354
Lu8 0.02036 -0.03227 -0.01381
Ir1 -0.00042 0.00096 -0.00628
Ir2 0.00015 0.00574 0.01409
Ir3 0.00361 -0.00030 -0.00430
Ir4 -0.00111 -0.00583 0.01250
Ir5 -0.00267 0.00215 -0.00519
Ir6 0.00456 0.00399 0.00397
Ir7 -0.00446 -0.00212 -0.00728
Ir8 0.00509 -0.00404 0.00317
Pt1 0.01706 0.00006 -0.00156
Pt2 0.00231 -0.00147 -0.00786
Pt3 0.00849 -0.00037 0.00499
Pt4 0.00197 0.00225 -0.00752
Pt5 -0.16319 -0.00007 0.01388
Pt6 -0.00092 0.00127 -0.00097
Pt7 -0.00185 -0.00033 0.00226
Pt8 -0.00025 -0.00061 -0.00073

Pt5 moved by -0.01500 0.00000 0.00000
Ti1 0.00636 0.00552 0.01388
Ti2 0.00055 -0.00073 0.00298
Ti3 0.00488 -0.00585 0.01246
Ti4 0.00580 0.00243 -0.01104
Ti5 -0.00538 0.00185 0.01577
Ti6 -0.02255 0.00032 -0.03908
Ti7 -0.00419 -0.00183 0.01224
Ti8 -0.00520 -0.00043 -0.01355
Fe1 0.00355 -0.00282 -0.00339
Fe2 0.00123 0.00008 -0.00247
Fe3 0.00396 0.00035 0.00080
Fe4 -0.00027 0.00150 -0.00192
Fe5 -0.00534 -0.00094 -0.00294
Fe6 -0.00204 0.00018 -0.00586
Fe7 -0.00471 -0.00015 0.00008
Fe8 0.00367 0.00096 -0.00459
Lu1 -0.02326 -0.00137 0.03329
Lu2 -0.02023 0.02867 -0.01313
Lu3 -0.00628 0.00030 0.00309
Lu4 -0.02060 -0.02855 -0.01213
Lu5 0.00016 -0.00088 0.00397
Lu6 -0.02264 -0.03235 0.00875
Lu7 0.00268 0.00037 0.00275
Lu8 -0.02235 0.03236 0.00990
Ir1 0.00127 0.00094 -0.00450
Ir2 -0.00308 0.00535 0.01380
Ir3 0.00453 -0.00044 -0.00542
Ir4 -0.00415 -0.00561 0.01224
Ir5 -0.00067 0.00226 -0.00700
Ir6 0.00014 0.00391 0.00585
Ir7 -0.00332 -0.00200 -0.00602
Ir8 0.00052 -0.00404 0.00496
Pt1 -0.01529 -0.00003 0.00132
Pt2 0.00008 0.00125 -0.00150
Pt3 -0.00891 -0.00040 0.00392
Pt4 -0.00010 -0.00038 -0.00110
Pt5 0.16334 0.00004 -0.01302
Pt6 -0.00281 -0.00145 -0.00794
Pt7 0.00271 -0.00033 0.00213
Pt8 -0.00199 0.00193 -0.00758

Pt5 moved by 0.00000 0.01500 0.00000
Ti1 0.00640 0.00535 0.01358
Ti2 0.00104 -0.00060 0.00303
Ti3 0.00459 -0.00579 0.01271
Ti4 0.00517 0.00000 -0.01168
Ti5 -0.00585 0.00162 0.01543
Ti6 -0.00477 0.00205 -0.01304
Ti7 -0.00436 -0.00199 0.01227
Ti8 -0.00562 -0.00272 -0.01303
Fe1 0.00440 -0.00284 -0.00452
Fe2 0.00094 0.00079 -0.00236
Fe3 0.00353 0.00024 0.00096
Fe4 -0.00097 0.00143 -0.00191
Fe5 -0.00588 -0.00145 -0.00288
Fe6 -0.00191 0.00039 -0.00593
Fe7 -0.00333 0.00013 0.00137
Fe8 0.00474 0.00076 -0.00265
Lu1 0.00297 -0.00290 -0.00416
Lu2 -0.02280 0.03039 -0.01274
Lu3 0.00073 0.00368 0.00223
Lu4 0.02447 0.02857 0.00778
Lu5 -0.00053 -0.00113 0.00398
Lu6 0.02543 0.03669 -0.01632
Lu7 -0.00083 -0.00001 0.00315
Lu8 -0.02726 0.03648 0.01088
Ir1 0.00045 0.00105 -0.00509
Ir2 -0.00042 0.00776 0.01544
Ir3 0.00387 -0.00057 -0.00525
Ir4 -0.00353 -0.00342 0.01103
Ir5 -0.00149 0.00242 -0.00608
Ir6 0.00211 0.01280 0.01320
Ir7 -0.00400 -0.00244 -0.00661
Ir8 0.00301 0.00405 -0.00333
Pt1 0.00035 -0.00698 -0.00014
Pt2 0.00021 0.00009 -0.00228
Pt3 -0.00018 0.00829 0.00457
Pt4 0.00185 0.00101 -0.00673
Pt5 0.00004 -0.16334 0.00156
Pt6 -0.00108 0.00010 -0.00220
Pt7 0.00043 0.00926 0.00222
Pt8 -0.00185 0.00079 -0.00646

Pt5 moved by 0.00000 -0.01500 0.00000
Ti1 0.00630 0.00571 0.01411
Ti2 0.00102 -0.00088 0.00310
Ti3 0.00462 -0.00583 0.01215
Ti4 0.00526 0.00473 -0.01151
Ti5 -0.00573 0.00185 0.01588
Ti6 -0.00485 -0.00147 -0.01301
Ti7 -0.00445 -0.00150 0.01179
Ti8 -0.00565 0.00172 -0.01284
Fe1 0.00291 -0.00262 -0.00328
Fe2 0.00087 -0.00043 -0.00227
Fe3 0.00485 0.00017 -0.00027
Fe4 -0.00097 0.00143 -0.00202
Fe5 -0.00396 -0.00129 -0.00164
Fe6 -0.00199 -0.00018 -0.00583
Fe7 -0.00524 0.00030 0.00016
Fe8 0.00494 0.00156 -0.00286
Lu1 0.00298 0.00015 -0.00420
Lu2 0.02437 -0.02820 0.00677
Lu3 0.00083 -0.00323 0.00222
Lu4 -0.02312 -0.03015 -0.01180
Lu5 -0.00045 -0.00049 0.00393
Lu6 -0.02757 -0.03665 0.00987
Lu7 -0.00097 0.00062 0.00308
Lu8 0.02620 -0.03675 -0.01514
Ir1 0.00041 0.00084 -0.00568
Ir2 -0.00251 0.00327 0.01253
Ir3 0.00427 -0.00015 -0.00448
Ir4 -0.00172 -0.00796 0.01378
Ir5 -0.00185 0.00199 -0.00612
Ir6 0.00259 -0.00439 -0.00274
Ir7 -0.00377 -0.00166 -0.00671
Ir8 0.00260 -0.01262 0.01209
Pt1 0.00035 0.00700 -0.00002
Pt2 0.00217 -0.00029 -0.00712
Pt3 -0.00017 -0.00906 0.00436
Pt4 0.00000 0.00084 -0.00194
Pt5 0.00011 0.16329 0.00216
Pt6 -0.00264 -0.00026 -0.00674
Pt7 0.00040 -0.00992 0.00210
Pt8 -0.00038 0.00050 -0.00188

Pt5 moved by -0.00206 -0.00268 0.01461
Ti1 0.00696 0.00526 0.01278
Ti2 0.00123 -0.00096 0.00317
Ti3 0.00442 -0.00556 0.01074
Ti4 0.00760 0.00269 -0.01265
Ti5 -0.00632 0.00146 0.01391
Ti6 0.01230 -0.00002 0.00994
Ti7 -0.00469 -0.00141 0.00999
Ti8 -0.00773 -0.00004 -0.01386
Fe1 0.00377 -0.00216 -0.00328
Fe2 0.00087 0.00019 -0.00104
Fe3 0.00458 -0.00024 0.00038
Fe4 -0.00138 0.00124 0.00124
Fe5 -0.00512 -0.00130 -0.00269
Fe6 -0.00189 0.00019 -0.00572
Fe7 -0.00482 0.00018 -0.00028
Fe8 0.00740 0.00105 0.00184
Lu1 -0.03560 -0.00096 0.04155
Lu2 0.00726 -0.00712 0.00205
Lu3 0.00084 -0.00022 0.02668
Lu4 -0.00113 -0.00296 -0.00038
Lu5 -0.00063 -0.00089 0.00325
Lu6 -0.01500 -0.01994 0.00431
Lu7 -0.00010 0.00050 0.00134
Lu8 -0.00525 0.00707 0.00086
Ir1 0.00097 0.00103 -0.00432
Ir2 -0.00204 0.00695 0.01463
Ir3 0.00256 -0.00053 -0.00289
Ir4 -0.00270 -0.00793 0.01350
Ir5 -0.00185 0.00288 -0.00588
Ir6 0.00151 0.01035 0.01392
Ir7 -0.00216 -0.00257 -0.00500
Ir8 0.00164 -0.01345 0.01589
Pt1 -0.00077 0.00121 -0.00411
Pt2 -0.00174 0.00258 -0.00118
Pt3 -0.00070 -0.00190 0.00312
Pt4 -0.00209 -0.00178 0.00032
Pt5 0.03630 0.02856 -0.14103
Pt6 0.00092 0.00232 -0.00174
Pt7 0.00081 -0.00202 0.00136
Pt8 0.00181 -0.00173 -0.00072

Pt5 moved by 0.00206 0.00268 -0.01461
Ti1 0.00572 0.00581 0.01491
Ti2 0.00083 -0.00053 0.00296
Ti3 0.00478 -0.00607 0.01405
Ti4 0.00287 0.00206 -0.01053
Ti5 -0.00525 0.00203 0.01739
Ti6 -0.02102 0.00063 -0.03487
Ti7 -0.00412 -0.00209 0.01403
Ti8 -0.00354 -0.00092 -0.01202
Fe1 0.00355 -0.00332 -0.00447
Fe2 0.00095 0.00014 -0.00357
Fe3 0.00382 0.00067 0.00033
Fe4 -0.00056 0.00162 -0.00504
Fe5 -0.00472 -0.00145 -0.00181
Fe6 -0.00202 0.00001 -0.00606
Fe7 -0.00375 0.00028 0.00183
Fe8 0.00237 0.00128 -0.00724
Lu1 0.03950 -0.00169 -0.04765
Lu2 -0.00451 0.00816 -0.00748
Lu3 0.00063 0.00069 -0.02430
Lu4 0.00381 0.00268 -0.00312
Lu5 -0.00035 -0.00074 0.00466
Lu6 0.01177 0.01892 -0.01013
Lu7 -0.00171 0.00013 0.00490
Lu8 0.00272 -0.00578 -0.00444
Ir1 -0.00014 0.00089 -0.00643
Ir2 -0.00093 0.00415 0.01326
Ir3 0.00560 -0.00021 -0.00687
Ir4 -0.00256 -0.00352 0.01125
Ir5 -0.00147 0.00157 -0.00629
Ir6 0.00319 -0.00201 -0.00387
Ir7 -0.00564 -0.00156 -0.00834
Ir8 0.00395 0.00457 -0.00714
Pt1 0.00145 -0.00119 0.00394
Pt2 0.00418 -0.00284 -0.00819
Pt3 0.00030 0.00116 0.00577
Pt4 0.00403 0.00371 -0.00897
Pt5 -0.03486 -0.02915 0.14135
Pt6 -0.00470 -0.00252 -0.00717
Pt7 0.00004 0.00137 0.00297
Pt8 -0.00413 0.00309 -0.00760

Pt6 moved by 0.01500 0.00000 0.00000
Ti1 0.02625 0.00730 -0.01705
Ti2 0.01655 -0.02339 0.01408
Ti3 0.00451 -0.00528 0.01225
Ti4 0.00473 0.00240 -0.01152
Ti5 0.01288 0.00149 0.03930
Ti6 -0.00536 0.00031 -0.01301
Ti7 -0.00472 -0.00201 0.01187
Ti8 -0.00641 -0.00049 -0.01290
Fe1 0.00389 -0.00228 -0.00456
Fe2 0.00442 0.00010 -0.00261
Fe3 0.00434 -0.00013 -0.00067
Fe4 -0.00055 0.00124 -0.00176
Fe5 -0.00466 -0.00155 -0.00162
Fe6 -0.00196 -0.00004 -0.00609
Fe7 -0.00388 0.00050 0.00133
Fe8 0.00403 0.00147 -0.00258
Lu1 0.00299 -0.00140 -0.00406
Lu2 0.00207 0.00033 -0.00288
Lu3 0.02162 0.03282 0.01351
Lu4 0.00965 0.00084 -0.00124
Lu5 0.01956 0.02897 -0.00836
Lu6 -0.00234 -0.00063 -0.00310
Lu7 0.01356 -0.02102 -0.00527
Lu8 -0.00516 0.00066 -0.00225
Ir1 0.00200 0.00069 -0.00592
Ir2 -0.00202 0.00550 0.01260
Ir3 0.00534 -0.00083 -0.00537
Ir4 -0.00286 -0.00565 0.01257
Ir5 -0.00217 0.00242 -0.00640
Ir6 0.00154 0.00402 0.00610
Ir7 -0.00231 -0.00316 -0.00464
Ir8 0.00205 -0.00405 0.00371
Pt1 0.00172 -0.00108 -0.00335
Pt2 0.01625 0.00193 -0.00549
Pt3 0.00135 0.00088 0.00088
Pt4 0.01237 -0.00052 -0.00394
Pt5 0.00117 0.00076 0.00427
Pt6 -0.14860 -0.02108 0.00268
Pt7 0.00130 -0.00177 0.00562
Pt8 -0.00305 0.00173 -0.00412

Pt6 moved by -0.01500 0.00000 0.00000
Ti1 -0.01304 0.00385 0.04373
Ti2 -0.01358 0.02069 -0.00768
Ti3 0.00473 -0.00636 0.01256
Ti4 0.00571 0.00233 -0.01166
Ti5 -0.02506 0.00202 -0.00891
Ti6 -0.00428 0.00027 -0.01305
Ti7 -0.00414 -0.00150 0.01215
Ti8 -0.00486 -0.00050 -0.01295
Fe1 0.00347 -0.00318 -0.00323
Fe2 -0.00261 0.00025 -0.00209
Fe3 0.00409 0.00054 0.00138
Fe4 -0.00138 0.00163 -0.00215
Fe5 -0.00522 -0.00119 -0.00291
Fe6 -0.00194 0.00025 -0.00571
Fe7 -0.00473 -0.00006 0.00020
Fe8 0.00569 0.00087 -0.00277
Lu1 0.00285 -0.00135 -0.00404
Lu2 0.00097 0.00051 -0.00262
Lu3 -0.01934 -0.03111 -0.00847
Lu4 -0.00688 -0.00108 -0.00213
Lu5 -0.02147 -0.03192 0.01662
Lu6 -0.00140 -0.00101 -0.00275
Lu7 -0.01607 0.02263 0.01164
Lu8 0.00251 0.00073 -0.00152
Ir1 -0.00119 0.00115 -0.00488
Ir2 -0.00091 0.00554 0.01529
Ir3 0.00280 0.00017 -0.00440
Ir4 -0.00237 -0.00572 0.01216
Ir5 -0.00116 0.00218 -0.00564
Ir6 0.00316 0.00390 0.00376
Ir7 -0.00544 -0.00100 -0.00866
Ir8 0.00355 -0.00404 0.00444
Pt1 -0.00098 0.00111 0.00313
Pt2 -0.01284 -0.00211 -0.00394
Pt3 -0.00167 -0.00167 0.00802
Pt4 -0.01043 0.00234 -0.00475
Pt5 -0.00072 -0.00080 -0.00206
Pt6 0.14402 0.02094 -0.01057
Pt7 -0.00052 0.00110 -0.00131
Pt8 0.00073 -0.00041 -0.00424

Pt6 moved by 0.00000 0.01500 0.00000
Ti1 0.00686 0.00673 0.01459
Ti2 -0.01012 0.02106 -0.00686
Ti3 0.00413 -0.00879 0.01187
Ti4 0.00527 0.00237 -0.01141
Ti5 -0.00535 0.00522 0.01623
Ti6 -0.00494 0.00019 -0.01376
Ti7 -0.00416 -0.00414 0.01216
Ti8 -0.00564 -0.00064 -0.01264
Fe1 0.00432 -0.00286 -0.00490
Fe2 0.00120 -0.00043 -0.00247
Fe3 0.00322 0.00006 0.00145
Fe4 -0.00096 0.00169 -0.00209
Fe5 -0.00558 -0.00154 -0.00320
Fe6 -0.00191 0.00033 -0.00598
Fe7 -0.00355 0.00016 0.00174
Fe8 0.00496 0.00253 -0.00269
Lu1 0.00298 -0.00143 -0.00442
Lu2 0.00144 0.00023 -0.00293
Lu3 0.02606 0.03458 0.01515
Lu4 0.00176 0.00382 -0.00347
Lu5 0.02579 0.03221 -0.00766
Lu6 -0.00203 -0.00117 -0.00267
Lu7 -0.01681 0.02320 0.01118
Lu8 -0.00167 0.00031 -0.00155
Ir1 -0.00044 0.00305 -0.00377
Ir2 -0.00134 0.00583 0.01437
Ir3 0.00454 0.00216 -0.00599
Ir4 -0.00285 -0.00590 0.01210
Ir5 -0.00047 0.02215 0.01648
Ir6 0.00227 0.00431 0.00487
Ir7 -0.00319 0.01347 -0.02221
Ir8 0.00280 -0.00432 0.00400
Pt1 -0.00112 0.00010 0.00207
Pt2 -0.00075 -0.00919 -0.00412
Pt3 0.00029 -0.00047 0.00230
Pt4 -0.00054 0.01109 -0.00372
Pt5 0.00158 0.00016 0.00383
Pt6 -0.02291 -0.16657 -0.01127
Pt7 -0.00081 -0.00039 -0.00014
Pt8 -0.00227 0.01081 -0.00448

Pt6 moved by 0.00000 -0.01500 0.00000
Ti1 0.00582 0.00439 0.01323
Ti2 0.01354 -0.02389 0.01352
Ti3 0.00507 -0.00285 0.01297
Ti4 0.00516 0.00235 -0.01183
Ti5 -0.00633 -0.00174 0.01512
Ti6 -0.00469 0.00039 -0.01230
Ti7 -0.00465 0.00062 0.01189
Ti8 -0.00563 -0.00036 -0.01326
Fe1 0.00303 -0.00263 -0.00285
Fe2 0.00063 0.00078 -0.00205
Fe3 0.00519 0.00036 -0.00070
Fe4 -0.00096 0.00118 -0.00179
Fe5 -0.00428 -0.00122 -0.00129
Fe6 -0.00199 -0.00012 -0.00573
Fe7 -0.00504 0.00031 -0.00018
Fe8 0.00475 -0.00021 -0.00272
Lu1 0.00285 -0.00132 -0.00368
Lu2 0.00161 0.00059 -0.00255
Lu3 -0.02294 -0.03257 -0.00984
Lu4 0.00106 -0.00409 0.00028
Lu5 -0.02837 -0.03519 0.01612
Lu6 -0.00171 -0.00047 -0.00318
Lu7 0.01382 -0.02142 -0.00465
Lu8 -0.00100 0.00109 -0.00218
Ir1 0.00125 -0.00114 -0.00710
Ir2 -0.00160 0.00521 0.01352
Ir3 0.00360 -0.00288 -0.00388
Ir4 -0.00239 -0.00549 0.01263
Ir5 -0.00288 -0.01853 -0.02986
Ir6 0.00244 0.00361 0.00500
Ir7 -0.00462 -0.01688 0.00798
Ir8 0.00280 -0.00379 0.00418
Pt1 0.00188 -0.00008 -0.00229
Pt2 0.00326 0.00899 -0.00534
Pt3 -0.00059 -0.00030 0.00663
Pt4 0.00247 -0.00927 -0.00501
Pt5 -0.00115 -0.00021 -0.00159
Pt6 0.01909 0.16663 0.00218
Pt7 0.00158 -0.00027 0.00449
Pt8 0.00000 -0.00959 -0.00387

Pt6 moved by -0.00206 -0.00268 0.01461
Ti1 -0.02059 0.00392 0.04873
Ti2 0.00426 -0.00654 0.01022
Ti3 0.00696 -0.00583 0.01193
Ti4 0.00505 0.00280 -0.01366
Ti5 0.00982 0.00042 0.03527
Ti6 -0.00547 0.00013 -0.01497
Ti7 -0.00686 -0.00115 0.01185
Ti8 -0.00523 -0.00024 -0.01526
Fe1 0.00387 -0.00268 -0.00406
Fe2 0.00027 0.00017 0.00502
Fe3 0.00466 -0.00001 0.00011
Fe4 -0.00066 0.00154 -0.00235
Fe5 -0.00506 -0.00106 -0.00186
Fe6 -0.00189 -0.00002 -0.00288
Fe7 -0.00473 0.00020 0.00005
Fe8 0.00550 0.00112 -0.00127
Lu1 0.00323 -0.00172 -0.00534
Lu2 0.00149 0.00025 -0.00255
Lu3 -0.00242 -0.00271 0.00250
Lu4 -0.00152 0.00073 0.02589
Lu5 -0.01325 -0.01811 0.01191
Lu6 -0.00198 -0.00081 -0.00383
Lu7 -0.00282 0.00366 0.00700
Lu8 -0.00074 0.00091 -0.00356
Ir1 -0.00031 0.00211 -0.00445
Ir2 -0.00099 0.00550 0.01550
Ir3 0.00347 -0.00196 -0.00394
Ir4 -0.00379 -0.00590 0.01437
Ir5 -0.00139 0.01922 0.01139
Ir6 0.00184 0.00449 0.00578
Ir7 -0.00328 -0.01805 0.00981
Ir8 0.00408 -0.00475 0.00594
Pt1 -0.00284 0.00251 0.00299
Pt2 0.00026 0.00191 -0.01193
Pt3 -0.00342 -0.00313 0.00934
Pt4 -0.00046 -0.00133 -0.00567
Pt5 0.00327 0.00207 0.00378
Pt6 0.02825 0.02622 -0.15288
Pt7 0.00420 -0.00299 0.00643
Pt8 -0.00072 -0.00091 -0.00532

Pt6 moved by 0.00206 0.00268 -0.01461
Ti1 0.03490 0.00720 -0.02290
Ti2 -0.00173 0.00468 -0.00405
Ti3 0.00223 -0.00581 0.01287
Ti4 0.00540 0.00193 -0.00947
Ti5 -0.02224 0.00309 -0.00482
Ti6 -0.00416 0.00044 -0.01110
Ti7 -0.00196 -0.00239 0.01220
Ti8 -0.00607 -0.00074 -0.01057
Fe1 0.00346 -0.00278 -0.00372
Fe2 0.00160 0.00018 -0.00978
Fe3 0.00374 0.00041 0.00061
Fe4 -0.00128 0.00133 -0.00155
Fe5 -0.00479 -0.00167 -0.00265
Fe6 -0.00205 0.00022 -0.00900
Fe7 -0.00385 0.00023 0.00149
Fe8 0.00423 0.00124 -0.00420
Lu1 0.00262 -0.00104 -0.00276
Lu2 0.00155 0.00058 -0.00293
Lu3 0.00415 0.00318 0.00228
Lu4 0.00426 -0.00090 -0.02700
Lu5 0.01167 0.01593 -0.00399
Lu6 -0.00177 -0.00082 -0.00202
Lu7 0.00081 -0.00291 -0.00084
Lu8 -0.00188 0.00048 -0.00018
Ir1 0.00113 -0.00030 -0.00633
Ir2 -0.00193 0.00552 0.01237
Ir3 0.00472 0.00133 -0.00579
Ir4 -0.00147 -0.00547 0.01038
Ir5 -0.00198 -0.01558 -0.02385
Ir6 0.00285 0.00341 0.00404
Ir7 -0.00457 0.01504 -0.02385
Ir8 0.00155 -0.00332 0.00224
Pt1 0.00353 -0.00243 -0.00322
Pt2 0.00214 -0.00214 0.00260
Pt3 0.00302 0.00228 -0.00043
Pt4 0.00235 0.00315 -0.00302
Pt5 -0.00277 -0.00207 -0.00158
Pt6 -0.03243 -0.02591 0.14558
Pt7 -0.00332 0.00226 -0.00210
Pt8 -0.00159 0.00220 -0.00300

Pt7 moved by 0.01500 0.00000 0.00000
Ti1 0.00590 0.00559 0.01392
Ti2 0.01496 -0.00069 0.00415
Ti3 0.00414 -0.00588 0.01235
Ti4 0.02156 0.00232 -0.03454
Ti5 -0.00644 0.00178 0.01556
Ti6 -0.00531 0.00033 -0.01234
Ti7 -0.00511 -0.00180 0.01209
Ti8 0.01008 -0.00052 0.00805
Fe1 0.00427 -0.00324 -0.00485
Fe2 0.00048 -0.00003 -0.00256
Fe3 0.00456 0.00080 -0.00048
Fe4 -0.00155 0.00163 -0.00214
Fe5 -0.00468 -0.00097 -0.00202
Fe6 0.00098 0.00019 -0.00623
Fe7 -0.00405 -0.00011 0.00115
Fe8 0.00504 0.00097 -0.00258
Lu1 0.00234 -0.00133 -0.00481
Lu2 0.02344 0.03291 0.00877
Lu3 0.00150 0.00019 0.00230
Lu4 0.02369 -0.03274 0.00973
Lu5 -0.00435 -0.00084 0.00359
Lu6 0.02405 -0.03687 -0.01575
Lu7 -0.00164 0.00034 0.00297
Lu8 0.02490 0.03687 -0.01473
Ir1 -0.00006 0.00088 -0.00459
Ir2 0.00030 0.00515 0.01452
Ir3 0.00365 -0.00039 -0.00609
Ir4 -0.00076 -0.00543 0.01283
Ir5 -0.00264 0.00227 -0.00661
Ir6 0.00475 0.00365 0.00608
Ir7 -0.00478 -0.00205 -0.00512
Ir8 0.00525 -0.00375 0.00522
Pt1 0.00809 0.00000 -0.00068
Pt2 0.00233 0.00103 -0.00849
Pt3 0.00988 -0.00038 0.00428
Pt4 0.00194 -0.00013 -0.00815
Pt5 -0.00204 -0.00001 0.00121
Pt6 -0.00096 -0.00127 -0.00068
Pt7 -0.16344 -0.00022 0.00505
Pt8 -0.00022 0.00175 -0.00042

Pt7 moved by -0.01500 0.00000 0.00000
Ti1 0.00678 0.00549 0.01375
Ti2 -0.01284 -0.00080 0.00143
Ti3 0.00505 -0.00575 0.01251
Ti4 -0.01164 0.00241 0.01222
Ti5 -0.00514 0.00169 0.01571
Ti6 -0.00428 0.00026 -0.01370
Ti7 -0.00369 -0.00169 0.01196
Ti8 -0.02082 -0.00048 -0.03307
Fe1 0.00303 -0.00223 -0.00291
Fe2 0.00132 0.00038 -0.00205
Fe3 0.00382 -0.00039 0.00120
Fe4 -0.00038 0.00123 -0.00176
Fe5 -0.00514 -0.00176 -0.00245
Fe6 -0.00489 0.00002 -0.00551
Fe7 -0.00450 0.00055 0.00040
Fe8 0.00467 0.00135 -0.00281
Lu1 0.00346 -0.00142 -0.00330
Lu2 -0.02111 -0.03336 -0.01451
Lu3 0.00006 0.00027 0.00252
Lu4 -0.02158 0.03380 -0.01353
Lu5 0.00337 -0.00078 0.00439
Lu6 -0.02692 0.03380 0.00956
Lu7 -0.00014 0.00027 0.00322
Lu8 -0.02669 -0.03402 0.01073
Ir1 0.00087 0.00101 -0.00618
Ir2 -0.00323 0.00583 0.01339
Ir3 0.00451 -0.00035 -0.00366
Ir4 -0.00449 -0.00589 0.01194
Ir5 -0.00065 0.00214 -0.00557
Ir6 -0.00003 0.00433 0.00371
Ir7 -0.00303 -0.00206 -0.00819
Ir8 0.00038 -0.00440 0.00287
Pt1 -0.00736 0.00002 0.00047
Pt2 0.00006 -0.00122 -0.00089
Pt3 -0.01070 -0.00039 0.00469
Pt4 -0.00007 0.00197 -0.00051
Pt5 0.00252 -0.00004 0.00106
Pt6 -0.00278 0.00112 -0.00822
Pt7 0.16427 -0.00046 -0.00109
Pt8 -0.00202 -0.00046 -0.00788

Pt7 moved by 0.00000 0.01500 0.00000
Ti1 0.00630 0.00557 0.01406
Ti2 0.00093 0.00463 0.00287
Ti3 0.00457 -0.00568 0.01223
Ti4 0.00509 0.00485 -0.01160
Ti5 -0.00574 0.00132 0.01593
Ti6 -0.00483 -0.00211 -0.01298
Ti7 -0.00442 -0.00193 0.01173
Ti8 -0.00566 0.00112 -0.01294
Fe1 0.00276 -0.00285 -0.00303
Fe2 0.00097 0.00061 -0.00229
Fe3 0.00506 0.00006 -0.00046
Fe4 -0.00109 0.00154 -0.00204
Fe5 -0.00400 -0.00118 -0.00149
Fe6 -0.00195 -0.00038 -0.00588
Fe7 -0.00515 0.00046 0.00007
Fe8 0.00490 0.00121 -0.00283
Lu1 0.00293 -0.00280 -0.00403
Lu2 0.02719 0.03566 0.00917
Lu3 0.00085 -0.00007 0.00244
Lu4 -0.02604 0.03671 -0.01424
Lu5 -0.00045 -0.00111 0.00394
Lu6 -0.03008 0.03510 0.00974
Lu7 -0.00097 0.00023 0.00302
Lu8 0.02872 0.03830 -0.01492
Ir1 0.00053 0.00055 -0.00582
Ir2 -0.00136 0.00716 0.01265
Ir3 0.00412 -0.00015 -0.00451
Ir4 -0.00286 -0.00393 0.01375
Ir5 -0.00172 0.00195 -0.00623
Ir6 0.00201 0.01486 -0.00833
Ir7 -0.00391 -0.00164 -0.00658
Ir8 0.00321 0.00725 0.01806
Pt1 0.00034 0.00919 -0.00008
Pt2 0.00235 -0.00027 -0.00720
Pt3 -0.00020 -0.00810 0.00443
Pt4 -0.00014 0.00093 -0.00180
Pt5 0.00026 0.00957 0.00112
Pt6 -0.00330 -0.00014 -0.00738
Pt7 0.00046 -0.18701 0.00267
Pt8 0.00034 0.00056 -0.00123

Pt7 moved by 0.00000 -0.01500 0.00000
Ti1 0.00640 0.00551 0.01364
Ti2 0.00115 -0.00612 0.00277
Ti3 0.00463 -0.00595 0.01261
Ti4 0.00540 -0.00012 -0.01170
Ti5 -0.00585 0.00217 0.01537
Ti6 -0.00479 0.00270 -0.01306
Ti7 -0.00439 -0.00158 0.01230
Ti8 -0.00564 -0.00212 -0.01298
Fe1 0.00456 -0.00263 -0.00476
Fe2 0.00084 -0.00025 -0.00239
Fe3 0.00332 0.00037 0.00115
Fe4 -0.00083 0.00133 -0.00182
Fe5 -0.00583 -0.00158 -0.00301
Fe6 -0.00197 0.00059 -0.00599
Fe7 -0.00340 0.00001 0.00146
Fe8 0.00481 0.00111 -0.00255
Lu1 0.00290 0.00006 -0.00409
Lu2 -0.02579 -0.03647 -0.01521
Lu3 0.00071 0.00053 0.00237
Lu4 0.02722 -0.03528 0.01014
Lu5 -0.00053 -0.00051 0.00399
Lu6 0.02803 -0.03831 -0.01615
Lu7 -0.00081 0.00038 0.00318
Lu8 -0.02970 -0.03532 0.01070
Ir1 0.00029 0.00136 -0.00495
Ir2 -0.00158 0.00389 0.01535
Ir3 0.00405 -0.00060 -0.00520
Ir4 -0.00239 -0.00748 0.01111
Ir5 -0.00159 0.00248 -0.00597
Ir6 0.00272 -0.00750 0.01902
Ir7 -0.00390 -0.00249 -0.00674
Ir8 0.00242 -0.01479 -0.00906
Pt1 0.00034 -0.00916 -0.00013
Pt2 0.00002 0.00006 -0.00219
Pt3 -0.00021 0.00733 0.00452
Pt4 0.00199 0.00093 -0.00686
Pt5 0.00025 -0.00962 0.00108
Pt6 -0.00042 -0.00002 -0.00156
Pt7 0.00018 0.18635 0.00272
Pt8 -0.00256 0.00075 -0.00711

Pt7 moved by -0.00206 -0.00268 0.01461
Ti1 0.00612 0.00622 0.01188
Ti2 -0.00051 -0.00157 -0.00522
Ti3 0.00533 -0.00655 0.01114
Ti4 -0.01622 0.00178 0.01578
Ti5 -0.00568 0.00228 0.01331
Ti6 -0.00716 0.00067 -0.01381
Ti7 -0.00484 -0.00224 0.01031
Ti8 0.00777 -0.00085 0.00373
Fe1 0.00403 -0.00299 -0.00439
Fe2 0.00086 0.00000 0.00006
Fe3 0.00424 0.00061 0.00041
Fe4 -0.00100 0.00157 -0.00072
Fe5 -0.00530 -0.00186 -0.00276
Fe6 -0.00221 -0.00002 0.00014
Fe7 -0.00439 0.00058 0.00045
Fe8 0.00481 0.00136 -0.00231
Lu1 0.00443 -0.00104 -0.00431
Lu2 -0.00019 -0.00220 -0.00396
Lu3 0.00079 0.00019 0.00227
Lu4 0.00923 -0.01024 0.00156
Lu5 -0.00039 -0.00070 0.00285
Lu6 -0.00729 0.00619 -0.00062
Lu7 -0.00091 0.00031 0.00218
Lu8 -0.01710 -0.01922 0.00503
Ir1 -0.00092 0.00121 -0.00287
Ir2 -0.00158 0.00392 0.01533
Ir3 0.00426 -0.00053 -0.00352
Ir4 -0.00260 -0.00470 0.01350
Ir5 -0.00025 0.00186 -0.00426
Ir6 0.00401 -0.01482 0.02496
Ir7 -0.00412 -0.00178 -0.00621
Ir8 0.00411 0.01053 0.01905
Pt1 -0.00121 -0.00152 -0.00161
Pt2 -0.00235 -0.00238 0.00024
Pt3 -0.00146 0.00093 -0.00198
Pt4 -0.00211 0.00329 -0.00039
Pt5 0.00062 -0.00168 0.00030
Pt6 0.00160 -0.00212 -0.00013
Pt7 0.02597 0.03275 -0.09478
Pt8 0.00169 0.00274 -0.00061

Pt7 moved by 0.00206 0.00268 -0.01461
Ti1 0.00655 0.00484 0.01574
Ti2 0.00265 0.00015 0.01021
Ti3 0.00387 -0.00507 0.01368
Ti4 0.02537 0.00296 -0.03746
Ti5 -0.00588 0.00120 0.01795
Ti6 -0.00246 -0.00005 -0.01223
Ti7 -0.00398 -0.00124 0.01374
Ti8 -0.01829 -0.00014 -0.02873
Fe1 0.00329 -0.00248 -0.00338
Fe2 0.00098 0.00035 -0.00462
Fe3 0.00415 -0.00020 0.00031
Fe4 -0.00093 0.00127 -0.00312
Fe5 -0.00454 -0.00088 -0.00174
Fe6 -0.00174 0.00023 -0.01180
Fe7 -0.00418 -0.00013 0.00108
Fe8 0.00490 0.00095 -0.00309
Lu1 0.00140 -0.00168 -0.00380
Lu2 0.00312 0.00302 -0.00147
Lu3 0.00078 0.00026 0.00253
Lu4 -0.00666 0.01021 -0.00499
Lu5 -0.00062 -0.00090 0.00508
Lu6 0.00369 -0.00789 -0.00511
Lu7 -0.00088 0.00029 0.00404
Lu8 0.01497 0.02117 -0.00862
Ir1 0.00178 0.00067 -0.00794
Ir2 -0.00139 0.00706 0.01259
Ir3 0.00389 -0.00019 -0.00621
Ir4 -0.00267 -0.00663 0.01124
Ir5 -0.00311 0.00254 -0.00798
Ir6 0.00081 0.02157 -0.01416
Ir7 -0.00367 -0.00232 -0.00708
Ir8 0.00157 -0.01796 -0.01054
Pt1 0.00191 0.00157 0.00142
Pt2 0.00485 0.00226 -0.00963
Pt3 0.00109 -0.00169 0.01081
Pt4 0.00405 -0.00151 -0.00826
Pt5 -0.00013 0.00163 0.00190
Pt6 -0.00542 0.00203 -0.00879
Pt7 -0.02506 -0.03380 0.09608
Pt8 -0.00399 -0.00151 -0.00768

Pt8 moved by 0.01500 0.00000 0.00000
Ti1 0.00617 0.00502 0.01354
Ti2 0.01673 0.02217 0.01433
Ti3 0.02255 -0.00740 -0.01577
Ti4 0.00509 0.00235 -0.01168
Ti5 -0.00616 0.00196 0.01553
Ti6 -0.00551 0.00024 -0.01293
Ti7 0.01497 -0.00171 0.03623
Ti8 -0.00624 -0.00045 -0.01272
Fe1 0.00403 -0.00312 -0.00437
Fe2 0.00112 0.00013 -0.00243
Fe3 0.00427 0.00036 -0.00058
Fe4 0.00239 0.00179 -0.00158
Fe5 -0.00475 -0.00108 -0.00166
Fe6 -0.00251 0.00013 -0.00577
Fe7 -0.00381 -0.00015 0.00123
Fe8 0.00464 0.00108 -0.00277
Lu1 0.00296 -0.00137 -0.00382
Lu2 0.00955 -0.00038 -0.00215
Lu3 0.02145 -0.03230 0.01353
Lu4 0.00198 -0.00016 -0.00188
Lu5 0.01990 -0.03049 -0.00840
Lu6 -0.00565 -0.00088 -0.00368
Lu7 0.01369 0.02158 -0.00544
Lu8 -0.00174 0.00059 -0.00193
Ir1 0.00187 0.00133 -0.00601
Ir2 -0.00170 0.00544 0.01406
Ir3 0.00526 0.00001 -0.00532
Ir4 -0.00323 -0.00565 0.01117
Ir5 -0.00185 0.00160 -0.00584
Ir6 0.00150 0.00406 0.00440
Ir7 -0.00183 -0.00084 -0.00429
Ir8 0.00196 -0.00425 0.00522
Pt1 0.00177 0.00111 -0.00345
Pt2 0.01264 0.00134 -0.00451
Pt3 0.00127 -0.00162 0.00095
Pt4 0.02087 -0.00125 -0.00509
Pt5 0.00109 -0.00076 0.00413
Pt6 -0.00380 -0.00123 -0.00451
Pt7 0.00128 0.00112 0.00546
Pt8 -0.15219 0.02169 -0.00121

Pt8 moved by -0.01500 0.00000 0.00000
Ti1 0.00655 0.00606 0.01412
Ti2 -0.01381 -0.02245 -0.00791
Ti3 -0.01291 -0.00430 0.03970
Ti4 0.00536 0.00237 -0.01154
Ti5 -0.00547 0.00153 0.01574
Ti6 -0.00412 0.00035 -0.01308
Ti7 -0.02445 -0.00181 -0.01316
Ti8 -0.00504 -0.00054 -0.01317
Fe1 0.00333 -0.00235 -0.00342
Fe2 0.00069 0.00023 -0.00224
Fe3 0.00417 0.00006 0.00128
Fe4 -0.00432 0.00107 -0.00235
Fe5 -0.00512 -0.00168 -0.00286
Fe6 -0.00139 0.00006 -0.00595
Fe7 -0.00480 0.00062 0.00030
Fe8 0.00510 0.00124 -0.00265
Lu1 0.00287 -0.00137 -0.00427
Lu2 -0.00659 0.00124 -0.00316
Lu3 -0.01923 0.03153 -0.00851
Lu4 0.00084 -0.00007 -0.00167
Lu5 -0.02187 0.03025 0.01668
Lu6 0.00193 -0.00075 -0.00228
Lu7 -0.01624 -0.02201 0.01182
Lu8 -0.00093 0.00080 -0.00173
Ir1 -0.00105 0.00063 -0.00479
Ir2 -0.00121 0.00560 0.01382
Ir3 0.00288 -0.00081 -0.00442
Ir4 -0.00202 -0.00575 0.01358
Ir5 -0.00150 0.00265 -0.00621
Ir6 0.00318 0.00387 0.00545
Ir7 -0.00594 -0.00324 -0.00901
Ir8 0.00366 -0.00386 0.00294
Pt1 -0.00103 -0.00110 0.00322
Pt2 -0.01021 -0.00152 -0.00492
Pt3 -0.00161 0.00086 0.00796
Pt4 -0.01751 0.00306 -0.00362
Pt5 -0.00065 0.00070 -0.00194
Pt6 -0.00001 0.00104 -0.00445
Pt7 -0.00051 -0.00178 -0.00116
Pt8 0.14902 -0.02044 -0.00618

Pt8 moved by 0.00000 0.01500 0.00000
Ti1 0.00682 0.00265 0.01435
Ti2 0.01419 0.02366 0.01390
Ti3 0.00389 -0.00487 0.01177
Ti4 0.00513 0.00259 -0.01158
Ti5 -0.00599 -0.00063 0.01561
Ti6 -0.00477 0.00031 -0.01267
Ti7 -0.00490 0.00143 0.01155
Ti8 -0.00550 -0.00062 -0.01303
Fe1 0.00302 -0.00273 -0.00298
Fe2 0.00099 0.00055 -0.00236
Fe3 0.00507 0.00001 -0.00051
Fe4 -0.00109 0.00097 -0.00161
Fe5 -0.00433 -0.00146 -0.00140
Fe6 -0.00203 0.00121 -0.00608
Fe7 -0.00507 0.00021 -0.00017
Fe8 0.00497 0.00132 -0.00245
Lu1 0.00283 -0.00148 -0.00383
Lu2 0.00111 0.00442 -0.00058
Lu3 -0.02329 0.03398 -0.01020
Lu4 0.00151 -0.00031 -0.00170
Lu5 -0.02844 0.03250 0.01590
Lu6 -0.00147 -0.00109 -0.00312
Lu7 0.01376 0.02124 -0.00445
Lu8 -0.00123 0.00036 -0.00218
Ir1 0.00142 0.00312 -0.00691
Ir2 -0.00153 0.00518 0.01338
Ir3 0.00349 0.00216 -0.00389
Ir4 -0.00253 -0.00540 0.01264
Ir5 -0.00320 0.02276 -0.02938
Ir6 0.00217 0.00355 0.00503
Ir7 -0.00466 0.01239 0.00734
Ir8 0.00298 -0.00385 0.00414
Pt1 0.00185 0.00009 -0.00226
Pt2 0.00276 0.01013 -0.00529
Pt3 -0.00057 -0.00038 0.00666
Pt4 0.00315 -0.00787 -0.00496
Pt5 -0.00106 0.00011 -0.00151
Pt6 -0.00082 0.01016 -0.00405
Pt7 0.00149 -0.00043 0.00450
Pt8 0.01992 -0.16596 0.00237

Pt8 moved by 0.00000 -0.01500 0.00000
Ti1 0.00587 0.00843 0.01335
Ti2 -0.01076 -0.02374 -0.00722
Ti3 0.00530 -0.00681 0.01315
Ti4 0.00531 0.00214 -0.01164
Ti5 -0.00559 0.00412 0.01569
Ti6 -0.00485 0.00027 -0.01341
Ti7 -0.00402 -0.00492 0.01252
Ti8 -0.00577 -0.00037 -0.01286
Fe1 0.00433 -0.00273 -0.00478
Fe2 0.00082 -0.00020 -0.00228
Fe3 0.00334 0.00040 0.00126
Fe4 -0.00079 0.00189 -0.00213
Fe5 -0.00554 -0.00127 -0.00309
Fe6 -0.00188 -0.00101 -0.00570
Fe7 -0.00353 0.00023 0.00174
Fe8 0.00475 0.00099 -0.00288
Lu1 0.00299 -0.00126 -0.00430
Lu2 0.00192 -0.00353 -0.00455
Lu3 0.02641 -0.03513 0.01553
Lu4 0.00132 0.00009 -0.00184
Lu5 0.02587 -0.03281 -0.00743
Lu6 -0.00228 -0.00052 -0.00279
Lu7 -0.01675 -0.02178 0.01098
Lu8 -0.00144 0.00103 -0.00148
Ir1 -0.00060 -0.00123 -0.00396
Ir2 -0.00139 0.00585 0.01451
Ir3 0.00466 -0.00290 -0.00597
Ir4 -0.00274 -0.00598 0.01210
Ir5 -0.00019 -0.01754 0.01601
Ir6 0.00251 0.00436 0.00484
Ir7 -0.00317 -0.01721 -0.02156
Ir8 0.00264 -0.00423 0.00403
Pt1 -0.00108 -0.00007 0.00205
Pt2 -0.00031 -0.01029 -0.00417
Pt3 0.00025 -0.00039 0.00227
Pt4 -0.00113 0.00971 -0.00376
Pt5 0.00149 -0.00017 0.00375
Pt6 -0.00296 -0.01025 -0.00490
Pt7 -0.00072 -0.00024 -0.00014
Pt8 -0.02226 0.16705 -0.01094

Pt8 moved by -0.00206 -0.00268 0.01461
Ti1 0.00857 0.00665 0.01300
Ti2 -0.00001 -0.00280 0.00656
Ti3 -0.01894 -0.00475 0.04495
Ti4 0.00612 0.00216 -0.01341
Ti5 -0.00803 0.00196 0.01523
Ti6 -0.00402 0.00051 -0.01603
Ti7 0.01268 -0.00165 0.03143
Ti8 -0.00645 -0.00075 -0.01479
Fe1 0.00428 -0.00269 -0.00474
Fe2 0.00087 0.00015 -0.00263
Fe3 0.00446 0.00031 0.00076
Fe4 -0.00163 0.00139 0.00540
Fe5 -0.00502 -0.00136 -0.00266
Fe6 -0.00186 -0.00022 -0.00399
Fe7 -0.00430 0.00019 0.00074
Fe8 0.00409 0.00106 0.00029
Lu1 0.00284 -0.00120 -0.00542
Lu2 -0.00174 -0.00165 0.02271
Lu3 0.00667 -0.00945 0.00717
Lu4 0.00130 -0.00007 -0.00173
Lu5 -0.00358 0.00428 0.00784
Lu6 -0.00153 -0.00072 -0.00463
Lu7 -0.00860 -0.01094 0.00986
Lu8 -0.00144 0.00055 -0.00260
Ir1 -0.00066 -0.00102 -0.00391
Ir2 -0.00248 0.00598 0.01625
Ir3 0.00351 0.00026 -0.00419
Ir4 -0.00246 -0.00593 0.01400
Ir5 -0.00079 -0.02114 0.01877
Ir6 0.00381 0.00363 0.00666
Ir7 -0.00310 0.00828 0.00448
Ir8 0.00273 -0.00352 0.00490
Pt1 -0.00335 -0.00249 0.00400
Pt2 -0.00097 -0.00143 -0.00584
Pt3 -0.00322 0.00235 0.00810
Pt4 -0.00143 0.00215 -0.01119
Pt5 0.00370 -0.00221 0.00466
Pt6 -0.00177 -0.00205 -0.00574
Pt7 0.00374 0.00238 0.00586
Pt8 0.01809 0.03378 -0.15009

Pt8 moved by 0.00206 0.00268 -0.01461
Ti1 0.00413 0.00437 0.01466
Ti2 0.00243 0.00157 -0.00043
Ti3 0.02958 -0.00700 -0.02188
Ti4 0.00433 0.00254 -0.00978
Ti5 -0.00356 0.00150 0.01605
Ti6 -0.00562 0.00009 -0.00999
Ti7 -0.02238 -0.00190 -0.00817
Ti8 -0.00483 -0.00026 -0.01111
Fe1 0.00306 -0.00280 -0.00303
Fe2 0.00094 0.00021 -0.00202
Fe3 0.00396 0.00013 -0.00006
Fe4 -0.00022 0.00147 -0.00937
Fe5 -0.00483 -0.00141 -0.00185
Fe6 -0.00206 0.00047 -0.00785
Fe7 -0.00429 0.00028 0.00080
Fe8 0.00562 0.00126 -0.00579
Lu1 0.00299 -0.00154 -0.00265
Lu2 0.00467 0.00241 -0.02577
Lu3 -0.00479 0.00968 -0.00242
Lu4 0.00152 -0.00014 -0.00180
Lu5 0.00240 -0.00583 0.00002
Lu6 -0.00216 -0.00093 -0.00131
Lu7 0.00634 0.01111 -0.00364
Lu8 -0.00123 0.00087 -0.00106
Ir1 0.00150 0.00300 -0.00689
Ir2 -0.00048 0.00508 0.01166
Ir3 0.00467 -0.00109 -0.00552
Ir4 -0.00278 -0.00547 0.01073
Ir5 -0.00263 0.02709 -0.03201
Ir6 0.00090 0.00432 0.00324
Ir7 -0.00473 -0.01294 -0.01793
Ir8 0.00287 -0.00461 0.00323
Pt1 0.00401 0.00243 -0.00422
Pt2 0.00337 0.00120 -0.00356
Pt3 0.00283 -0.00304 0.00081
Pt4 0.00329 -0.00029 0.00259
Pt5 -0.00318 0.00210 -0.00245
Pt6 -0.00202 0.00188 -0.00317
Pt7 -0.00289 -0.00299 -0.00155
Pt8 -0.02067 -0.03282 0.14348
```

### The stretched cell

Its vectors, as rows in Å, are:

```
 6.6096   0.0003  -0.0005
-0.0007   8.5046  -0.0011
-1.6710  -2.1277  11.7232
```

It returned this stress in GPa, positive in tension:

```
 1.8195  -0.0005  -0.0004
-0.0005   1.7778   0.0023
-0.0004   0.0023   1.7697
```

So its pressure is -1.7889 GPa from the relaxed cell's -0.0001, at a volume +1.20% from it. The largest force left on an atom is 5.8 meV/Å. Its displaced cells returned these forces in eV/Å, with the shifts in Å:

```
at rest
Ti1 0.00291 0.00343 0.00042
Ti2 -0.00029 0.00002 -0.00123
Ti3 0.00179 -0.00370 0.00030
Ti4 0.00278 -0.00205 0.00115
Ti5 -0.00227 0.00434 0.00106
Ti6 -0.00192 0.00029 0.00206
Ti7 -0.00172 -0.00435 -0.00254
Ti8 -0.00277 -0.00009 0.00110
Fe1 0.00112 0.00060 -0.00206
Fe2 -0.00036 0.00000 0.00110
Fe3 0.00199 -0.00181 0.00096
Fe4 0.00384 0.00052 0.00042
Fe5 -0.00221 -0.00048 -0.00387
Fe6 -0.00043 0.00024 0.00011
Fe7 -0.00168 -0.00013 0.00178
Fe8 -0.00200 -0.00013 0.00162
Lu1 0.00105 0.00123 0.00100
Lu2 0.00052 -0.00024 -0.00125
Lu3 0.00051 -0.00021 0.00121
Lu4 0.00058 0.00045 -0.00134
Lu5 0.00042 0.00022 0.00047
Lu6 -0.00002 -0.00117 0.00033
Lu7 -0.00061 -0.00049 -0.00008
Lu8 -0.00075 0.00166 -0.00086
Ir1 0.00375 -0.00008 0.00418
Ir2 -0.00058 -0.00010 -0.00013
Ir3 0.00155 0.00000 0.00193
Ir4 -0.00015 0.00081 -0.00292
Ir5 -0.00502 0.00071 0.00287
Ir6 0.00101 0.00093 -0.00121
Ir7 -0.00218 -0.00114 0.00063
Ir8 0.00052 0.00009 -0.00529
Pt1 0.00081 -0.00030 0.00174
Pt2 0.00121 0.00118 -0.00287
Pt3 -0.00058 0.00036 0.00182
Pt4 0.00112 -0.00116 -0.00171
Pt5 -0.00100 -0.00024 0.00176
Pt6 -0.00077 0.00098 -0.00248
Pt7 0.00074 0.00028 0.00200
Pt8 -0.00090 -0.00054 -0.00212

Ti1 moved by 0.01500 0.00000 0.00000
Ti1 -0.13137 0.00355 0.00066
Ti2 -0.00317 0.00011 -0.00079
Ti3 -0.00081 -0.00382 0.00108
Ti4 0.00333 -0.00199 0.00018
Ti5 0.02798 0.00422 0.00203
Ti6 -0.00324 0.00034 0.00132
Ti7 0.00945 -0.00430 -0.00164
Ti8 -0.00049 -0.00017 -0.00040
Fe1 -0.00138 0.00017 -0.00222
Fe2 0.00961 0.00005 -0.00986
Fe3 -0.00151 -0.00132 0.00085
Fe4 0.00381 0.00036 0.00173
Fe5 -0.00178 -0.00071 -0.00395
Fe6 0.00891 0.00013 0.01121
Fe7 -0.00088 0.00018 0.00179
Fe8 -0.00128 -0.00005 -0.00020
Lu1 0.00120 0.00124 0.00063
Lu2 0.00130 -0.00032 -0.00172
Lu3 -0.00293 -0.00021 0.00143
Lu4 0.00015 0.00019 -0.00494
Lu5 0.00529 0.00017 0.00026
Lu6 -0.00029 -0.00114 0.00035
Lu7 0.00403 -0.00050 0.00021
Lu8 -0.00268 0.00196 0.00245
Ir1 0.01497 -0.01165 0.00722
Ir2 -0.00033 0.00000 0.00096
Ir3 0.01133 0.00872 0.00581
Ir4 -0.00014 0.00050 -0.00201
Ir5 0.00590 0.01197 -0.00115
Ir6 0.00096 0.00182 -0.00114
Ir7 0.00716 -0.00960 -0.00431
Ir8 0.00053 -0.00071 -0.00518
Pt1 0.00037 -0.00031 0.00146
Pt2 0.02022 0.00087 0.02139
Pt3 -0.00136 0.00044 0.00254
Pt4 0.00129 -0.00167 -0.00384
Pt5 -0.00088 -0.00016 0.00245
Pt6 0.01734 0.00134 -0.02589
Pt7 0.00041 0.00020 0.00190
Pt8 -0.00100 0.00002 -0.00062

Ti1 moved by -0.01500 0.00000 0.00000
Ti1 0.13729 0.00361 -0.00114
Ti2 0.00260 -0.00010 -0.00160
Ti3 0.00443 -0.00356 -0.00027
Ti4 0.00227 -0.00212 0.00188
Ti5 -0.03260 0.00433 0.00027
Ti6 -0.00063 0.00026 0.00253
Ti7 -0.01293 -0.00434 -0.00330
Ti8 -0.00515 0.00000 0.00199
Fe1 0.00369 0.00109 -0.00171
Fe2 -0.00990 -0.00010 0.01166
Fe3 0.00555 -0.00244 0.00139
Fe4 0.00384 0.00069 -0.00090
Fe5 -0.00269 -0.00034 -0.00388
Fe6 -0.01020 0.00030 -0.01140
Fe7 -0.00254 -0.00032 0.00166
Fe8 -0.00268 -0.00018 0.00344
Lu1 0.00091 0.00121 0.00130
Lu2 -0.00026 -0.00016 -0.00082
Lu3 0.00396 -0.00023 0.00097
Lu4 0.00107 0.00072 0.00234
Lu5 -0.00445 0.00017 0.00078
Lu6 0.00026 -0.00121 0.00023
Lu7 -0.00525 -0.00039 -0.00023
Lu8 0.00115 0.00138 -0.00413
Ir1 -0.00695 0.01078 0.00107
Ir2 -0.00083 -0.00004 -0.00108
Ir3 -0.00762 -0.00797 -0.00203
Ir4 -0.00021 0.00095 -0.00367
Ir5 -0.01649 -0.01122 0.00679
Ir6 0.00107 0.00017 -0.00115
Ir7 -0.01213 0.00805 0.00542
Ir8 0.00055 0.00078 -0.00528
Pt1 0.00126 -0.00032 0.00203
Pt2 -0.01726 0.00139 -0.02612
Pt3 0.00019 0.00031 0.00116
Pt4 0.00092 -0.00066 0.00035
Pt5 -0.00112 -0.00032 0.00110
Pt6 -0.01944 0.00053 0.02195
Pt7 0.00108 0.00037 0.00221
Pt8 -0.00076 -0.00111 -0.00373

Ti1 moved by 0.00000 0.01500 0.00000
Ti1 0.00291 -0.12091 0.00214
Ti2 -0.00031 0.00510 -0.01289
Ti3 0.00184 0.00811 0.00073
Ti4 0.00303 -0.00168 0.00089
Ti5 -0.00242 -0.00322 0.00185
Ti6 -0.00203 0.00042 0.00242
Ti7 -0.00188 0.01875 -0.00145
Ti8 -0.00300 -0.00131 0.00087
Fe1 0.00119 0.01484 0.02024
Fe2 -0.00098 0.00298 0.00203
Fe3 0.00230 0.01500 -0.02191
Fe4 0.00381 -0.00310 0.00051
Fe5 -0.00256 0.00089 0.00051
Fe6 0.00012 0.00294 0.00109
Fe7 -0.00155 0.00121 -0.00195
Fe8 -0.00183 -0.00377 0.00170
Lu1 0.00108 0.00189 0.00108
Lu2 0.00049 -0.00010 -0.00131
Lu3 0.00053 0.00605 0.01416
Lu4 0.00066 0.00009 -0.00161
Lu5 0.00040 -0.00043 -0.00253
Lu6 -0.00005 -0.00086 -0.00001
Lu7 -0.00055 -0.00154 0.00331
Lu8 -0.00081 0.00150 -0.00108
Ir1 -0.01214 0.01549 0.00179
Ir2 -0.00075 -0.00031 -0.00161
Ir3 0.01883 0.01387 0.00241
Ir4 -0.00006 0.00065 -0.00213
Ir5 0.01129 0.01647 0.00007
Ir6 0.00115 0.00068 -0.00212
Ir7 -0.01984 0.01281 0.00129
Ir8 0.00057 0.00025 -0.00497
Pt1 0.00080 -0.00053 0.00154
Pt2 -0.00072 0.00264 -0.00447
Pt3 -0.00064 0.00028 0.00218
Pt4 0.00147 -0.00406 -0.00133
Pt5 -0.00096 -0.00040 0.00149
Pt6 0.00113 0.00245 -0.00390
Pt7 0.00076 0.00031 0.00279
Pt8 -0.00127 -0.00347 -0.00177

Ti1 moved by 0.00000 -0.01500 0.00000
Ti1 0.00293 0.12871 -0.00054
Ti2 -0.00027 -0.00512 0.01076
Ti3 0.00175 -0.01576 -0.00017
Ti4 0.00257 -0.00238 0.00145
Ti5 -0.00214 0.01196 0.00029
Ti6 -0.00182 0.00014 0.00164
Ti7 -0.00157 -0.02755 -0.00365
Ti8 -0.00258 0.00118 0.00139
Fe1 0.00107 -0.01400 -0.02497
Fe2 0.00032 -0.00298 0.00000
Fe3 0.00171 -0.01831 0.02330
Fe4 0.00390 0.00415 0.00043
Fe5 -0.00188 -0.00180 -0.00839
Fe6 -0.00104 -0.00247 -0.00103
Fe7 -0.00183 -0.00152 0.00538
Fe8 -0.00219 0.00351 0.00166
Lu1 0.00102 0.00054 0.00088
Lu2 0.00055 -0.00037 -0.00119
Lu3 0.00049 -0.00640 -0.01151
Lu4 0.00052 0.00080 -0.00107
Lu5 0.00044 0.00096 0.00356
Lu6 0.00001 -0.00147 0.00065
Lu7 -0.00066 0.00048 -0.00337
Lu8 -0.00069 0.00181 -0.00066
Ir1 0.02090 -0.01686 0.00670
Ir2 -0.00037 0.00004 0.00135
Ir3 -0.01445 -0.01291 0.00146
Ir4 -0.00028 0.00103 -0.00369
Ir5 -0.02261 -0.01626 0.00583
Ir6 0.00086 0.00112 -0.00033
Ir7 0.01418 -0.01414 0.00000
Ir8 0.00052 -0.00001 -0.00564
Pt1 0.00083 -0.00008 0.00192
Pt2 0.00300 -0.00031 -0.00123
Pt3 -0.00053 0.00045 0.00144
Pt4 0.00075 0.00174 -0.00217
Pt5 -0.00104 -0.00008 0.00201
Pt6 -0.00254 -0.00051 -0.00103
Pt7 0.00070 0.00025 0.00118
Pt8 -0.00050 0.00238 -0.00256

Ti1 moved by -0.00208 -0.00265 0.01462
Ti1 0.02267 0.02670 -0.14741
Ti2 0.00042 -0.01321 0.01110
Ti3 0.00270 -0.00606 -0.00061
Ti4 0.00368 -0.00239 0.00619
Ti5 -0.00727 0.00573 -0.00417
Ti6 -0.00223 0.00021 0.00253
Ti7 -0.00372 -0.00784 -0.00233
Ti8 -0.00400 0.00032 0.00134
Fe1 0.00203 0.01110 0.00487
Fe2 -0.01428 -0.00073 0.01909
Fe3 0.00299 -0.01996 0.01757
Fe4 0.00577 0.00094 0.00200
Fe5 -0.00289 0.00272 -0.00611
Fe6 0.01079 -0.00052 0.01538
Fe7 -0.00249 -0.00355 0.00115
Fe8 -0.00383 0.00041 0.00361
Lu1 0.00130 0.00115 0.00119
Lu2 0.00059 0.00005 -0.00090
Lu3 0.00118 0.01248 0.01291
Lu4 0.00151 0.00045 0.00377
Lu5 -0.00031 -0.00946 0.00251
Lu6 -0.00014 -0.00107 -0.00027
Lu7 -0.00153 0.00744 0.00084
Lu8 -0.00138 0.00166 0.00215
Ir1 0.00194 0.00121 0.00531
Ir2 -0.00149 -0.00162 -0.00069
Ir3 -0.00634 -0.00658 0.00458
Ir4 -0.00064 0.00239 -0.00398
Ir5 -0.00650 -0.00064 0.00486
Ir6 0.00183 -0.00108 -0.00263
Ir7 0.00339 -0.00600 0.00404
Ir8 0.00100 0.00211 -0.00711
Pt1 0.00096 -0.00065 0.00078
Pt2 0.02712 0.00160 0.02351
Pt3 -0.00089 0.00095 -0.00074
Pt4 0.00125 -0.00016 -0.00262
Pt5 -0.00104 -0.00046 0.00096
Pt6 -0.03205 0.00140 0.03051
Pt7 0.00098 0.00049 0.00046
Pt8 -0.00106 0.00042 -0.00364

Ti1 moved by 0.00208 0.00265 -0.01462
Ti1 -0.01640 -0.02001 0.14600
Ti2 -0.00095 0.01285 -0.01311
Ti3 0.00087 -0.00135 0.00131
Ti4 0.00187 -0.00171 -0.00406
Ti5 0.00266 0.00293 0.00662
Ti6 -0.00158 0.00038 0.00139
Ti7 0.00031 -0.00088 -0.00270
Ti8 -0.00150 -0.00052 0.00056
Fe1 0.00018 -0.01008 -0.00895
Fe2 0.01445 0.00071 -0.01784
Fe3 0.00096 0.01689 -0.01590
Fe4 0.00194 0.00011 -0.00120
Fe5 -0.00151 -0.00385 -0.00163
Fe6 -0.01242 0.00099 -0.01588
Fe7 -0.00085 0.00343 0.00238
Fe8 -0.00023 -0.00064 -0.00040
Lu1 0.00078 0.00130 0.00083
Lu2 0.00045 -0.00056 -0.00164
Lu3 -0.00012 -0.01256 -0.01023
Lu4 -0.00033 0.00047 -0.00633
Lu5 0.00110 0.00970 -0.00147
Lu6 0.00011 -0.00129 0.00088
Lu7 0.00028 -0.00824 -0.00092
Lu8 -0.00011 0.00167 -0.00382
Ir1 0.00554 -0.00134 0.00302
Ir2 0.00034 0.00155 0.00053
Ir3 0.00961 0.00672 -0.00067
Ir4 0.00026 -0.00091 -0.00174
Ir5 -0.00364 0.00200 0.00086
Ir6 0.00021 0.00312 0.00035
Ir7 -0.00789 0.00376 -0.00274
Ir8 0.00013 -0.00210 -0.00333
Pt1 0.00067 0.00003 0.00270
Pt2 -0.02352 0.00069 -0.02820
Pt3 -0.00027 -0.00021 0.00441
Pt4 0.00098 -0.00216 -0.00081
Pt5 -0.00096 -0.00003 0.00255
Pt6 0.02882 0.00052 -0.03371
Pt7 0.00048 0.00008 0.00356
Pt8 -0.00072 -0.00150 -0.00064

Ti2 moved by 0.01500 0.00000 0.00000
Ti1 0.00002 0.00340 0.00071
Ti2 -0.13401 0.00004 -0.00269
Ti3 -0.00108 -0.00369 0.00071
Ti4 0.00215 -0.00197 0.00098
Ti5 0.00387 0.00436 0.00131
Ti6 -0.00250 0.00025 0.00177
Ti7 0.00415 -0.00434 -0.00245
Ti8 -0.00566 -0.00008 0.00086
Fe1 0.00102 0.00059 -0.00188
Fe2 0.00008 -0.00054 0.00198
Fe3 0.00263 -0.00182 0.00110
Fe4 0.00406 0.00095 0.00128
Fe5 -0.00003 -0.00047 -0.00390
Fe6 -0.00105 0.00076 -0.00082
Fe7 -0.00324 -0.00014 0.00176
Fe8 -0.00171 -0.00058 0.00062
Lu1 0.00191 0.00120 0.00085
Lu2 0.00216 0.00324 -0.00527
Lu3 -0.00653 -0.00024 0.00140
Lu4 0.00223 -0.00304 -0.00533
Lu5 0.05582 0.00017 0.00054
Lu6 0.00143 -0.00495 0.00483
Lu7 0.00611 -0.00043 -0.00011
Lu8 0.00086 0.00547 0.00367
Ir1 0.00396 -0.00020 0.00685
Ir2 -0.00071 -0.00005 0.00023
Ir3 0.00141 0.00007 0.00692
Ir4 -0.00023 0.00070 -0.00269
Ir5 -0.00470 0.00089 -0.00022
Ir6 -0.00019 0.00091 -0.00136
Ir7 -0.00216 -0.00123 -0.00466
Ir8 -0.00067 0.00023 -0.00536
Pt1 0.00053 -0.00036 0.00167
Pt2 0.01572 0.01207 -0.00546
Pt3 -0.00123 0.00040 0.00201
Pt4 0.01613 -0.01292 -0.00435
Pt5 -0.00046 -0.00022 0.00204
Pt6 0.01280 -0.00871 -0.00028
Pt7 0.01406 0.00020 0.00259
Pt8 0.01308 0.00999 0.00019

Ti2 moved by -0.01500 0.00000 0.00000
Ti1 0.00579 0.00344 0.00014
Ti2 0.13351 0.00002 0.00080
Ti3 0.00466 -0.00370 -0.00012
Ti4 0.00343 -0.00214 0.00127
Ti5 -0.00841 0.00438 0.00071
Ti6 -0.00134 0.00034 0.00233
Ti7 -0.00758 -0.00444 -0.00269
Ti8 0.00010 -0.00011 0.00129
Fe1 0.00122 0.00061 -0.00224
Fe2 -0.00078 0.00054 0.00024
Fe3 0.00135 -0.00179 0.00082
Fe4 0.00363 0.00010 -0.00043
Fe5 -0.00438 -0.00049 -0.00384
Fe6 0.00015 -0.00028 0.00105
Fe7 -0.00013 -0.00012 0.00182
Fe8 -0.00230 0.00034 0.00264
Lu1 0.00019 0.00126 0.00113
Lu2 -0.00112 -0.00381 0.00287
Lu3 0.00755 -0.00018 0.00110
Lu4 -0.00107 0.00404 0.00276
Lu5 -0.05504 0.00022 0.00049
Lu6 -0.00146 0.00253 -0.00408
Lu7 -0.00733 -0.00054 -0.00002
Lu8 -0.00235 -0.00207 -0.00528
Ir1 0.00381 0.00004 0.00150
Ir2 -0.00044 -0.00017 -0.00055
Ir3 0.00158 -0.00007 -0.00306
Ir4 -0.00009 0.00095 -0.00318
Ir5 -0.00564 0.00052 0.00598
Ir6 0.00222 0.00092 -0.00107
Ir7 -0.00210 -0.00105 0.00593
Ir8 0.00173 -0.00002 -0.00522
Pt1 0.00110 -0.00025 0.00178
Pt2 -0.01260 -0.00886 -0.00051
Pt3 0.00008 0.00032 0.00154
Pt4 -0.01320 0.00976 0.00069
Pt5 -0.00154 -0.00026 0.00146
Pt6 -0.01503 0.01153 -0.00493
Pt7 -0.01263 0.00036 0.00159
Pt8 -0.01553 -0.01192 -0.00468

Ti2 moved by 0.00000 0.01500 0.00000
Ti1 0.00301 0.00855 -0.01211
Ti2 -0.00027 -0.13544 -0.00031
Ti3 0.00173 0.00107 0.01139
Ti4 0.00282 -0.00250 0.00075
Ti5 -0.00225 0.00423 -0.00845
Ti6 -0.00187 0.00068 0.00267
Ti7 -0.00174 -0.00437 0.00634
Ti8 -0.00272 0.00024 0.00088
Fe1 0.00126 -0.00018 -0.00225
Fe2 -0.00028 0.00040 0.00102
Fe3 0.00189 -0.00106 0.00116
Fe4 0.00365 0.00074 0.00059
Fe5 -0.00238 -0.00117 -0.00392
Fe6 -0.00062 0.00085 0.00013
Fe7 -0.00156 0.00037 0.00191
Fe8 -0.00178 0.00019 0.00176
Lu1 0.00102 0.00146 0.00109
Lu2 0.00393 0.00376 -0.00743
Lu3 0.00050 0.01151 0.00089
Lu4 -0.00295 0.00483 0.00504
Lu5 0.00047 -0.00777 0.00050
Lu6 -0.00401 0.00318 -0.00642
Lu7 -0.00061 0.01303 -0.00017
Lu8 0.00340 0.00667 0.00615
Ir1 0.00379 0.00175 0.00409
Ir2 -0.00063 0.00018 -0.00014
Ir3 0.00167 -0.00394 0.00192
Ir4 -0.00001 0.00087 -0.00288
Ir5 -0.00511 0.00251 0.00280
Ir6 0.00096 0.00286 -0.00244
Ir7 -0.00225 -0.00502 0.00071
Ir8 0.00041 0.00194 -0.00400
Pt1 0.00076 -0.00005 0.00160
Pt2 0.02214 0.02201 -0.00669
Pt3 -0.00067 -0.00023 0.00193
Pt4 -0.01896 0.01981 0.00244
Pt5 -0.00100 0.00009 0.00159
Pt6 -0.02177 0.02196 -0.00654
Pt7 0.00084 0.00529 0.00221
Pt8 0.01917 0.02061 0.00223

Ti2 moved by 0.00000 -0.01500 0.00000
Ti1 0.00281 -0.00167 0.01275
Ti2 -0.00033 0.13566 -0.00048
Ti3 0.00185 -0.00848 -0.01102
Ti4 0.00275 -0.00161 0.00154
Ti5 -0.00230 0.00444 0.01040
Ti6 -0.00198 -0.00010 0.00143
Ti7 -0.00170 -0.00433 -0.01160
Ti8 -0.00283 -0.00041 0.00130
Fe1 0.00097 0.00139 -0.00181
Fe2 -0.00045 -0.00039 0.00118
Fe3 0.00209 -0.00255 0.00079
Fe4 0.00404 0.00030 0.00025
Fe5 -0.00205 0.00020 -0.00379
Fe6 -0.00025 -0.00037 0.00008
Fe7 -0.00181 -0.00064 0.00162
Fe8 -0.00223 -0.00045 0.00151
Lu1 0.00108 0.00100 0.00089
Lu2 -0.00301 -0.00434 0.00510
Lu3 0.00053 -0.01194 0.00159
Lu4 0.00400 -0.00384 -0.00754
Lu5 0.00040 0.00821 0.00045
Lu6 0.00409 -0.00562 0.00725
Lu7 -0.00061 -0.01401 0.00005
Lu8 -0.00477 -0.00327 -0.00769
Ir1 0.00389 -0.00191 0.00415
Ir2 -0.00053 -0.00039 -0.00014
Ir3 0.00145 0.00394 0.00189
Ir4 -0.00031 0.00076 -0.00296
Ir5 -0.00511 -0.00110 0.00282
Ir6 0.00107 -0.00099 0.00000
Ir7 -0.00215 0.00273 0.00049
Ir8 0.00065 -0.00176 -0.00658
Pt1 0.00087 -0.00056 0.00186
Pt2 -0.01841 -0.01837 0.00061
Pt3 -0.00050 0.00095 0.00170
Pt4 0.02254 -0.02349 -0.00625
Pt5 -0.00101 -0.00057 0.00192
Pt6 0.01892 -0.01868 0.00122
Pt7 0.00061 -0.00474 0.00193
Pt8 -0.02230 -0.02308 -0.00687

Ti2 moved by -0.00208 -0.00265 0.01462
Ti1 0.00368 -0.00875 0.01245
Ti2 0.01649 0.02376 -0.05396
Ti3 0.00240 0.00530 0.00647
Ti4 0.00046 -0.00224 0.00475
Ti5 -0.00342 0.00293 0.00496
Ti6 -0.00222 0.00031 0.00197
Ti7 -0.00271 -0.00291 -0.00241
Ti8 -0.00060 -0.00008 0.00317
Fe1 0.00137 0.00025 0.00262
Fe2 -0.00045 0.00007 0.00000
Fe3 0.00224 -0.00175 0.00091
Fe4 0.00368 0.00025 -0.00099
Fe5 -0.00270 -0.00068 -0.00098
Fe6 -0.00031 0.00007 -0.00117
Fe7 -0.00172 0.00003 0.00140
Fe8 -0.00182 -0.00024 0.00073
Lu1 0.00106 0.00126 0.00103
Lu2 -0.00339 -0.00732 0.00552
Lu3 0.00152 -0.00210 -0.00022
Lu4 -0.00216 0.00609 0.00294
Lu5 -0.00769 0.00153 -0.00470
Lu6 0.00440 -0.00786 0.00669
Lu7 -0.00163 -0.00288 -0.00280
Lu8 0.00228 0.00689 0.00286
Ir1 0.01319 -0.00033 0.00191
Ir2 -0.00093 -0.00026 -0.00033
Ir3 0.00114 0.00084 0.00211
Ir4 -0.00036 0.00100 -0.00287
Ir5 -0.01455 0.00063 0.00117
Ir6 0.00126 0.00359 -0.00214
Ir7 -0.00180 -0.00060 0.00212
Ir8 0.00062 -0.00308 -0.00656
Pt1 0.00087 -0.00039 0.00080
Pt2 -0.01438 -0.01305 0.00508
Pt3 -0.00032 0.00051 0.00192
Pt4 -0.00778 0.00660 0.00501
Pt5 -0.00099 -0.00036 0.00195
Pt6 0.01099 -0.01059 0.00468
Pt7 0.00035 -0.00060 -0.00970
Pt8 0.00393 0.00408 0.00364

Ti2 moved by 0.00208 0.00265 -0.01462
Ti1 0.00212 0.01609 -0.01201
Ti2 -0.01727 -0.02431 0.05203
Ti3 0.00116 -0.01300 -0.00605
Ti4 0.00508 -0.00187 -0.00242
Ti5 -0.00110 0.00584 -0.00281
Ti6 -0.00162 0.00028 0.00210
Ti7 -0.00070 -0.00585 -0.00259
Ti8 -0.00492 -0.00010 -0.00100
Fe1 0.00086 0.00095 -0.00683
Fe2 -0.00031 -0.00008 0.00224
Fe3 0.00175 -0.00184 0.00102
Fe4 0.00399 0.00080 0.00183
Fe5 -0.00169 -0.00030 -0.00680
Fe6 -0.00053 0.00040 0.00139
Fe7 -0.00165 -0.00028 0.00216
Fe8 -0.00216 -0.00001 0.00253
Lu1 0.00102 0.00121 0.00095
Lu2 0.00421 0.00652 -0.00785
Lu3 -0.00051 0.00170 0.00262
Lu4 0.00320 -0.00499 -0.00557
Lu5 0.00851 -0.00110 0.00565
Lu6 -0.00422 0.00528 -0.00592
Lu7 0.00043 0.00192 0.00260
Lu8 -0.00366 -0.00344 -0.00457
Ir1 -0.00560 0.00016 0.00594
Ir2 -0.00022 0.00005 0.00004
Ir3 0.00193 -0.00083 0.00176
Ir4 0.00004 0.00062 -0.00297
Ir5 0.00440 0.00078 0.00406
Ir6 0.00076 -0.00173 -0.00025
Ir7 -0.00255 -0.00168 -0.00085
Ir8 0.00043 0.00324 -0.00399
Pt1 0.00076 -0.00019 0.00267
Pt2 0.01712 0.01588 -0.01084
Pt3 -0.00081 0.00021 0.00171
Pt4 0.00993 -0.00896 -0.00835
Pt5 -0.00102 -0.00011 0.00155
Pt6 -0.01261 0.01272 -0.00961
Pt7 0.00104 0.00108 0.01429
Pt8 -0.00559 -0.00512 -0.00781

Ti3 moved by 0.01500 0.00000 0.00000
Ti1 0.00030 0.00348 0.00108
Ti2 -0.00317 -0.00003 -0.00099
Ti3 -0.12935 -0.00381 -0.00015
Ti4 0.00316 -0.00208 0.00064
Ti5 0.01023 0.00432 0.00157
Ti6 0.00292 0.00027 0.00102
Ti7 0.02844 -0.00425 -0.00167
Ti8 -0.00454 -0.00011 0.00052
Fe1 -0.00115 0.00059 -0.00214
Fe2 -0.00051 0.00026 0.00339
Fe3 -0.00120 -0.00178 0.00098
Fe4 0.01288 0.00012 -0.01052
Fe5 -0.00073 -0.00029 -0.00400
Fe6 -0.00089 -0.00004 -0.00226
Fe7 0.00013 -0.00034 0.00169
Fe8 0.00784 0.00036 0.01274
Lu1 0.00071 0.00124 0.00064
Lu2 -0.00010 -0.00001 -0.00480
Lu3 -0.00301 -0.00021 0.00169
Lu4 0.00129 0.00055 -0.00186
Lu5 0.00533 0.00023 0.00052
Lu6 -0.00168 -0.00144 0.00367
Lu7 0.00398 -0.00050 -0.00014
Lu8 -0.00110 0.00166 -0.00072
Ir1 0.01402 0.00838 0.00669
Ir2 0.00017 0.00076 0.00094
Ir3 0.00998 -0.00633 0.00553
Ir4 0.00037 0.00013 -0.00198
Ir5 0.00487 -0.00712 -0.00038
Ir6 0.00180 0.00022 -0.00164
Ir7 0.00572 0.00456 -0.00377
Ir8 0.00115 0.00071 -0.00571
Pt1 0.00018 -0.00034 0.00213
Pt2 0.00136 0.00171 -0.00525
Pt3 -0.00120 0.00039 0.00167
Pt4 0.01807 -0.00062 0.01973
Pt5 -0.00108 -0.00025 0.00185
Pt6 -0.00088 0.00040 -0.00058
Pt7 0.00033 0.00024 0.00259
Pt8 0.01534 -0.00110 -0.02268

Ti3 moved by -0.01500 0.00000 0.00000
Ti1 0.00554 0.00338 -0.00007
Ti2 0.00258 0.00010 -0.00142
Ti3 0.13293 -0.00385 -0.00056
Ti4 0.00239 -0.00201 0.00168
Ti5 -0.01479 0.00432 0.00061
Ti6 -0.00682 0.00031 0.00252
Ti7 -0.03190 -0.00435 -0.00325
Ti8 -0.00100 -0.00009 0.00149
Fe1 0.00341 0.00043 -0.00182
Fe2 -0.00011 -0.00027 -0.00119
Fe3 0.00519 -0.00157 0.00121
Fe4 -0.00492 0.00099 0.01106
Fe5 -0.00370 -0.00063 -0.00385
Fe6 -0.00009 0.00049 0.00248
Fe7 -0.00352 0.00000 0.00175
Fe8 -0.01206 -0.00055 -0.00973
Lu1 0.00140 0.00122 0.00119
Lu2 0.00120 -0.00050 0.00238
Lu3 0.00403 -0.00020 0.00072
Lu4 -0.00013 0.00037 -0.00084
Lu5 -0.00449 0.00028 0.00048
Lu6 0.00159 -0.00090 -0.00297
Lu7 -0.00519 -0.00055 0.00009
Lu8 -0.00039 0.00165 -0.00104
Ir1 -0.00598 -0.00782 0.00167
Ir2 -0.00135 -0.00101 -0.00116
Ir3 -0.00627 0.00557 -0.00172
Ir4 -0.00070 0.00156 -0.00382
Ir5 -0.01546 0.00926 0.00611
Ir6 0.00023 0.00161 -0.00077
Ir7 -0.01069 -0.00759 0.00497
Ir8 -0.00008 -0.00049 -0.00482
Pt1 0.00143 -0.00025 0.00138
Pt2 0.00104 0.00065 -0.00053
Pt3 0.00003 0.00030 0.00196
Pt4 -0.01538 -0.00163 -0.02224
Pt5 -0.00090 -0.00023 0.00174
Pt6 -0.00064 0.00156 -0.00444
Pt7 0.00115 0.00030 0.00143
Pt8 -0.01758 0.00009 0.01933

Ti3 moved by 0.00000 0.01500 0.00000
Ti1 0.00278 0.01550 0.00012
Ti2 -0.00029 0.00481 0.00917
Ti3 0.00183 -0.12227 -0.00154
Ti4 0.00255 -0.00167 0.00123
Ti5 -0.00207 0.02918 -0.00030
Ti6 -0.00184 -0.00133 0.00209
Ti7 -0.00158 -0.01175 -0.00307
Ti8 -0.00256 0.00026 0.00142
Fe1 0.00103 0.01602 -0.02256
Fe2 -0.00031 -0.00391 0.00097
Fe3 0.00182 0.01536 0.02091
Fe4 0.00428 0.00391 -0.00052
Fe5 -0.00191 0.00077 -0.00800
Fe6 -0.00043 -0.00375 0.00007
Fe7 -0.00180 0.00119 0.00500
Fe8 -0.00251 0.00319 0.00063
Lu1 0.00100 0.00173 0.00121
Lu2 0.00055 -0.00061 -0.00115
Lu3 0.00049 0.00540 -0.00974
Lu4 0.00049 0.00064 -0.00110
Lu5 0.00044 -0.00050 0.00349
Lu6 0.00000 -0.00153 0.00063
Lu7 -0.00065 -0.00153 -0.00333
Lu8 -0.00066 0.00186 -0.00061
Ir1 0.01969 0.01481 0.00629
Ir2 -0.00053 -0.00061 0.00083
Ir3 -0.01329 0.01165 0.00178
Ir4 0.00008 0.00019 -0.00337
Ir5 -0.02133 0.01548 0.00531
Ir6 0.00103 0.00084 -0.00074
Ir7 0.01283 0.01041 0.00072
Ir8 0.00014 -0.00044 -0.00539
Pt1 0.00079 -0.00038 0.00196
Pt2 0.00078 -0.00180 -0.00317
Pt3 -0.00052 0.00019 0.00145
Pt4 0.00276 -0.00001 -0.00022
Pt5 -0.00102 -0.00023 0.00194
Pt6 -0.00030 -0.00207 -0.00281
Pt7 0.00070 0.00032 0.00120
Pt8 -0.00247 0.00062 -0.00077

Ti3 moved by 0.00000 -0.01500 0.00000
Ti1 0.00305 -0.00837 0.00066
Ti2 -0.00030 -0.00473 -0.01135
Ti3 0.00175 0.11406 0.00262
Ti4 0.00302 -0.00237 0.00102
Ti5 -0.00249 -0.02040 0.00242
Ti6 -0.00202 0.00186 0.00223
Ti7 -0.00187 0.00299 -0.00204
Ti8 -0.00299 -0.00039 0.00071
Fe1 0.00122 -0.01441 0.01788
Fe2 -0.00038 0.00389 0.00134
Fe3 0.00217 -0.01930 -0.01949
Fe4 0.00354 -0.00287 0.00120
Fe5 -0.00253 -0.00178 0.00015
Fe6 -0.00047 0.00420 0.00027
Fe7 -0.00158 -0.00137 -0.00155
Fe8 -0.00161 -0.00343 0.00247
Lu1 0.00110 0.00070 0.00082
Lu2 0.00050 0.00012 -0.00137
Lu3 0.00054 -0.00586 0.01236
Lu4 0.00067 0.00027 -0.00156
Lu5 0.00040 0.00084 -0.00247
Lu6 -0.00005 -0.00081 0.00000
Lu7 -0.00057 0.00064 0.00327
Lu8 -0.00084 0.00145 -0.00110
Ir1 -0.01098 -0.01377 0.00224
Ir2 -0.00060 0.00049 -0.00113
Ir3 0.01764 -0.01261 0.00214
Ir4 -0.00040 0.00135 -0.00248
Ir5 0.01006 -0.01286 0.00063
Ir6 0.00097 0.00109 -0.00171
Ir7 -0.01845 -0.01364 0.00059
Ir8 0.00094 0.00054 -0.00521
Pt1 0.00084 -0.00022 0.00148
Pt2 0.00162 0.00415 -0.00263
Pt3 -0.00066 0.00052 0.00218
Pt4 -0.00068 -0.00231 -0.00316
Pt5 -0.00099 -0.00025 0.00153
Pt6 -0.00122 0.00402 -0.00222
Pt7 0.00078 0.00024 0.00277
Pt8 0.00083 -0.00171 -0.00344

Ti3 moved by -0.00208 -0.00265 0.01462
Ti1 0.00395 0.00172 -0.00036
Ti2 0.00053 0.01024 0.00533
Ti3 0.02038 0.01505 -0.13254
Ti4 0.00308 -0.00236 0.00142
Ti5 -0.00453 -0.00081 0.00120
Ti6 -0.00324 0.00031 0.00443
Ti7 -0.00658 -0.00338 -0.00939
Ti8 -0.00311 -0.00016 0.00141
Fe1 0.00183 -0.01457 0.01069
Fe2 0.00118 0.00119 0.00213
Fe3 0.00286 0.00913 0.00815
Fe4 -0.00973 0.00077 0.01900
Fe5 -0.00301 -0.00498 -0.00517
Fe6 -0.00216 0.00149 0.00172
Fe7 -0.00239 0.00289 -0.00044
Fe8 0.00970 0.00000 0.01774
Lu1 0.00149 0.00118 0.00098
Lu2 0.00164 -0.00085 0.00353
Lu3 0.00115 -0.01359 0.01560
Lu4 0.00077 0.00086 -0.00108
Lu5 -0.00038 0.00977 0.00105
Lu6 -0.00088 -0.00145 0.00339
Lu7 -0.00139 -0.00774 0.00191
Lu8 -0.00101 0.00176 -0.00142
Ir1 -0.00283 -0.00446 0.00494
Ir2 -0.00055 0.00210 -0.00079
Ir3 0.00010 0.00051 0.00496
Ir4 0.00043 -0.00113 -0.00335
Ir5 -0.00127 -0.00159 0.00427
Ir6 0.00093 0.00293 -0.00215
Ir7 -0.00278 -0.00222 0.00430
Ir8 -0.00025 -0.00160 -0.00611
Pt1 0.00086 0.00002 -0.00009
Pt2 0.00137 0.00119 -0.00351
Pt3 -0.00053 -0.00007 0.00046
Pt4 0.02380 -0.00205 0.02241
Pt5 -0.00095 0.00002 0.00042
Pt6 -0.00108 0.00110 -0.00376
Pt7 0.00078 0.00012 0.00119
Pt8 -0.02820 -0.00137 0.02758

Ti3 moved by 0.00208 0.00265 -0.01462
Ti1 0.00186 0.00508 0.00129
Ti2 -0.00108 -0.00993 -0.00758
Ti3 -0.01644 -0.02264 0.13065
Ti4 0.00247 -0.00172 0.00091
Ti5 0.00001 0.00944 0.00105
Ti6 -0.00053 0.00023 -0.00053
Ti7 0.00307 -0.00531 0.00447
Ti8 -0.00242 -0.00002 0.00064
Fe1 0.00039 0.01609 -0.01506
Fe2 -0.00186 -0.00122 0.00004
Fe3 0.00111 -0.01266 -0.00613
Fe4 0.01818 0.00032 -0.01883
Fe5 -0.00137 0.00416 -0.00259
Fe6 0.00122 -0.00106 -0.00154
Fe7 -0.00095 -0.00326 0.00401
Fe8 -0.01434 -0.00021 -0.01493
Lu1 0.00059 0.00125 0.00096
Lu2 -0.00059 0.00036 -0.00590
Lu3 -0.00009 0.01272 -0.01272
Lu4 0.00039 0.00005 -0.00162
Lu5 0.00117 -0.00915 -0.00005
Lu6 0.00084 -0.00088 -0.00269
Lu7 0.00014 0.00661 -0.00200
Lu8 -0.00048 0.00155 -0.00033
Ir1 0.01044 0.00442 0.00348
Ir2 -0.00066 -0.00231 0.00053
Ir3 0.00308 -0.00061 -0.00107
Ir4 -0.00080 0.00276 -0.00249
Ir5 -0.00887 0.00310 0.00154
Ir6 0.00116 -0.00110 -0.00027
Ir7 -0.00179 -0.00027 -0.00299
Ir8 0.00135 0.00180 -0.00445
Pt1 0.00075 -0.00062 0.00356
Pt2 0.00106 0.00118 -0.00224
Pt3 -0.00064 0.00077 0.00317
Pt4 -0.02055 -0.00018 -0.02478
Pt5 -0.00104 -0.00049 0.00308
Pt6 -0.00047 0.00087 -0.00124
Pt7 0.00069 0.00043 0.00283
Pt8 0.02500 0.00040 -0.03016

Ti4 moved by 0.01500 0.00000 0.00000
Ti1 0.00345 0.00368 0.00159
Ti2 -0.00097 0.00005 -0.00373
Ti3 0.00219 -0.00394 0.00060
Ti4 -0.12757 -0.00194 -0.00344
Ti5 -0.00081 0.00424 0.00257
Ti6 0.00802 0.00033 0.00184
Ti7 -0.00335 -0.00432 -0.00175
Ti8 0.02926 -0.00009 -0.00003
Fe1 -0.00265 0.00080 -0.00289
Fe2 0.00860 -0.00016 0.00904
Fe3 -0.00054 -0.00189 0.00037
Fe4 0.00419 0.00059 -0.00192
Fe5 -0.00254 -0.00065 -0.00374
Fe6 0.00796 0.00038 -0.00867
Fe7 -0.00151 0.00017 0.00183
Fe8 -0.00107 -0.00026 0.00343
Lu1 -0.00281 0.00113 0.00063
Lu2 -0.00191 -0.00013 -0.00134
Lu3 0.00136 -0.00022 0.00145
Lu4 -0.00194 0.00037 -0.00114
Lu5 -0.00141 0.00012 0.00330
Lu6 0.00471 -0.00097 -0.00012
Lu7 -0.00107 -0.00041 -0.00014
Lu8 0.00392 0.00143 -0.00147
Ir1 0.00431 0.00113 0.00470
Ir2 0.00894 0.00652 0.00437
Ir3 0.00134 -0.00068 0.00121
Ir4 0.01028 -0.00683 0.00166
Ir5 -0.00484 0.00017 0.00191
Ir6 0.01213 -0.00802 -0.00475
Ir7 -0.00265 -0.00119 0.00068
Ir8 0.01280 0.01003 -0.00912
Pt1 0.00081 -0.00026 0.00014
Pt2 0.00055 0.00113 -0.00314
Pt3 0.01945 0.00044 0.02579
Pt4 0.00062 -0.00104 -0.00247
Pt5 -0.00156 -0.00025 0.00389
Pt6 -0.00131 0.00095 -0.00272
Pt7 0.01674 0.00012 -0.01675
Pt8 -0.00110 -0.00058 -0.00164

Ti4 moved by -0.01500 0.00000 0.00000
Ti1 0.00240 0.00322 -0.00050
Ti2 0.00032 -0.00001 0.00119
Ti3 0.00141 -0.00348 -0.00004
Ti4 0.13308 -0.00221 0.00748
Ti5 -0.00381 0.00441 0.00004
Ti6 -0.01188 0.00025 0.00225
Ti7 -0.00009 -0.00437 -0.00315
Ti8 -0.03472 -0.00008 0.00230
Fe1 0.00493 0.00052 -0.00160
Fe2 -0.00901 0.00016 -0.00672
Fe3 0.00454 -0.00184 0.00122
Fe4 0.00347 0.00043 0.00272
Fe5 -0.00190 -0.00033 -0.00391
Fe6 -0.00911 0.00010 0.00888
Fe7 -0.00187 -0.00036 0.00180
Fe8 -0.00289 0.00000 -0.00023
Lu1 0.00487 0.00131 0.00131
Lu2 0.00296 -0.00035 -0.00114
Lu3 -0.00035 -0.00020 0.00100
Lu4 0.00311 0.00054 -0.00151
Lu5 0.00230 0.00030 -0.00240
Lu6 -0.00475 -0.00147 0.00068
Lu7 -0.00013 -0.00056 0.00007
Lu8 -0.00541 0.00198 -0.00033
Ir1 0.00323 -0.00119 0.00364
Ir2 -0.01072 -0.00743 -0.00453
Ir3 0.00182 0.00057 0.00268
Ir4 -0.01128 0.00921 -0.00740
Ir5 -0.00526 0.00142 0.00381
Ir6 -0.00945 0.00912 0.00241
Ir7 -0.00178 -0.00127 0.00054
Ir8 -0.01103 -0.00905 -0.00141
Pt1 0.00082 -0.00034 0.00337
Pt2 0.00189 0.00119 -0.00266
Pt3 -0.02133 0.00028 -0.02331
Pt4 0.00164 -0.00126 -0.00097
Pt5 -0.00044 -0.00023 -0.00034
Pt6 -0.00024 0.00100 -0.00233
Pt7 -0.01467 0.00043 0.01982
Pt8 -0.00070 -0.00050 -0.00266

Ti4 moved by 0.00000 0.01500 0.00000
Ti1 0.00299 0.00379 0.00012
Ti2 -0.00021 -0.00042 -0.00150
Ti3 0.00176 -0.00335 0.00005
Ti4 0.00285 -0.10349 0.00170
Ti5 -0.00246 0.00307 0.00086
Ti6 -0.00194 0.02328 0.00249
Ti7 -0.00177 -0.00445 -0.00229
Ti8 -0.00288 -0.00557 0.00086
Fe1 0.00133 0.01547 -0.02071
Fe2 -0.00033 0.00291 0.00136
Fe3 0.00203 0.01158 0.01931
Fe4 0.00405 -0.00197 0.00025
Fe5 -0.00258 0.00054 -0.00778
Fe6 -0.00049 0.00280 0.00034
Fe7 -0.00146 0.00089 0.00600
Fe8 -0.00221 -0.00253 0.00144
Lu1 0.00109 0.00513 0.00117
Lu2 0.00067 0.00466 0.00898
Lu3 0.00057 -0.00009 0.00119
Lu4 0.00055 0.00554 -0.01204
Lu5 0.00038 -0.00016 0.00050
Lu6 -0.00022 -0.00242 0.00172
Lu7 -0.00064 -0.00021 -0.00010
Lu8 -0.00065 0.00043 -0.00261
Ir1 0.00467 -0.00035 0.00476
Ir2 0.01223 0.00844 0.00004
Ir3 0.00211 0.00009 0.00168
Ir4 -0.01527 0.01094 -0.00329
Ir5 -0.00563 0.00075 0.00333
Ir6 -0.01357 0.01137 -0.00015
Ir7 -0.00297 -0.00096 0.00053
Ir8 0.01744 0.01242 -0.00656
Pt1 0.00087 -0.00219 0.00166
Pt2 0.00122 0.00086 -0.00250
Pt3 -0.00055 0.00310 0.00177
Pt4 0.00118 -0.00122 -0.00183
Pt5 -0.00109 -0.00243 0.00174
Pt6 -0.00078 0.00095 -0.00214
Pt7 0.00071 0.00303 0.00193
Pt8 -0.00099 -0.00032 -0.00226

Ti4 moved by 0.00000 -0.01500 0.00000
Ti1 0.00286 0.00309 0.00067
Ti2 -0.00039 0.00047 -0.00098
Ti3 0.00183 -0.00406 0.00059
Ti4 0.00255 0.09944 -0.00028
Ti5 -0.00211 0.00560 0.00120
Ti6 -0.00190 -0.02278 0.00166
Ti7 -0.00167 -0.00421 -0.00269
Ti8 -0.00271 0.00547 0.00128
Fe1 0.00093 -0.01456 0.01714
Fe2 -0.00035 -0.00292 0.00097
Fe3 0.00197 -0.01492 -0.01699
Fe4 0.00367 0.00301 0.00050
Fe5 -0.00187 -0.00145 0.00026
Fe6 -0.00044 -0.00233 0.00001
Fe7 -0.00193 -0.00121 -0.00230
Fe8 -0.00183 0.00227 0.00170
Lu1 0.00099 -0.00274 0.00082
Lu2 0.00038 -0.00520 -0.01171
Lu3 0.00045 -0.00034 0.00123
Lu4 0.00062 -0.00459 0.00915
Lu5 0.00047 0.00059 0.00045
Lu6 0.00019 0.00016 -0.00114
Lu7 -0.00057 -0.00077 -0.00004
Lu8 -0.00084 0.00281 0.00084
Ir1 0.00283 0.00008 0.00360
Ir2 -0.01443 -0.00939 -0.00040
Ir3 0.00103 0.00000 0.00222
Ir4 0.01379 -0.00850 -0.00257
Ir5 -0.00444 0.00060 0.00243
Ir6 0.01675 -0.01041 -0.00233
Ir7 -0.00145 -0.00127 0.00077
Ir8 -0.01512 -0.01132 -0.00405
Pt1 0.00078 0.00159 0.00185
Pt2 0.00120 0.00147 -0.00321
Pt3 -0.00050 -0.00238 0.00186
Pt4 0.00106 -0.00108 -0.00156
Pt5 -0.00093 0.00195 0.00181
Pt6 -0.00077 0.00100 -0.00280
Pt7 0.00069 -0.00247 0.00203
Pt8 -0.00081 -0.00075 -0.00198

Ti4 moved by -0.00208 -0.00265 0.01462
Ti1 0.00204 0.00309 0.00543
Ti2 -0.00036 -0.00030 0.00261
Ti3 0.00126 -0.00365 0.00049
Ti4 0.01542 0.01702 -0.13262
Ti5 -0.00115 0.00410 0.00066
Ti6 -0.00270 -0.00343 0.00243
Ti7 -0.00096 -0.00440 -0.00161
Ti8 -0.00578 0.00095 -0.00246
Fe1 0.00070 -0.01748 0.01425
Fe2 0.00856 -0.00095 0.01283
Fe3 0.00151 0.00999 0.01009
Fe4 0.00190 0.00099 0.00157
Fe5 -0.00155 -0.00185 -0.00481
Fe6 -0.01174 -0.00070 0.01436
Fe7 -0.00107 0.00166 -0.00048
Fe8 -0.00069 0.00026 0.00220
Lu1 0.00109 0.00044 -0.00010
Lu2 0.00092 0.01102 0.00833
Lu3 0.00026 -0.00004 0.00177
Lu4 0.00087 -0.01254 0.01213
Lu5 -0.00002 0.00021 0.00385
Lu6 -0.00029 0.00867 0.00246
Lu7 -0.00041 -0.00055 -0.00007
Lu8 -0.00091 -0.00783 0.00219
Ir1 0.00271 0.00192 0.00339
Ir2 -0.00706 -0.00727 0.00090
Ir3 0.00096 -0.00166 0.00129
Ir4 -0.00229 0.00488 -0.00163
Ir5 -0.00346 0.00230 0.00244
Ir6 0.00473 -0.00422 0.00258
Ir7 -0.00133 -0.00239 0.00022
Ir8 -0.00095 0.00094 -0.00088
Pt1 0.00117 0.00003 0.00098
Pt2 0.00076 0.00159 -0.00473
Pt3 0.02150 -0.00019 0.02469
Pt4 0.00105 -0.00126 -0.00334
Pt5 -0.00137 0.00008 0.00051
Pt6 -0.00042 0.00130 -0.00414
Pt7 -0.02198 -0.00018 0.02582
Pt8 -0.00094 -0.00060 -0.00354

Ti4 moved by 0.00208 0.00265 -0.01462
Ti1 0.00387 0.00383 -0.00431
Ti2 -0.00022 0.00032 -0.00515
Ti3 0.00237 -0.00379 0.00008
Ti4 -0.01009 -0.02071 0.13749
Ti5 -0.00359 0.00454 0.00162
Ti6 -0.00118 0.00401 0.00165
Ti7 -0.00251 -0.00429 -0.00330
Ti8 0.00019 -0.00113 0.00469
Fe1 0.00167 0.01810 -0.01815
Fe2 -0.00864 0.00093 -0.01026
Fe3 0.00257 -0.01345 -0.00831
Fe4 0.00576 0.00005 -0.00069
Fe5 -0.00293 0.00087 -0.00297
Fe6 0.01016 0.00114 -0.01378
Fe7 -0.00237 -0.00187 0.00400
Fe8 -0.00325 -0.00051 0.00108
Lu1 0.00103 0.00199 0.00202
Lu2 0.00010 -0.01176 -0.01101
Lu3 0.00077 -0.00037 0.00069
Lu4 0.00025 0.01385 -0.01521
Lu5 0.00084 0.00022 -0.00294
Lu6 0.00028 -0.01119 -0.00187
Lu7 -0.00082 -0.00041 -0.00003
Lu8 -0.00054 0.01132 -0.00394
Ir1 0.00478 -0.00197 0.00497
Ir2 0.00577 0.00678 -0.00127
Ir3 0.00216 0.00158 0.00259
Ir4 0.00193 -0.00302 -0.00432
Ir5 -0.00662 -0.00065 0.00324
Ir6 -0.00260 0.00585 -0.00510
Ir7 -0.00308 -0.00011 0.00099
Ir8 0.00216 -0.00046 -0.00983
Pt1 0.00046 -0.00064 0.00247
Pt2 0.00165 0.00075 -0.00105
Pt3 -0.02377 0.00090 -0.02204
Pt4 0.00120 -0.00105 -0.00008
Pt5 -0.00063 -0.00057 0.00299
Pt6 -0.00110 0.00064 -0.00083
Pt7 0.02484 0.00071 -0.02338
Pt8 -0.00085 -0.00047 -0.00075

Ti5 moved by 0.01500 0.00000 0.00000
Ti1 0.03324 0.00337 -0.00034
Ti2 0.00585 -0.00005 -0.00146
Ti3 0.01432 -0.00352 -0.00018
Ti4 0.00432 -0.00223 0.00234
Ti5 -0.12303 0.00442 -0.00073
Ti6 -0.00179 0.00022 0.00235
Ti7 -0.00206 -0.00439 -0.00323
Ti8 -0.00164 -0.00006 0.00179
Fe1 0.00207 0.00080 -0.00187
Fe2 0.00784 0.00022 0.01043
Fe3 0.00261 -0.00211 0.00106
Fe4 0.00331 0.00034 -0.00168
Fe5 -0.00508 0.00001 -0.00367
Fe6 0.00841 0.00017 -0.01003
Fe7 -0.00293 -0.00049 0.00187
Fe8 -0.00278 0.00004 0.00416
Lu1 -0.00028 0.00126 0.00124
Lu2 -0.00014 -0.00019 -0.00091
Lu3 0.00504 -0.00012 0.00104
Lu4 -0.00154 0.00062 0.00147
Lu5 -0.00282 0.00015 0.00070
Lu6 0.00068 -0.00113 0.00032
Lu7 -0.00391 -0.00053 -0.00022
Lu8 -0.00129 0.00142 -0.00326
Ir1 0.01021 0.00399 0.00068
Ir2 -0.00016 -0.00007 -0.00165
Ir3 0.00813 -0.00420 -0.00161
Ir4 0.00010 0.00057 -0.00435
Ir5 0.00219 -0.00431 0.00700
Ir6 0.00154 0.00011 -0.00040
Ir7 0.00538 0.00404 0.00486
Ir8 0.00089 0.00120 -0.00454
Pt1 0.00073 -0.00029 0.00204
Pt2 0.01796 0.00020 -0.01943
Pt3 -0.00072 0.00037 0.00129
Pt4 0.00060 -0.00093 0.00044
Pt5 -0.00144 -0.00032 0.00113
Pt6 0.01699 0.00178 0.01535
Pt7 0.00015 0.00033 0.00194
Pt8 -0.00100 -0.00077 -0.00389

Ti5 moved by -0.01500 0.00000 0.00000
Ti1 -0.02734 0.00365 0.00126
Ti2 -0.00643 -0.00010 -0.00083
Ti3 -0.01070 -0.00393 0.00083
Ti4 0.00133 -0.00187 -0.00054
Ti5 0.11837 0.00437 0.00182
Ti6 -0.00208 0.00038 0.00170
Ti7 -0.00141 -0.00435 -0.00158
Ti8 -0.00396 -0.00012 0.00012
Fe1 0.00023 0.00028 -0.00239
Fe2 -0.00891 -0.00019 -0.00854
Fe3 0.00143 -0.00143 0.00078
Fe4 0.00426 0.00067 0.00247
Fe5 0.00062 -0.00078 -0.00377
Fe6 -0.00902 0.00034 0.00997
Fe7 -0.00049 0.00018 0.00191
Fe8 -0.00109 -0.00034 -0.00095
Lu1 0.00239 0.00118 0.00062
Lu2 0.00119 -0.00031 -0.00165
Lu3 -0.00402 -0.00022 0.00146
Lu4 0.00264 0.00030 -0.00410
Lu5 0.00365 0.00030 0.00023
Lu6 -0.00072 -0.00122 0.00031
Lu7 0.00270 -0.00048 0.00008
Lu8 -0.00015 0.00190 0.00164
Ir1 -0.00327 -0.00482 0.00755
Ir2 -0.00091 0.00001 0.00150
Ir3 -0.00559 0.00477 0.00535
Ir4 -0.00037 0.00089 -0.00136
Ir5 -0.01171 0.00510 -0.00146
Ir6 0.00042 0.00184 -0.00198
Ir7 -0.00922 -0.00579 -0.00377
Ir8 0.00013 -0.00111 -0.00596
Pt1 0.00091 -0.00032 0.00147
Pt2 -0.01618 0.00220 0.01463
Pt3 -0.00041 0.00036 0.00243
Pt4 0.00165 -0.00136 -0.00392
Pt5 -0.00057 -0.00018 0.00238
Pt6 -0.01789 0.00022 -0.01936
Pt7 0.00129 0.00025 0.00213
Pt8 -0.00080 -0.00029 -0.00044

Ti5 moved by 0.00000 0.01500 0.00000
Ti1 0.00286 -0.00407 0.00051
Ti2 -0.00030 -0.00005 -0.00272
Ti3 0.00179 0.02108 -0.00046
Ti4 0.00270 -0.00330 0.00073
Ti5 -0.00222 -0.10297 -0.00067
Ti6 -0.00193 0.00126 0.00242
Ti7 -0.00169 0.00426 -0.00248
Ti8 -0.00275 0.00002 0.00122
Fe1 0.00121 0.00069 0.00249
Fe2 -0.00075 0.00271 0.00098
Fe3 0.00178 -0.00084 -0.00247
Fe4 0.00387 -0.00316 0.00006
Fe5 -0.00197 0.01649 0.01650
Fe6 -0.00004 0.00262 0.00009
Fe7 -0.00174 0.01516 -0.01666
Fe8 -0.00211 -0.00398 0.00128
Lu1 0.00102 0.00107 0.00143
Lu2 0.00055 0.00035 -0.00115
Lu3 0.00047 -0.00145 0.00367
Lu4 0.00057 -0.00019 -0.00145
Lu5 0.00044 0.00663 -0.01165
Lu6 -0.00010 -0.00072 0.00047
Lu7 -0.00065 0.00665 0.01425
Lu8 -0.00075 0.00099 -0.00115
Ir1 0.01808 0.00777 0.00275
Ir2 0.00004 0.00012 -0.00129
Ir3 -0.00851 0.01051 0.00255
Ir4 -0.00076 0.00085 -0.00174
Ir5 -0.01955 0.00846 0.00103
Ir6 0.00060 0.00102 -0.00175
Ir7 0.00802 0.00942 0.00118
Ir8 0.00114 -0.00013 -0.00428
Pt1 0.00084 -0.00035 0.00135
Pt2 0.00127 0.00490 -0.00358
Pt3 -0.00062 0.00023 0.00212
Pt4 0.00084 -0.00336 -0.00198
Pt5 -0.00103 -0.00045 0.00138
Pt6 -0.00083 0.00465 -0.00310
Pt7 0.00079 -0.00011 0.00250
Pt8 -0.00060 -0.00282 -0.00238

Ti5 moved by 0.00000 -0.01500 0.00000
Ti1 0.00297 0.01110 0.00041
Ti2 -0.00029 0.00015 0.00030
Ti3 0.00180 -0.02850 0.00106
Ti4 0.00288 -0.00077 0.00167
Ti5 -0.00232 0.11131 0.00343
Ti6 -0.00192 -0.00074 0.00159
Ti7 -0.00175 -0.01296 -0.00262
Ti8 -0.00281 -0.00012 0.00099
Fe1 0.00104 0.00061 -0.00677
Fe2 0.00000 -0.00271 0.00106
Fe3 0.00221 -0.00281 0.00430
Fe4 0.00381 0.00417 0.00087
Fe5 -0.00247 -0.01772 -0.02485
Fe6 -0.00081 -0.00215 -0.00001
Fe7 -0.00164 -0.01503 0.01974
Fe8 -0.00190 0.00369 0.00208
Lu1 0.00107 0.00135 0.00050
Lu2 0.00050 -0.00084 -0.00135
Lu3 0.00055 0.00095 -0.00119
Lu4 0.00059 0.00110 -0.00121
Lu5 0.00040 -0.00627 0.01283
Lu6 0.00006 -0.00162 0.00019
Lu7 -0.00056 -0.00754 -0.01406
Lu8 -0.00075 0.00232 -0.00056
Ir1 -0.01159 -0.00876 0.00565
Ir2 -0.00117 -0.00040 0.00103
Ir3 0.01053 -0.00959 0.00129
Ir4 0.00044 0.00085 -0.00409
Ir5 0.01050 -0.00786 0.00477
Ir6 0.00140 0.00076 -0.00068
Ir7 -0.01130 -0.01078 0.00005
Ir8 -0.00009 0.00038 -0.00632
Pt1 0.00079 -0.00027 0.00211
Pt2 0.00123 -0.00252 -0.00208
Pt3 -0.00054 0.00050 0.00150
Pt4 0.00142 0.00101 -0.00148
Pt5 -0.00098 -0.00004 0.00212
Pt6 -0.00080 -0.00266 -0.00180
Pt7 0.00067 0.00068 0.00149
Pt8 -0.00121 0.00170 -0.00192

Ti5 moved by -0.00208 -0.00265 0.01462
Ti1 -0.00037 0.00557 -0.00443
Ti2 -0.00087 -0.00923 0.00140
Ti3 0.00058 -0.00942 0.00049
Ti4 0.00395 -0.00198 0.00054
Ti5 0.01333 0.02122 -0.12951
Ti6 -0.00264 -0.00006 0.00251
Ti7 -0.00238 -0.00610 -0.00192
Ti8 -0.00420 -0.00005 0.00318
Fe1 0.00176 0.00348 -0.00394
Fe2 0.00865 -0.00019 0.01564
Fe3 0.00278 -0.00583 0.00036
Fe4 0.00294 0.00138 0.00233
Fe5 -0.00254 0.01179 0.00443
Fe6 -0.01223 0.00023 0.01747
Fe7 -0.00228 -0.01490 0.01330
Fe8 -0.00023 0.00066 0.00249
Lu1 0.00171 0.00103 0.00127
Lu2 0.00077 -0.00045 -0.00154
Lu3 -0.00006 0.00815 0.00248
Lu4 0.00061 0.00084 0.00110
Lu5 0.00072 -0.01334 0.01623
Lu6 -0.00023 -0.00112 0.00022
Lu7 -0.00009 0.01126 0.01159
Lu8 -0.00031 0.00188 0.00251
Ir1 0.00351 0.00114 0.00742
Ir2 -0.00012 -0.00139 0.00003
Ir3 0.00686 -0.00482 0.00625
Ir4 0.00063 0.00207 -0.00340
Ir5 -0.00718 0.00368 0.00492
Ir6 0.00086 -0.00074 -0.00218
Ir7 -0.00965 -0.00781 0.00361
Ir8 0.00002 0.00198 -0.00696
Pt1 0.00071 -0.00046 0.00066
Pt2 -0.02249 0.00116 0.02039
Pt3 -0.00052 0.00054 0.00052
Pt4 0.00140 -0.00098 -0.00294
Pt5 -0.00101 -0.00035 0.00051
Pt6 0.01801 0.00075 0.01579
Pt7 0.00069 0.00056 0.00019
Pt8 -0.00112 -0.00019 -0.00298

Ti5 moved by 0.00208 0.00265 -0.01462
Ti1 0.00631 0.00133 0.00564
Ti2 0.00025 0.00911 -0.00374
Ti3 0.00312 0.00204 0.00028
Ti4 0.00185 -0.00215 0.00144
Ti5 -0.01768 -0.01265 0.13040
Ti6 -0.00128 0.00065 0.00150
Ti7 -0.00114 -0.00268 -0.00295
Ti8 -0.00151 -0.00013 -0.00118
Fe1 0.00065 -0.00243 -0.00021
Fe2 -0.01005 0.00022 -0.01411
Fe3 0.00137 0.00238 0.00153
Fe4 0.00471 -0.00039 -0.00157
Fe5 -0.00202 -0.01292 -0.01209
Fe6 0.01198 0.00029 -0.01817
Fe7 -0.00125 0.01519 -0.00998
Fe8 -0.00369 -0.00096 0.00066
Lu1 0.00043 0.00141 0.00058
Lu2 0.00030 -0.00006 -0.00102
Lu3 0.00106 -0.00843 0.00001
Lu4 0.00057 0.00009 -0.00378
Lu5 0.00015 0.01335 -0.01478
Lu6 0.00017 -0.00123 0.00040
Lu7 -0.00111 -0.01199 -0.01148
Lu8 -0.00119 0.00145 -0.00415
Ir1 0.00389 -0.00147 0.00090
Ir2 -0.00094 0.00140 -0.00013
Ir3 -0.00389 0.00491 -0.00243
Ir4 -0.00088 -0.00068 -0.00224
Ir5 -0.00290 -0.00226 0.00071
Ir6 0.00112 0.00269 -0.00018
Ir7 0.00545 0.00558 -0.00247
Ir8 0.00101 -0.00188 -0.00351
Pt1 0.00091 -0.00015 0.00285
Pt2 0.02363 0.00124 -0.02486
Pt3 -0.00065 0.00019 0.00316
Pt4 0.00085 -0.00133 -0.00051
Pt5 -0.00099 -0.00013 0.00302
Pt6 -0.01872 0.00122 -0.02003
Pt7 0.00077 0.00001 0.00385
Pt8 -0.00068 -0.00089 -0.00133

Ti6 moved by 0.01500 0.00000 0.00000
Ti1 0.00161 0.00333 -0.00004
Ti2 -0.00087 0.00007 -0.00156
Ti3 0.00670 -0.00362 -0.00025
Ti4 0.01274 -0.00206 0.00176
Ti5 -0.00214 0.00433 0.00041
Ti6 -0.14117 0.00006 0.00088
Ti7 -0.00469 -0.00431 -0.00329
Ti8 -0.00978 -0.00007 0.00174
Fe1 0.00313 0.00062 -0.00182
Fe2 -0.00095 -0.00024 0.00311
Fe3 0.00274 -0.00181 0.00113
Fe4 0.01463 0.00056 -0.00415
Fe5 -0.00323 -0.00074 -0.00401
Fe6 -0.00093 0.00048 -0.00144
Fe7 -0.00355 0.00011 0.00156
Fe8 0.00840 -0.00007 0.00729
Lu1 0.04443 0.00125 0.00148
Lu2 0.00519 -0.00015 -0.00142
Lu3 -0.00119 -0.00026 0.00467
Lu4 0.00522 0.00037 -0.00122
Lu5 0.00106 0.00022 0.00024
Lu6 -0.00281 -0.00115 0.00087
Lu7 -0.00125 -0.00053 -0.00378
Lu8 -0.00340 0.00164 -0.00068
Ir1 0.00390 0.00075 0.00406
Ir2 0.01004 0.00338 -0.00415
Ir3 0.00255 -0.00095 0.00252
Ir4 0.00973 -0.00259 -0.00735
Ir5 -0.00461 -0.00005 0.00361
Ir6 0.01062 -0.00112 0.00183
Ir7 -0.00128 -0.00026 0.00085
Ir8 0.00938 0.00228 -0.00172
Pt1 0.01607 -0.00039 -0.01509
Pt2 0.00110 0.00130 -0.00190
Pt3 -0.00132 0.00035 0.00339
Pt4 0.00079 -0.00125 -0.00205
Pt5 0.01556 -0.00020 0.01910
Pt6 -0.00119 0.00092 -0.00298
Pt7 0.00028 0.00027 -0.00018
Pt8 -0.00154 -0.00053 -0.00136

Ti6 moved by -0.01500 0.00000 0.00000
Ti1 0.00422 0.00354 0.00103
Ti2 0.00029 -0.00004 -0.00080
Ti3 -0.00304 -0.00380 0.00111
Ti4 -0.00716 -0.00203 0.00049
Ti5 -0.00242 0.00433 0.00177
Ti6 0.13727 0.00050 0.00430
Ti7 0.00121 -0.00436 -0.00141
Ti8 0.00421 -0.00010 0.00029
Fe1 -0.00087 0.00058 -0.00226
Fe2 0.00023 0.00025 -0.00097
Fe3 0.00126 -0.00180 0.00083
Fe4 -0.00740 0.00048 0.00524
Fe5 -0.00122 -0.00030 -0.00390
Fe6 0.00005 -0.00001 0.00161
Fe7 0.00016 -0.00028 0.00179
Fe8 -0.01197 -0.00017 -0.00386
Lu1 -0.04229 0.00120 0.00049
Lu2 -0.00415 -0.00027 -0.00114
Lu3 0.00225 -0.00016 -0.00230
Lu4 -0.00405 0.00047 -0.00149
Lu5 -0.00023 0.00021 0.00072
Lu6 0.00278 -0.00118 -0.00020
Lu7 0.00001 -0.00044 0.00357
Lu8 0.00191 0.00167 -0.00101
Ir1 0.00361 -0.00097 0.00422
Ir2 -0.01064 -0.00291 0.00400
Ir3 0.00052 0.00100 0.00132
Ir4 -0.00952 0.00355 0.00164
Ir5 -0.00546 0.00138 0.00208
Ir6 -0.00914 0.00365 -0.00417
Ir7 -0.00305 -0.00194 0.00037
Ir8 -0.00883 -0.00276 -0.00877
Pt1 -0.01403 -0.00022 0.01771
Pt2 0.00132 0.00106 -0.00385
Pt3 0.00015 0.00038 0.00027
Pt4 0.00144 -0.00107 -0.00145
Pt5 -0.01801 -0.00028 -0.01648
Pt6 -0.00035 0.00106 -0.00199
Pt7 0.00119 0.00029 0.00419
Pt8 -0.00025 -0.00058 -0.00294

Ti6 moved by 0.00000 0.01500 0.00000
Ti1 0.00295 0.00357 0.00040
Ti2 -0.00034 0.00041 -0.00114
Ti3 0.00178 -0.00529 -0.00006
Ti4 0.00282 0.02098 0.00156
Ti5 -0.00235 0.00535 0.00091
Ti6 -0.00216 -0.10374 0.00140
Ti7 -0.00164 -0.00442 -0.00246
Ti8 -0.00277 0.01798 0.00097
Fe1 0.00120 0.00214 0.00173
Fe2 -0.00058 -0.00286 0.00094
Fe3 0.00198 -0.00055 -0.00235
Fe4 0.00379 0.00327 0.00070
Fe5 -0.00237 0.01220 0.01405
Fe6 -0.00019 -0.00224 -0.00010
Fe7 -0.00159 0.01289 -0.01611
Fe8 -0.00190 0.00204 0.00193
Lu1 0.00103 -0.00509 0.00082
Lu2 0.00051 -0.00143 -0.00368
Lu3 0.00050 -0.00022 0.00109
Lu4 0.00059 -0.00081 0.00107
Lu5 0.00045 0.00046 0.00041
Lu6 0.00008 0.00308 -0.00881
Lu7 -0.00057 -0.00047 0.00003
Lu8 -0.00085 0.00581 0.00817
Ir1 0.00382 -0.00006 0.00340
Ir2 0.01451 0.01032 -0.00178
Ir3 0.00074 -0.00026 0.00301
Ir4 -0.01356 0.00965 -0.00131
Ir5 -0.00495 0.00065 0.00213
Ir6 -0.01323 0.01069 -0.00326
Ir7 -0.00148 -0.00164 0.00152
Ir8 0.01320 0.00835 -0.00325
Pt1 0.00082 0.00162 0.00164
Pt2 0.00121 0.00119 -0.00298
Pt3 -0.00062 -0.00228 0.00179
Pt4 0.00107 -0.00121 -0.00155
Pt5 -0.00102 0.00178 0.00170
Pt6 -0.00069 0.00087 -0.00265
Pt7 0.00077 -0.00224 0.00203
Pt8 -0.00095 -0.00057 -0.00189

Ti6 moved by 0.00000 -0.01500 0.00000
Ti1 0.00286 0.00329 0.00051
Ti2 -0.00025 -0.00037 -0.00130
Ti3 0.00182 -0.00210 0.00045
Ti4 0.00275 -0.02508 0.00083
Ti5 -0.00219 0.00335 0.00131
Ti6 -0.00177 0.10416 0.00188
Ti7 -0.00180 -0.00432 -0.00269
Ti8 -0.00277 -0.01808 0.00133
Fe1 0.00104 -0.00101 -0.00573
Fe2 -0.00016 0.00286 0.00110
Fe3 0.00200 -0.00301 0.00439
Fe4 0.00388 -0.00223 0.00041
Fe5 -0.00207 -0.01285 -0.02129
Fe6 -0.00067 0.00272 0.00017
Fe7 -0.00179 -0.01344 0.02018
Fe8 -0.00208 -0.00230 0.00155
Lu1 0.00105 0.00754 0.00115
Lu2 0.00054 0.00088 0.00113
Lu3 0.00053 -0.00020 0.00134
Lu4 0.00058 0.00177 -0.00378
Lu5 0.00039 -0.00003 0.00052
Lu6 -0.00012 -0.00537 0.00922
Lu7 -0.00064 -0.00051 -0.00018
Lu8 -0.00064 -0.00255 -0.01013
Ir1 0.00369 0.00000 0.00494
Ir2 -0.01460 -0.00944 0.00144
Ir3 0.00235 0.00017 0.00085
Ir4 0.01431 -0.00905 -0.00459
Ir5 -0.00511 0.00087 0.00361
Ir6 0.01423 -0.00775 0.00077
Ir7 -0.00289 -0.00074 -0.00026
Ir8 -0.01318 -0.00919 -0.00741
Pt1 0.00069 -0.00223 0.00178
Pt2 0.00121 0.00117 -0.00272
Pt3 -0.00057 0.00301 0.00189
Pt4 0.00118 -0.00112 -0.00181
Pt5 -0.00086 -0.00226 0.00176
Pt6 -0.00085 0.00110 -0.00230
Pt7 0.00071 0.00281 0.00202
Pt8 -0.00085 -0.00052 -0.00232

Ti6 moved by -0.00208 -0.00265 0.01462
Ti1 0.00249 0.00381 0.00113
Ti2 -0.00048 0.00055 -0.00116
Ti3 0.00035 -0.00351 0.00282
Ti4 0.00118 -0.00570 0.00141
Ti5 -0.00195 0.00455 0.00183
Ti6 0.01568 0.01861 -0.12625
Ti7 -0.00058 -0.00454 0.00563
Ti8 -0.00118 -0.00305 -0.00007
Fe1 0.00047 0.00203 -0.00409
Fe2 0.00100 0.00061 0.00216
Fe3 0.00133 -0.00341 0.00029
Fe4 -0.00974 -0.00005 0.01418
Fe5 -0.00155 0.00815 0.00331
Fe6 -0.00137 0.00072 0.00179
Fe7 -0.00096 -0.01441 0.01565
Fe8 0.00811 -0.00065 0.01418
Lu1 -0.00557 0.00234 -0.00267
Lu2 0.00012 -0.00956 0.00133
Lu3 -0.00030 -0.00034 0.00503
Lu4 0.00002 0.01006 0.00005
Lu5 0.00054 0.00043 0.00096
Lu6 0.00022 -0.01304 0.01145
Lu7 0.00042 -0.00082 0.00456
Lu8 -0.00030 0.01211 0.00710
Ir1 0.00428 -0.00277 0.00284
Ir2 -0.00138 0.00143 0.00305
Ir3 0.00302 0.00275 0.00039
Ir4 0.00393 -0.00420 -0.00075
Ir5 -0.00535 -0.00175 0.00181
Ir6 -0.00110 0.00320 0.00221
Ir7 -0.00377 0.00153 -0.00045
Ir8 -0.00604 -0.00540 -0.00312
Pt1 -0.02230 -0.00060 0.02453
Pt2 0.00115 0.00109 -0.00394
Pt3 -0.00127 0.00080 0.00091
Pt4 0.00126 -0.00130 -0.00330
Pt5 0.01971 -0.00066 0.02215
Pt6 -0.00063 0.00050 -0.00394
Pt7 0.00135 0.00079 0.00165
Pt8 -0.00085 -0.00037 -0.00464

Ti6 moved by 0.00208 0.00265 -0.01462
Ti1 0.00332 0.00307 -0.00015
Ti2 -0.00012 -0.00050 -0.00125
Ti3 0.00317 -0.00391 -0.00218
Ti4 0.00437 0.00163 0.00085
Ti5 -0.00258 0.00409 0.00033
Ti6 -0.01972 -0.01772 0.13197
Ti7 -0.00281 -0.00412 -0.01038
Ti8 -0.00435 0.00292 0.00219
Fe1 0.00176 -0.00082 -0.00009
Fe2 -0.00170 -0.00059 0.00002
Fe3 0.00264 -0.00022 0.00160
Fe4 0.01662 0.00107 -0.01243
Fe5 -0.00283 -0.00895 -0.01110
Fe6 0.00046 -0.00024 -0.00159
Fe7 -0.00236 0.01364 -0.01180
Fe8 -0.01153 0.00038 -0.01025
Lu1 0.00768 0.00009 0.00463
Lu2 0.00097 0.00925 -0.00388
Lu3 0.00131 -0.00008 -0.00265
Lu4 0.00118 -0.00934 -0.00276
Lu5 0.00031 0.00001 0.00001
Lu6 -0.00029 0.01110 -0.01117
Lu7 -0.00163 -0.00017 -0.00482
Lu8 -0.00122 -0.00907 -0.00899
Ir1 0.00320 0.00251 0.00544
Ir2 0.00030 -0.00144 -0.00337
Ir3 0.00004 -0.00263 0.00340
Ir4 -0.00415 0.00565 -0.00515
Ir5 -0.00469 0.00310 0.00391
Ir6 0.00311 -0.00119 -0.00466
Ir7 -0.00057 -0.00373 0.00168
Ir8 0.00695 0.00533 -0.00751
Pt1 0.02518 -0.00004 -0.02260
Pt2 0.00126 0.00127 -0.00180
Pt3 0.00010 -0.00008 0.00272
Pt4 0.00099 -0.00103 -0.00013
Pt5 -0.02263 0.00018 -0.01964
Pt6 -0.00091 0.00147 -0.00104
Pt7 0.00011 -0.00023 0.00234
Pt8 -0.00095 -0.00073 0.00037

Ti7 moved by 0.01500 0.00000 0.00000
Ti1 0.01412 0.00331 -0.00007
Ti2 0.00557 0.00009 -0.00134
Ti3 0.03198 -0.00363 -0.00039
Ti4 0.00115 -0.00209 0.00163
Ti5 -0.00261 0.00440 0.00048
Ti6 -0.00489 0.00037 0.00264
Ti7 -0.12932 -0.00447 -0.00358
Ti8 -0.00265 -0.00011 0.00164
Fe1 0.00301 0.00053 -0.00197
Fe2 -0.00089 0.00004 -0.00160
Fe3 0.00351 -0.00175 0.00105
Fe4 0.01839 0.00104 0.01397
Fe5 -0.00532 -0.00090 -0.00364
Fe6 -0.00064 0.00025 0.00296
Fe7 -0.00342 0.00015 0.00197
Fe8 0.01255 -0.00066 -0.01267
Lu1 0.00123 0.00125 0.00135
Lu2 -0.00115 -0.00032 0.00130
Lu3 0.00460 -0.00031 0.00088
Lu4 0.00017 0.00040 -0.00119
Lu5 -0.00278 0.00027 0.00052
Lu6 -0.00088 -0.00098 -0.00187
Lu7 -0.00400 -0.00045 -0.00010
Lu8 -0.00030 0.00156 -0.00078
Ir1 0.01051 -0.00502 0.00093
Ir2 -0.00034 -0.00040 -0.00134
Ir3 0.00796 0.00474 -0.00191
Ir4 -0.00005 0.00109 -0.00398
Ir5 0.00239 0.00636 0.00671
Ir6 0.00142 0.00104 -0.00077
Ir7 0.00475 -0.00665 0.00505
Ir8 0.00063 0.00000 -0.00489
Pt1 0.00090 -0.00026 0.00189
Pt2 0.00088 0.00090 -0.00046
Pt3 -0.00068 0.00031 0.00190
Pt4 0.01862 -0.00024 -0.01979
Pt5 -0.00129 -0.00018 0.00126
Pt6 -0.00081 0.00128 -0.00452
Pt7 0.00012 0.00029 0.00153
Pt8 0.01755 -0.00132 0.01723

Ti7 moved by -0.01500 0.00000 0.00000
Ti1 -0.00826 0.00362 0.00093
Ti2 -0.00615 0.00013 -0.00094
Ti3 -0.02836 -0.00392 0.00087
Ti4 0.00441 -0.00199 0.00053
Ti5 -0.00196 0.00434 0.00183
Ti6 0.00100 0.00021 0.00116
Ti7 0.12581 -0.00437 -0.00217
Ti8 -0.00291 -0.00008 0.00049
Fe1 -0.00075 0.00071 -0.00226
Fe2 0.00017 -0.00001 0.00379
Fe3 0.00049 -0.00187 0.00083
Fe4 -0.01144 0.00001 -0.01365
Fe5 0.00086 -0.00021 -0.00381
Fe6 -0.00022 0.00025 -0.00275
Fe7 0.00001 -0.00040 0.00180
Fe8 -0.01576 0.00042 0.01540
Lu1 0.00091 0.00120 0.00045
Lu2 0.00214 -0.00017 -0.00374
Lu3 -0.00357 -0.00020 0.00162
Lu4 0.00099 0.00051 -0.00153
Lu5 0.00362 0.00014 0.00038
Lu6 0.00089 -0.00137 0.00262
Lu7 0.00278 -0.00049 -0.00005
Lu8 -0.00119 0.00177 -0.00094
Ir1 -0.00354 0.00557 0.00733
Ir2 -0.00076 0.00014 0.00113
Ir3 -0.00536 -0.00532 0.00569
Ir4 -0.00023 0.00061 -0.00178
Ir5 -0.01194 -0.00426 -0.00109
Ir6 0.00057 0.00078 -0.00162
Ir7 -0.00864 0.00381 -0.00389
Ir8 0.00040 0.00023 -0.00568
Pt1 0.00074 -0.00035 0.00161
Pt2 0.00155 0.00143 -0.00533
Pt3 -0.00047 0.00041 0.00176
Pt4 -0.01709 -0.00212 0.01732
Pt5 -0.00073 -0.00029 0.00227
Pt6 -0.00075 0.00065 -0.00052
Pt7 0.00135 0.00025 0.00246
Pt8 -0.01862 0.00019 -0.02052

Ti7 moved by 0.00000 0.01500 0.00000
Ti1 0.00293 0.02659 0.00104
Ti2 -0.00024 -0.00003 0.00029
Ti3 0.00184 -0.01114 -0.00004
Ti4 0.00281 -0.00215 0.00105
Ti5 -0.00229 0.01295 0.00082
Ti6 -0.00190 0.00021 0.00189
Ti7 -0.00175 -0.11062 -0.00114
Ti8 -0.00277 0.00108 0.00109
Fe1 0.00094 0.00119 -0.00673
Fe2 -0.00064 -0.00368 0.00142
Fe3 0.00224 -0.00064 0.00443
Fe4 0.00485 0.00225 0.00103
Fe5 -0.00239 0.01658 -0.02501
Fe6 -0.00011 -0.00347 0.00036
Fe7 -0.00169 0.01390 0.01979
Fe8 -0.00296 0.00119 0.00220
Lu1 0.00107 0.00065 0.00090
Lu2 0.00061 -0.00083 -0.00129
Lu3 0.00053 -0.00108 -0.00123
Lu4 0.00048 0.00081 -0.00133
Lu5 0.00037 0.00708 0.01389
Lu6 -0.00007 -0.00172 0.00048
Lu7 -0.00054 0.00716 -0.01499
Lu8 -0.00064 0.00203 -0.00080
Ir1 -0.01248 0.00941 0.00665
Ir2 -0.00138 -0.00011 0.00103
Ir3 0.01109 0.01043 0.00048
Ir4 0.00053 0.00017 -0.00389
Ir5 0.01135 0.01017 0.00569
Ir6 0.00165 0.00091 -0.00087
Ir7 -0.01176 0.00901 -0.00091
Ir8 -0.00024 -0.00055 -0.00599
Pt1 0.00077 -0.00036 0.00211
Pt2 0.00151 -0.00099 -0.00262
Pt3 -0.00055 0.00020 0.00138
Pt4 0.00131 0.00220 -0.00089
Pt5 -0.00098 -0.00045 0.00204
Pt6 -0.00112 -0.00122 -0.00230
Pt7 0.00068 0.00002 0.00146
Pt8 -0.00110 0.00282 -0.00145

Ti7 moved by 0.00000 -0.01500 0.00000
Ti1 0.00289 -0.01970 -0.00022
Ti2 -0.00035 0.00001 -0.00273
Ti3 0.00175 0.00360 0.00064
Ti4 0.00275 -0.00191 0.00119
Ti5 -0.00225 -0.00428 0.00122
Ti6 -0.00195 0.00031 0.00233
Ti7 -0.00167 0.10235 -0.00330
Ti8 -0.00277 -0.00119 0.00098
Fe1 0.00129 -0.00004 0.00246
Fe2 -0.00010 0.00369 0.00087
Fe3 0.00173 -0.00294 -0.00262
Fe4 0.00292 -0.00120 -0.00030
Fe5 -0.00205 -0.01720 0.01669
Fe6 -0.00074 0.00397 -0.00005
Fe7 -0.00169 -0.01456 -0.01673
Fe8 -0.00112 -0.00145 0.00097
Lu1 0.00103 0.00179 0.00113
Lu2 0.00044 0.00034 -0.00120
Lu3 0.00049 0.00073 0.00370
Lu4 0.00069 0.00010 -0.00134
Lu5 0.00047 -0.00658 -0.01271
Lu6 0.00003 -0.00063 0.00020
Lu7 -0.00067 -0.00823 0.01519
Lu8 -0.00085 0.00130 -0.00091
Ir1 0.01897 -0.00876 0.00178
Ir2 0.00024 -0.00003 -0.00129
Ir3 -0.00904 -0.01135 0.00338
Ir4 -0.00086 0.00141 -0.00190
Ir5 -0.02040 -0.00794 0.00012
Ir6 0.00036 0.00100 -0.00155
Ir7 0.00844 -0.01218 0.00216
Ir8 0.00130 0.00067 -0.00456
Pt1 0.00085 -0.00025 0.00133
Pt2 0.00092 0.00337 -0.00315
Pt3 -0.00060 0.00053 0.00225
Pt4 0.00100 -0.00456 -0.00248
Pt5 -0.00102 -0.00002 0.00144
Pt6 -0.00043 0.00320 -0.00272
Pt7 0.00078 0.00053 0.00253
Pt8 -0.00076 -0.00394 -0.00276

Ti7 moved by -0.00208 -0.00265 0.01462
Ti1 0.00221 0.00040 0.00089
Ti2 -0.00101 0.00884 0.00027
Ti3 -0.00159 -0.00292 -0.00638
Ti4 0.00371 -0.00182 0.00198
Ti5 -0.00307 0.00288 0.00170
Ti6 -0.00252 0.00039 0.00969
Ti7 0.01535 0.01533 -0.14798
Ti8 -0.00347 -0.00047 0.00199
Fe1 0.00152 -0.00268 -0.00243
Fe2 -0.00106 0.00077 0.00254
Fe3 0.00234 0.00121 -0.00079
Fe4 0.01653 0.00060 0.01933
Fe5 -0.00248 -0.01822 0.01254
Fe6 0.00017 0.00094 0.00061
Fe7 -0.00221 0.00850 0.00755
Fe8 -0.01756 0.00021 0.02427
Lu1 0.00174 0.00139 -0.00014
Lu2 0.00065 -0.00066 0.00102
Lu3 0.00014 -0.00807 0.00339
Lu4 0.00087 0.00076 -0.00133
Lu5 0.00080 0.01177 0.01245
Lu6 0.00026 -0.00176 0.00348
Lu7 -0.00029 -0.01542 0.01790
Lu8 -0.00099 0.00198 -0.00050
Ir1 0.00930 -0.00356 0.00668
Ir2 0.00075 0.00163 -0.00098
Ir3 0.00373 0.00072 0.00673
Ir4 0.00127 -0.00069 -0.00350
Ir5 -0.01310 -0.00434 0.00403
Ir6 -0.00020 0.00223 -0.00282
Ir7 -0.00642 0.00104 0.00388
Ir8 -0.00073 -0.00107 -0.00680
Pt1 0.00094 -0.00001 -0.00016
Pt2 0.00157 0.00186 -0.00387
Pt3 -0.00070 0.00022 0.00123
Pt4 -0.02324 -0.00224 0.02090
Pt5 -0.00127 0.00000 -0.00004
Pt6 -0.00110 0.00153 -0.00286
Pt7 0.00094 0.00006 0.00069
Pt8 0.01821 -0.00138 0.01489

Ti7 moved by 0.00208 0.00265 -0.01462
Ti1 0.00371 0.00640 -0.00002
Ti2 0.00041 -0.00865 -0.00263
Ti3 0.00526 -0.00449 0.00714
Ti4 0.00190 -0.00227 0.00015
Ti5 -0.00156 0.00580 0.00062
Ti6 -0.00149 0.00017 -0.00596
Ti7 -0.01870 -0.02438 0.14274
Ti8 -0.00215 0.00030 0.00012
Fe1 0.00082 0.00395 -0.00173
Fe2 0.00033 -0.00075 -0.00039
Fe3 0.00172 -0.00490 0.00268
Fe4 -0.00974 0.00043 -0.01936
Fe5 -0.00211 0.01791 -0.02053
Fe6 -0.00104 -0.00044 -0.00047
Fe7 -0.00132 -0.00903 -0.00392
Fe8 0.01494 -0.00050 -0.02234
Lu1 0.00051 0.00106 0.00200
Lu2 0.00041 0.00019 -0.00351
Lu3 0.00086 0.00751 -0.00091
Lu4 0.00031 0.00014 -0.00139
Lu5 0.00006 -0.01107 -0.01122
Lu6 -0.00029 -0.00057 -0.00274
Lu7 -0.00090 0.01400 -0.01749
Lu8 -0.00052 0.00132 -0.00124
Ir1 -0.00191 0.00354 0.00170
Ir2 -0.00181 -0.00195 0.00085
Ir3 -0.00069 -0.00080 -0.00287
Ir4 -0.00152 0.00244 -0.00218
Ir5 0.00314 0.00598 0.00170
Ir6 0.00217 -0.00041 0.00045
Ir7 0.00202 -0.00333 -0.00267
Ir8 0.00176 0.00130 -0.00374
Pt1 0.00068 -0.00059 0.00364
Pt2 0.00087 0.00050 -0.00190
Pt3 -0.00046 0.00051 0.00244
Pt4 0.02419 -0.00008 -0.02316
Pt5 -0.00073 -0.00048 0.00359
Pt6 -0.00048 0.00043 -0.00216
Pt7 0.00052 0.00049 0.00332
Pt8 -0.01919 0.00029 -0.01856

Ti8 moved by 0.01500 0.00000 0.00000
Ti1 0.00529 0.00325 -0.00033
Ti2 -0.00314 0.00008 0.00059
Ti3 0.00003 -0.00349 -0.00018
Ti4 0.03473 -0.00213 0.00266
Ti5 -0.00114 0.00435 0.00000
Ti6 -0.00892 0.00029 0.00259
Ti7 -0.00160 -0.00434 -0.00316
Ti8 -0.14793 -0.00004 0.00681
Fe1 0.00294 0.00093 -0.00175
Fe2 0.00880 -0.00025 -0.00742
Fe3 0.00283 -0.00219 0.00113
Fe4 0.00321 0.00038 0.00254
Fe5 -0.00363 -0.00045 -0.00385
Fe6 0.00934 0.00058 0.00954
Fe7 -0.00342 -0.00017 0.00185
Fe8 -0.00325 0.00003 -0.00012
Lu1 0.00815 0.00125 0.00120
Lu2 0.00479 -0.00054 -0.00097
Lu3 -0.00037 -0.00023 0.00136
Lu4 0.00467 0.00072 -0.00140
Lu5 0.00004 0.00025 -0.00209
Lu6 -0.00319 -0.00118 0.00060
Lu7 0.00027 -0.00051 -0.00034
Lu8 -0.00386 0.00170 -0.00038
Ir1 0.00433 -0.00042 0.00343
Ir2 0.01528 -0.01768 -0.00574
Ir3 0.00250 0.00025 0.00208
Ir4 0.01542 0.01865 -0.00894
Ir5 -0.00418 0.00068 0.00414
Ir6 0.01653 0.01843 0.00355
Ir7 -0.00123 -0.00105 0.00135
Ir8 0.01561 -0.01768 -0.00005
Pt1 0.00031 -0.00034 0.00328
Pt2 0.00104 0.00119 -0.00287
Pt3 0.01795 0.00040 -0.01936
Pt4 0.00107 -0.00136 -0.00109
Pt5 -0.00145 -0.00024 -0.00031
Pt6 -0.00137 0.00100 -0.00216
Pt7 0.01498 0.00025 0.01632
Pt8 -0.00141 -0.00044 -0.00247

Ti8 moved by -0.01500 0.00000 0.00000
Ti1 0.00062 0.00367 0.00165
Ti2 0.00262 -0.00004 -0.00305
Ti3 0.00357 -0.00393 0.00095
Ti4 -0.02925 -0.00196 -0.00030
Ti5 -0.00345 0.00428 0.00242
Ti6 0.00508 0.00029 0.00134
Ti7 -0.00186 -0.00434 -0.00184
Ti8 0.14241 -0.00014 -0.00364
Fe1 -0.00065 0.00019 -0.00236
Fe2 -0.00978 0.00024 0.00976
Fe3 0.00119 -0.00137 0.00083
Fe4 0.00442 0.00066 -0.00172
Fe5 -0.00082 -0.00042 -0.00407
Fe6 -0.01004 -0.00011 -0.00931
Fe7 0.00002 -0.00019 0.00150
Fe8 -0.00070 -0.00028 0.00333
Lu1 -0.00604 0.00119 0.00073
Lu2 -0.00375 -0.00003 -0.00160
Lu3 0.00139 -0.00019 0.00111
Lu4 -0.00350 0.00027 -0.00135
Lu5 0.00074 0.00018 0.00296
Lu6 0.00315 -0.00112 0.00008
Lu7 -0.00149 -0.00047 0.00022
Lu8 0.00236 0.00158 -0.00131
Ir1 0.00315 0.00035 0.00486
Ir2 -0.01568 0.01652 0.00568
Ir3 0.00058 -0.00033 0.00173
Ir4 -0.01501 -0.01604 0.00330
Ir5 -0.00587 0.00089 0.00152
Ir6 -0.01528 -0.01758 -0.00580
Ir7 -0.00309 -0.00137 -0.00013
Ir8 -0.01529 0.01888 -0.01038
Pt1 0.00130 -0.00027 0.00023
Pt2 0.00137 0.00116 -0.00296
Pt3 -0.01846 0.00031 0.02201
Pt4 0.00116 -0.00096 -0.00238
Pt5 -0.00054 -0.00024 0.00385
Pt6 -0.00017 0.00093 -0.00287
Pt7 -0.01405 0.00031 -0.01312
Pt8 -0.00038 -0.00062 -0.00181

Ti8 moved by 0.00000 0.01500 0.00000
Ti1 0.00283 0.00220 0.00056
Ti2 -0.00027 0.00035 -0.00117
Ti3 0.00178 -0.00338 0.00034
Ti4 0.00279 -0.00754 0.00122
Ti5 -0.00225 0.00443 0.00111
Ti6 -0.00190 0.01828 0.00230
Ti7 -0.00174 -0.00323 -0.00266
Ti8 -0.00264 -0.14849 0.00072
Fe1 0.00122 0.00025 -0.00778
Fe2 -0.00018 0.00273 0.00106
Fe3 0.00179 -0.00229 0.00668
Fe4 0.00386 -0.00254 0.00040
Fe5 -0.00217 0.01235 -0.02154
Fe6 -0.00066 0.00266 0.00011
Fe7 -0.00156 0.01347 0.02033
Fe8 -0.00202 -0.00371 0.00163
Lu1 0.00103 0.01590 0.00082
Lu2 0.00074 -0.00119 0.00224
Lu3 0.00054 -0.00025 0.00127
Lu4 0.00041 -0.00063 -0.00488
Lu5 0.00043 0.00038 0.00044
Lu6 -0.00029 0.00394 0.01223
Lu7 -0.00066 -0.00038 -0.00016
Lu8 -0.00054 0.00676 -0.01327
Ir1 0.00351 -0.00028 0.00487
Ir2 -0.02098 0.02091 0.00125
Ir3 0.00269 0.00000 0.00109
Ir4 0.02114 0.02295 -0.00430
Ir5 -0.00485 0.00066 0.00334
Ir6 0.02256 0.02373 0.00108
Ir7 -0.00324 -0.00122 -0.00006
Ir8 -0.02202 0.02397 -0.00741
Pt1 0.00086 -0.00238 0.00177
Pt2 0.00120 0.00113 -0.00265
Pt3 -0.00073 0.00207 0.00187
Pt4 0.00121 -0.00126 -0.00189
Pt5 -0.00104 -0.00247 0.00180
Pt6 -0.00076 0.00080 -0.00218
Pt7 0.00081 0.00199 0.00190
Pt8 -0.00093 -0.00072 -0.00244

Ti8 moved by 0.00000 -0.01500 0.00000
Ti1 0.00300 0.00469 0.00018
Ti2 -0.00030 -0.00030 -0.00131
Ti3 0.00180 -0.00403 0.00036
Ti4 0.00281 0.00348 0.00109
Ti5 -0.00231 0.00429 0.00099
Ti6 -0.00194 -0.01778 0.00188
Ti7 -0.00171 -0.00551 -0.00228
Ti8 -0.00277 0.14851 0.00083
Fe1 0.00103 0.00103 0.00382
Fe2 -0.00053 -0.00274 0.00124
Fe3 0.00220 -0.00139 -0.00461
Fe4 0.00384 0.00360 0.00032
Fe5 -0.00226 -0.01363 0.01437
Fe6 -0.00023 -0.00220 0.00020
Fe7 -0.00180 -0.01344 -0.01621
Fe8 -0.00202 0.00348 0.00149
Lu1 0.00106 -0.01348 0.00115
Lu2 0.00030 0.00077 -0.00482
Lu3 0.00048 -0.00018 0.00116
Lu4 0.00075 0.00147 0.00212
Lu5 0.00040 0.00006 0.00049
Lu6 0.00025 -0.00630 -0.01186
Lu7 -0.00056 -0.00061 0.00001
Lu8 -0.00096 -0.00343 0.01126
Ir1 0.00398 0.00004 0.00347
Ir2 0.02138 -0.02255 -0.00157
Ir3 0.00041 0.00008 0.00276
Ir4 -0.01991 -0.01993 -0.00157
Ir5 -0.00520 0.00069 0.00240
Ir6 -0.02214 -0.02341 -0.00355
Ir7 -0.00112 -0.00100 0.00132
Ir8 0.02149 -0.02232 -0.00323
Pt1 0.00075 0.00177 0.00177
Pt2 0.00122 0.00122 -0.00304
Pt3 -0.00049 -0.00134 0.00168
Pt4 0.00103 -0.00106 -0.00150
Pt5 -0.00095 0.00199 0.00178
Pt6 -0.00080 0.00115 -0.00275
Pt7 0.00068 -0.00143 0.00200
Pt8 -0.00086 -0.00035 -0.00180

Ti8 moved by -0.00208 -0.00265 0.01462
Ti1 0.00140 0.00347 0.00082
Ti2 -0.00012 -0.00026 0.00052
Ti3 0.00155 -0.00344 0.00084
Ti4 -0.00276 -0.00126 -0.00285
Ti5 -0.00161 0.00443 0.00365
Ti6 -0.00022 -0.00306 0.00081
Ti7 -0.00117 -0.00452 -0.00137
Ti8 0.02225 0.02620 -0.11654
Fe1 0.00016 -0.00130 -0.00231
Fe2 -0.01257 -0.00042 0.01744
Fe3 0.00108 0.00020 -0.00111
Fe4 0.00477 0.00090 0.00103
Fe5 -0.00122 -0.01551 0.00942
Fe6 0.00956 -0.00011 0.01442
Fe7 -0.00070 0.01114 0.00874
Fe8 -0.00317 0.00047 0.00297
Lu1 -0.00031 -0.00167 0.00180
Lu2 -0.00059 0.00838 -0.00021
Lu3 0.00054 -0.00015 0.00109
Lu4 -0.00027 -0.00768 0.00121
Lu5 0.00131 0.00002 0.00408
Lu6 0.00046 0.01002 0.01088
Lu7 -0.00071 -0.00029 -0.00007
Lu8 -0.00050 -0.01134 0.01430
Ir1 0.00355 0.00161 0.00267
Ir2 0.00394 -0.00503 0.00041
Ir3 0.00168 -0.00211 0.00091
Ir4 -0.00320 -0.00165 -0.00174
Ir5 -0.00497 0.00174 0.00182
Ir6 -0.00832 -0.00898 -0.00008
Ir7 -0.00268 -0.00263 -0.00026
Ir8 -0.00067 0.00180 -0.00368
Pt1 0.00068 0.00000 0.00079
Pt2 0.00138 0.00154 -0.00439
Pt3 -0.02447 0.00003 0.02633
Pt4 0.00101 -0.00133 -0.00297
Pt5 -0.00057 0.00006 0.00114
Pt6 -0.00062 0.00138 -0.00441
Pt7 0.01665 0.00004 0.01724
Pt8 -0.00054 -0.00077 -0.00327

Ti8 moved by 0.00208 0.00265 -0.01462
Ti1 0.00435 0.00348 0.00026
Ti2 -0.00049 0.00028 -0.00298
Ti3 0.00200 -0.00396 -0.00007
Ti4 0.00839 -0.00282 0.00513
Ti5 -0.00290 0.00424 -0.00129
Ti6 -0.00357 0.00367 0.00318
Ti7 -0.00225 -0.00422 -0.00366
Ti8 -0.02823 -0.02616 0.12051
Fe1 0.00202 0.00240 -0.00188
Fe2 0.01121 0.00039 -0.01469
Fe3 0.00286 -0.00377 0.00300
Fe4 0.00290 0.00017 -0.00019
Fe5 -0.00316 0.01401 -0.01681
Fe6 -0.00993 0.00057 -0.01391
Fe7 -0.00263 -0.01117 -0.00517
Fe8 -0.00085 -0.00069 0.00028
Lu1 0.00238 0.00411 0.00018
Lu2 0.00167 -0.00904 -0.00233
Lu3 0.00047 -0.00026 0.00138
Lu4 0.00148 0.00874 -0.00392
Lu5 -0.00048 0.00039 -0.00321
Lu6 -0.00052 -0.01262 -0.01045
Lu7 -0.00050 -0.00067 -0.00003
Lu8 -0.00103 0.01506 -0.01647
Ir1 0.00391 -0.00161 0.00556
Ir2 -0.00507 0.00486 -0.00067
Ir3 0.00138 0.00195 0.00287
Ir4 0.00288 0.00337 -0.00404
Ir5 -0.00504 -0.00018 0.00383
Ir6 0.01024 0.01075 -0.00237
Ir7 -0.00166 0.00021 0.00147
Ir8 0.00183 -0.00164 -0.00687
Pt1 0.00093 -0.00062 0.00267
Pt2 0.00106 0.00081 -0.00137
Pt3 0.02471 0.00066 -0.02412
Pt4 0.00123 -0.00099 -0.00047
Pt5 -0.00142 -0.00055 0.00236
Pt6 -0.00096 0.00058 -0.00059
Pt7 -0.01598 0.00052 -0.01404
Pt8 -0.00125 -0.00030 -0.00100

Fe1 moved by 0.01500 0.00000 0.00000
Ti1 0.00040 0.00337 0.00107
Ti2 -0.00039 0.00016 -0.00094
Ti3 -0.00048 -0.00371 0.00069
Ti4 -0.00101 -0.00201 0.00015
Ti5 -0.00138 0.00442 0.00193
Ti6 0.00008 0.00032 0.00160
Ti7 0.00016 -0.00454 -0.00185
Ti8 -0.00099 0.00006 0.00029
Fe1 -0.09389 -0.00013 -0.00414
Fe2 0.00406 0.00591 0.00090
Fe3 0.00194 -0.00167 0.00089
Fe4 0.00508 -0.00252 -0.00094
Fe5 0.01102 -0.00049 -0.00383
Fe6 0.00318 -0.00570 -0.00022
Fe7 -0.00072 0.00006 0.00184
Fe8 -0.00048 0.00315 0.00252
Lu1 -0.00242 0.00133 0.00085
Lu2 0.00046 -0.00016 -0.00142
Lu3 0.00056 -0.00034 0.00142
Lu4 0.00075 0.00034 -0.00138
Lu5 0.00223 0.00008 0.00053
Lu6 0.00166 -0.00132 0.00009
Lu7 -0.00155 -0.00034 -0.00003
Lu8 -0.00147 0.00179 -0.00102
Ir1 0.02186 -0.00092 0.03177
Ir2 0.01535 0.00290 0.01960
Ir3 0.00308 -0.00002 0.00151
Ir4 0.00083 0.00045 -0.00282
Ir5 0.01142 0.00173 -0.02330
Ir6 0.01608 -0.00146 -0.01970
Ir7 -0.00071 -0.00127 0.00037
Ir8 0.00148 -0.00006 -0.00433
Pt1 0.00122 -0.00097 0.00172
Pt2 0.00161 0.00058 -0.00365
Pt3 0.00000 0.00112 0.00175
Pt4 0.00150 -0.00050 -0.00227
Pt5 -0.00081 0.00053 0.00207
Pt6 -0.00060 0.00159 -0.00219
Pt7 0.00140 -0.00060 0.00244
Pt8 -0.00056 -0.00126 -0.00195

Fe1 moved by -0.01500 0.00000 0.00000
Ti1 0.00548 0.00325 -0.00012
Ti2 -0.00019 -0.00012 -0.00149
Ti3 0.00408 -0.00351 -0.00010
Ti4 0.00657 -0.00241 0.00215
Ti5 -0.00322 0.00425 0.00050
Ti6 -0.00393 0.00017 0.00232
Ti7 -0.00361 -0.00419 -0.00304
Ti8 -0.00458 -0.00013 0.00165
Fe1 0.09620 0.00122 -0.00023
Fe2 -0.00436 -0.00568 0.00121
Fe3 0.00205 -0.00189 0.00103
Fe4 0.00289 0.00334 0.00175
Fe5 -0.01543 -0.00044 -0.00386
Fe6 -0.00449 0.00639 0.00031
Fe7 -0.00269 -0.00018 0.00171
Fe8 -0.00380 -0.00362 0.00070
Lu1 0.00451 0.00132 0.00120
Lu2 0.00058 -0.00033 -0.00108
Lu3 0.00047 -0.00009 0.00105
Lu4 0.00041 0.00057 -0.00134
Lu5 -0.00140 0.00035 0.00048
Lu6 -0.00169 -0.00102 0.00048
Lu7 0.00033 -0.00064 -0.00007
Lu8 -0.00002 0.00153 -0.00074
Ir1 -0.01361 0.00080 -0.02222
Ir2 -0.01743 -0.00300 -0.02098
Ir3 0.00002 -0.00003 0.00226
Ir4 -0.00116 0.00113 -0.00285
Ir5 -0.02220 -0.00023 0.03018
Ir6 -0.01321 0.00340 0.01625
Ir7 -0.00364 -0.00111 0.00077
Ir8 -0.00041 0.00022 -0.00609
Pt1 0.00041 0.00038 0.00182
Pt2 0.00080 0.00178 -0.00216
Pt3 -0.00115 -0.00040 0.00193
Pt4 0.00073 -0.00183 -0.00119
Pt5 -0.00120 -0.00099 0.00149
Pt6 -0.00094 0.00037 -0.00284
Pt7 0.00005 0.00114 0.00161
Pt8 -0.00122 0.00017 -0.00236

Fe1 moved by 0.00000 0.01500 0.00000
Ti1 0.00246 0.01794 0.01407
Ti2 -0.00030 -0.00076 -0.00171
Ti3 0.00187 0.01138 -0.01243
Ti4 0.00293 0.01301 -0.01461
Ti5 -0.00203 0.00436 0.00427
Ti6 -0.00190 0.00191 0.00379
Ti7 -0.00181 -0.00371 -0.00578
Ti8 -0.00241 -0.00053 -0.00090
Fe1 0.00046 -0.10858 -0.00685
Fe2 0.00065 0.01241 0.00135
Fe3 0.00189 0.00593 0.00071
Fe4 0.00862 0.00489 0.00220
Fe5 -0.00224 -0.00545 -0.00422
Fe6 -0.00138 0.01244 0.00086
Fe7 -0.00142 0.00062 0.00188
Fe8 -0.00685 0.00464 0.00349
Lu1 0.00102 0.02078 0.01999
Lu2 0.00038 -0.00080 -0.00118
Lu3 0.00051 -0.00019 0.00139
Lu4 0.00061 0.00070 -0.00125
Lu5 0.00044 -0.00001 -0.00047
Lu6 0.00002 -0.00127 0.00043
Lu7 -0.00060 -0.00013 -0.00004
Lu8 -0.00078 0.00173 -0.00040
Ir1 0.00379 0.00224 0.00428
Ir2 -0.00231 0.00452 -0.00232
Ir3 0.00179 -0.00165 0.00213
Ir4 -0.00024 -0.00057 -0.00307
Ir5 -0.00500 0.00267 0.00312
Ir6 0.00299 0.00516 -0.00296
Ir7 -0.00237 -0.00262 0.00072
Ir8 0.00049 -0.00139 -0.00516
Pt1 0.00076 -0.00018 0.00218
Pt2 0.00081 0.00109 -0.00260
Pt3 -0.00003 0.00031 0.00134
Pt4 0.00162 -0.00112 -0.00165
Pt5 -0.00092 -0.00031 0.00230
Pt6 -0.00034 0.00088 -0.00224
Pt7 0.00015 0.00019 0.00146
Pt8 -0.00134 -0.00057 -0.00207

Fe1 moved by 0.00000 -0.01500 0.00000
Ti1 0.00338 -0.01089 -0.01277
Ti2 -0.00028 0.00081 -0.00071
Ti3 0.00172 -0.01905 0.01349
Ti4 0.00266 -0.01702 0.01642
Ti5 -0.00255 0.00428 -0.00189
Ti6 -0.00194 -0.00124 0.00028
Ti7 -0.00164 -0.00494 0.00083
Ti8 -0.00314 0.00025 0.00294
Fe1 0.00178 0.10984 0.00300
Fe2 -0.00094 -0.01178 0.00085
Fe3 0.00209 -0.00954 0.00119
Fe4 -0.00066 -0.00431 -0.00134
Fe5 -0.00220 0.00442 -0.00355
Fe6 0.00010 -0.01136 -0.00065
Fe7 -0.00198 -0.00073 0.00168
Fe8 0.00258 -0.00534 -0.00020
Lu1 0.00108 -0.01865 -0.01857
Lu2 0.00068 0.00032 -0.00133
Lu3 0.00052 -0.00023 0.00105
Lu4 0.00057 0.00018 -0.00146
Lu5 0.00040 0.00044 0.00134
Lu6 -0.00007 -0.00105 0.00030
Lu7 -0.00062 -0.00085 -0.00010
Lu8 -0.00072 0.00158 -0.00132
Ir1 0.00380 -0.00242 0.00407
Ir2 0.00101 -0.00472 0.00189
Ir3 0.00133 0.00163 0.00171
Ir4 -0.00010 0.00218 -0.00271
Ir5 -0.00515 -0.00125 0.00264
Ir6 -0.00081 -0.00329 0.00036
Ir7 -0.00202 0.00030 0.00052
Ir8 0.00058 0.00156 -0.00536
Pt1 0.00088 -0.00043 0.00129
Pt2 0.00164 0.00126 -0.00315
Pt3 -0.00114 0.00042 0.00228
Pt4 0.00063 -0.00121 -0.00177
Pt5 -0.00109 -0.00017 0.00121
Pt6 -0.00124 0.00107 -0.00275
Pt7 0.00132 0.00037 0.00254
Pt8 -0.00045 -0.00053 -0.00221

Fe1 moved by -0.00208 -0.00265 0.01462
Ti1 0.00313 0.02306 0.00887
Ti2 -0.00010 -0.00008 0.00357
Ti3 0.00198 -0.02641 0.01193
Ti4 0.00262 -0.02280 0.01663
Ti5 -0.00222 0.00888 -0.00063
Ti6 -0.00197 0.00355 0.00053
Ti7 -0.00186 -0.00898 -0.00318
Ti8 -0.00276 -0.00559 0.00033
Fe1 0.01257 0.01519 -0.18211
Fe2 -0.00111 -0.00318 0.00570
Fe3 0.00192 -0.00294 0.00113
Fe4 0.00267 -0.00002 0.00441
Fe5 -0.00392 0.00088 -0.00768
Fe6 -0.00083 -0.00119 0.00456
Fe7 -0.00169 -0.00045 0.00055
Fe8 -0.00137 -0.00166 0.00515
Lu1 0.00144 0.01865 0.01122
Lu2 0.00027 -0.00033 0.00177
Lu3 0.00072 -0.00007 0.00158
Lu4 0.00055 0.00035 -0.00125
Lu5 0.00001 0.00016 0.00516
Lu6 -0.00019 -0.00097 0.00372
Lu7 -0.00071 -0.00040 -0.00006
Lu8 -0.00065 0.00174 -0.00103
Ir1 0.02894 -0.00034 0.03563
Ir2 0.01822 -0.00028 0.01914
Ir3 0.00078 0.00015 0.00211
Ir4 -0.00123 0.00131 -0.00308
Ir5 -0.03454 0.00024 0.04143
Ir6 -0.02046 0.00091 0.02277
Ir7 -0.00182 -0.00097 0.00110
Ir8 0.00136 0.00084 -0.00493
Pt1 0.00121 -0.00068 0.00208
Pt2 0.00189 0.00031 -0.00334
Pt3 0.00018 0.00093 0.00139
Pt4 0.00150 -0.00051 -0.00250
Pt5 -0.00155 -0.00082 0.00197
Pt6 -0.00154 -0.00001 -0.00310
Pt7 -0.00014 0.00113 0.00150
Pt8 -0.00136 0.00033 -0.00299

Fe1 moved by 0.00208 0.00265 -0.01462
Ti1 0.00275 -0.01587 -0.00796
Ti2 -0.00048 0.00011 -0.00595
Ti3 0.00168 0.01834 -0.01109
Ti4 0.00287 0.01945 -0.01466
Ti5 -0.00237 -0.00012 0.00267
Ti6 -0.00183 -0.00314 0.00367
Ti7 -0.00164 0.00015 -0.00191
Ti8 -0.00273 0.00560 0.00185
Fe1 -0.01025 -0.01399 0.17669
Fe2 0.00060 0.00336 -0.00352
Fe3 0.00206 -0.00065 0.00077
Fe4 0.00520 0.00086 -0.00354
Fe5 -0.00053 -0.00178 0.00000
Fe6 -0.00025 0.00181 -0.00437
Fe7 -0.00169 0.00017 0.00300
Fe8 -0.00281 0.00121 -0.00186
Lu1 0.00059 -0.01658 -0.00933
Lu2 0.00077 -0.00013 -0.00429
Lu3 0.00031 -0.00035 0.00082
Lu4 0.00060 0.00054 -0.00140
Lu5 0.00081 0.00027 -0.00420
Lu6 0.00017 -0.00135 -0.00308
Lu7 -0.00051 -0.00056 -0.00009
Lu8 -0.00084 0.00156 -0.00069
Ir1 -0.01992 0.00019 -0.02599
Ir2 -0.02060 0.00009 -0.02020
Ir3 0.00232 -0.00015 0.00178
Ir4 0.00088 0.00034 -0.00276
Ir5 0.02246 0.00119 -0.03363
Ir6 0.02415 0.00092 -0.02653
Ir7 -0.00253 -0.00131 0.00018
Ir8 -0.00030 -0.00066 -0.00567
Pt1 0.00041 0.00006 0.00139
Pt2 0.00054 0.00205 -0.00237
Pt3 -0.00136 -0.00021 0.00223
Pt4 0.00076 -0.00182 -0.00088
Pt5 -0.00045 0.00033 0.00155
Pt6 -0.00002 0.00196 -0.00183
Pt7 0.00162 -0.00057 0.00247
Pt8 -0.00045 -0.00141 -0.00124

Fe2 moved by 0.01500 0.00000 0.00000
Ti1 0.01248 0.00279 -0.01284
Ti2 0.00015 0.00012 -0.00123
Ti3 0.00160 -0.00365 0.00182
Ti4 0.01145 -0.00204 0.01108
Ti5 0.00628 0.00395 0.01200
Ti6 -0.00252 0.00008 0.00335
Ti7 -0.00226 -0.00462 -0.00343
Ti8 0.00668 0.00008 -0.00990
Fe1 0.00516 0.00127 -0.00221
Fe2 -0.06733 -0.00100 0.00739
Fe3 0.00613 -0.00279 0.00124
Fe4 0.00174 -0.00017 -0.00024
Fe5 0.00328 -0.00021 -0.00436
Fe6 0.00632 0.00089 -0.00015
Fe7 0.00337 -0.00071 0.00145
Fe8 -0.00050 0.00064 0.00170
Lu1 0.00080 0.00122 0.00031
Lu2 0.00033 -0.00016 -0.00104
Lu3 0.00046 -0.00035 0.00115
Lu4 0.00034 0.00045 -0.00106
Lu5 0.00015 0.00000 0.00073
Lu6 -0.00012 -0.00124 0.00020
Lu7 -0.00067 -0.00046 0.00025
Lu8 -0.00037 0.00181 -0.00105
Ir1 0.00011 0.00158 0.00268
Ir2 0.00342 -0.00106 0.00030
Ir3 -0.00221 0.00007 0.00136
Ir4 0.00389 0.00189 -0.00250
Ir5 -0.00137 0.00081 0.00225
Ir6 -0.00201 0.00098 -0.00184
Ir7 0.00191 -0.00085 0.00064
Ir8 -0.00249 -0.00032 -0.00613
Pt1 0.00091 -0.00034 0.00188
Pt2 0.00098 0.00122 -0.00300
Pt3 0.00242 0.00022 0.00230
Pt4 0.00056 -0.00121 -0.00194
Pt5 -0.00127 -0.00023 0.00182
Pt6 0.00275 0.00133 -0.00277
Pt7 0.00017 0.00037 0.00198
Pt8 -0.00074 -0.00043 -0.00213

Fe2 moved by -0.01500 0.00000 0.00000
Ti1 -0.00703 0.00409 0.01410
Ti2 -0.00071 -0.00005 -0.00124
Ti3 0.00199 -0.00371 -0.00126
Ti4 -0.00616 -0.00206 -0.00907
Ti5 -0.01046 0.00470 -0.00943
Ti6 -0.00134 0.00050 0.00082
Ti7 -0.00119 -0.00407 -0.00174
Ti8 -0.01188 -0.00027 0.01179
Fe1 -0.00327 -0.00031 -0.00193
Fe2 0.06682 0.00101 -0.00538
Fe3 -0.00244 -0.00056 0.00065
Fe4 0.00597 0.00123 0.00111
Fe5 -0.00746 -0.00094 -0.00341
Fe6 -0.00726 -0.00041 0.00029
Fe7 -0.00646 0.00065 0.00208
Fe8 -0.00348 -0.00090 0.00156
Lu1 0.00129 0.00122 0.00172
Lu2 0.00072 -0.00030 -0.00143
Lu3 0.00058 -0.00009 0.00124
Lu4 0.00083 0.00043 -0.00159
Lu5 0.00067 0.00046 0.00020
Lu6 0.00007 -0.00108 0.00052
Lu7 -0.00057 -0.00053 -0.00042
Lu8 -0.00113 0.00148 -0.00062
Ir1 0.00734 -0.00150 0.00557
Ir2 -0.00456 0.00074 -0.00060
Ir3 0.00524 -0.00031 0.00235
Ir4 -0.00420 -0.00014 -0.00334
Ir5 -0.00867 0.00053 0.00351
Ir6 0.00398 0.00100 -0.00042
Ir7 -0.00626 -0.00137 0.00065
Ir8 0.00350 0.00038 -0.00428
Pt1 0.00073 -0.00027 0.00156
Pt2 0.00142 0.00113 -0.00265
Pt3 -0.00358 0.00050 0.00125
Pt4 0.00167 -0.00111 -0.00147
Pt5 -0.00072 -0.00025 0.00165
Pt6 -0.00429 0.00060 -0.00210
Pt7 0.00128 0.00019 0.00193
Pt8 -0.00104 -0.00066 -0.00210

Fe2 moved by 0.00000 0.01500 0.00000
Ti1 0.00280 0.00642 0.00041
Ti2 -0.00086 0.00041 -0.00112
Ti3 0.00204 -0.00761 0.00084
Ti4 0.00241 0.00087 0.00052
Ti5 -0.00188 0.00704 0.00158
Ti6 -0.00214 -0.00257 0.00212
Ti7 -0.00168 -0.00804 -0.00241
Ti8 -0.00278 0.00265 0.00092
Fe1 0.00661 0.01233 -0.00242
Fe2 -0.00139 -0.11031 0.00215
Fe3 -0.00377 0.01017 0.00103
Fe4 0.00450 0.00390 0.00037
Fe5 -0.00906 0.00895 -0.00366
Fe6 -0.00102 -0.00263 0.00022
Fe7 0.00477 0.00998 0.00179
Fe8 -0.00141 0.00075 0.00148
Lu1 0.00108 -0.00107 0.00099
Lu2 0.00031 0.00002 -0.00139
Lu3 0.00087 -0.00043 0.00125
Lu4 0.00072 0.00100 -0.00124
Lu5 0.00064 0.00040 0.00090
Lu6 0.00011 -0.00133 0.00039
Lu7 -0.00085 -0.00032 -0.00009
Lu8 -0.00073 0.00172 -0.00120
Ir1 0.00549 0.01563 -0.00949
Ir2 -0.00011 0.00034 0.00116
Ir3 0.00164 0.01555 0.01538
Ir4 -0.00067 0.00105 -0.00410
Ir5 -0.00505 0.00182 0.00149
Ir6 -0.00071 0.01515 0.01371
Ir7 -0.00218 -0.00034 0.00219
Ir8 0.00187 0.01524 -0.02141
Pt1 0.00063 -0.00004 0.00194
Pt2 0.00112 0.00162 -0.00294
Pt3 -0.00039 -0.00008 0.00192
Pt4 0.00126 0.00005 -0.00207
Pt5 -0.00094 0.00035 0.00184
Pt6 -0.00091 0.00046 -0.00279
Pt7 0.00059 0.00092 0.00193
Pt8 -0.00095 -0.00008 -0.00216

Fe2 moved by 0.00000 -0.01500 0.00000
Ti1 0.00265 0.00047 0.00079
Ti2 0.00021 -0.00038 -0.00125
Ti3 0.00150 0.00019 -0.00029
Ti4 0.00274 -0.00496 0.00144
Ti5 -0.00229 0.00162 0.00097
Ti6 -0.00165 0.00315 0.00200
Ti7 -0.00174 -0.00066 -0.00264
Ti8 -0.00230 -0.00281 0.00084
Fe1 -0.00499 -0.01187 -0.00174
Fe2 0.00060 0.11036 0.00012
Fe3 0.00715 -0.01305 0.00087
Fe4 0.00319 -0.00286 0.00048
Fe5 0.00519 -0.01066 -0.00408
Fe6 0.00018 0.00310 0.00000
Fe7 -0.00756 -0.00951 0.00178
Fe8 -0.00266 -0.00100 0.00173
Lu1 0.00098 0.00352 0.00102
Lu2 0.00069 -0.00051 -0.00115
Lu3 0.00011 0.00003 0.00120
Lu4 0.00040 -0.00008 -0.00146
Lu5 0.00023 0.00002 0.00008
Lu6 -0.00010 -0.00102 0.00020
Lu7 -0.00031 -0.00064 0.00000
Lu8 -0.00073 0.00161 -0.00057
Ir1 0.00200 -0.01612 0.01851
Ir2 -0.00110 -0.00043 -0.00143
Ir3 0.00152 -0.01525 -0.01085
Ir4 0.00029 0.00046 -0.00173
Ir5 -0.00496 -0.00030 0.00426
Ir6 0.00281 -0.01356 -0.01680
Ir7 -0.00220 -0.00203 -0.00092
Ir8 -0.00074 -0.01476 0.01012
Pt1 0.00099 -0.00057 0.00155
Pt2 0.00130 0.00073 -0.00289
Pt3 -0.00078 0.00080 0.00187
Pt4 0.00099 -0.00239 -0.00127
Pt5 -0.00106 -0.00082 0.00161
Pt6 -0.00064 0.00148 -0.00239
Pt7 0.00089 -0.00036 0.00218
Pt8 -0.00084 -0.00100 -0.00209

Fe2 moved by -0.00208 -0.00265 0.01462
Ti1 -0.00937 0.00401 0.02001
Ti2 0.00058 -0.00014 -0.00225
Ti3 0.00395 -0.00317 0.00133
Ti4 0.00904 -0.00237 0.01223
Ti5 0.00612 0.00388 0.01614
Ti6 0.00022 0.00073 0.00315
Ti7 -0.00422 -0.00338 -0.00125
Ti8 -0.01201 -0.00068 0.01704
Fe1 -0.00077 -0.00146 0.00263
Fe2 0.01531 0.02064 -0.14130
Fe3 0.00197 -0.00382 0.00585
Fe4 0.00453 0.00007 0.00109
Fe5 -0.00174 -0.00246 0.00098
Fe6 -0.00103 0.00072 -0.00036
Fe7 -0.00398 -0.00186 0.00674
Fe8 -0.00179 -0.00022 -0.00091
Lu1 0.00044 0.00165 0.00194
Lu2 0.00010 -0.00055 -0.00212
Lu3 0.00078 -0.00017 0.00013
Lu4 0.00005 0.00046 -0.00298
Lu5 -0.00004 0.00030 -0.00115
Lu6 0.00047 -0.00133 -0.00034
Lu7 -0.00105 -0.00059 -0.00114
Lu8 -0.00026 0.00186 -0.00137
Ir1 0.00379 -0.02257 0.01798
Ir2 -0.00225 0.00418 -0.00010
Ir3 0.00303 0.01532 0.00987
Ir4 -0.00202 -0.00363 -0.00264
Ir5 -0.00519 -0.00364 0.00270
Ir6 -0.00101 0.01647 0.00926
Ir7 -0.00227 0.00275 -0.00059
Ir8 -0.00172 -0.02060 0.01070
Pt1 0.00097 -0.00038 0.00182
Pt2 0.00136 0.00091 0.00037
Pt3 -0.00029 0.00057 0.00731
Pt4 0.00106 -0.00152 0.00051
Pt5 -0.00077 -0.00041 0.00247
Pt6 -0.00159 0.00080 0.00418
Pt7 0.00054 0.00020 0.00441
Pt8 -0.00095 -0.00066 -0.00226

Fe2 moved by 0.00208 0.00265 -0.01462
Ti1 0.01433 0.00290 -0.01811
Ti2 -0.00119 0.00017 -0.00020
Ti3 -0.00047 -0.00418 -0.00070
Ti4 -0.00393 -0.00172 -0.01048
Ti5 -0.00997 0.00480 -0.01315
Ti6 -0.00401 -0.00017 0.00085
Ti7 0.00089 -0.00529 -0.00373
Ti8 0.00722 0.00051 -0.01567
Fe1 0.00275 0.00255 -0.00680
Fe2 -0.01610 -0.02062 0.14324
Fe3 0.00181 0.00027 -0.00398
Fe4 0.00312 0.00097 -0.00027
Fe5 -0.00245 0.00131 -0.00874
Fe6 0.00019 -0.00025 0.00040
Fe7 0.00085 0.00184 -0.00327
Fe8 -0.00227 -0.00005 0.00415
Lu1 0.00158 0.00076 -0.00001
Lu2 0.00093 0.00007 -0.00037
Lu3 0.00021 -0.00026 0.00227
Lu4 0.00110 0.00044 0.00029
Lu5 0.00089 0.00013 0.00214
Lu6 -0.00049 -0.00101 0.00101
Lu7 -0.00014 -0.00039 0.00101
Lu8 -0.00123 0.00145 -0.00034
Ir1 0.00373 0.02155 -0.00917
Ir2 0.00112 -0.00451 -0.00012
Ir3 0.00013 -0.01509 -0.00605
Ir4 0.00173 0.00539 -0.00313
Ir5 -0.00488 0.00500 0.00304
Ir6 0.00298 -0.01514 -0.01160
Ir7 -0.00216 -0.00496 0.00186
Ir8 0.00280 0.02191 -0.02177
Pt1 0.00065 -0.00022 0.00164
Pt2 0.00106 0.00143 -0.00606
Pt3 -0.00088 0.00016 -0.00369
Pt4 0.00118 -0.00084 -0.00387
Pt5 -0.00122 -0.00005 0.00096
Pt6 0.00000 0.00114 -0.00914
Pt7 0.00092 0.00037 -0.00044
Pt8 -0.00083 -0.00043 -0.00199

Fe3 moved by 0.01500 0.00000 0.00000
Ti1 -0.00059 0.00390 0.00105
Ti2 0.00035 -0.00008 -0.00086
Ti3 -0.00140 -0.00398 0.00072
Ti4 0.00024 -0.00187 0.00022
Ti5 -0.00170 0.00411 0.00195
Ti6 -0.00118 0.00030 0.00139
Ti7 -0.00021 -0.00409 -0.00188
Ti8 -0.00196 -0.00033 0.00014
Fe1 0.00107 0.00046 -0.00217
Fe2 0.00413 -0.00555 0.00076
Fe3 -0.08224 -0.00094 0.00021
Fe4 0.00559 0.00396 -0.00092
Fe5 -0.00297 -0.00075 -0.00370
Fe6 0.00322 0.00582 0.00001
Fe7 0.01134 -0.00010 0.00184
Fe8 0.00007 -0.00386 0.00255
Lu1 -0.00187 0.00108 0.00092
Lu2 0.00082 -0.00034 -0.00145
Lu3 0.00011 -0.00007 0.00141
Lu4 0.00058 0.00055 -0.00152
Lu5 -0.00046 0.00031 0.00056
Lu6 -0.00087 -0.00109 0.00025
Lu7 0.00183 -0.00060 0.00003
Lu8 0.00069 0.00157 -0.00103
Ir1 0.00558 -0.00007 0.00282
Ir2 0.00051 0.00016 0.00061
Ir3 0.01672 0.00068 0.02149
Ir4 0.01470 -0.00233 0.01689
Ir5 -0.00332 0.00099 0.00333
Ir6 0.00195 0.00114 -0.00076
Ir7 0.01174 -0.00214 -0.01839
Ir8 0.01512 0.00250 -0.02440
Pt1 0.00107 0.00031 0.00171
Pt2 0.00137 0.00223 -0.00348
Pt3 -0.00016 -0.00039 0.00178
Pt4 0.00133 -0.00211 -0.00219
Pt5 -0.00072 -0.00092 0.00209
Pt6 -0.00072 -0.00001 -0.00228
Pt7 0.00111 0.00114 0.00242
Pt8 -0.00089 0.00033 -0.00208

Fe3 moved by -0.01500 0.00000 0.00000
Ti1 0.00647 0.00331 -0.00012
Ti2 -0.00092 0.00013 -0.00150
Ti3 0.00499 -0.00362 -0.00011
Ti4 0.00532 -0.00192 0.00203
Ti5 -0.00288 0.00454 0.00041
Ti6 -0.00267 0.00033 0.00253
Ti7 -0.00324 -0.00460 -0.00304
Ti8 -0.00360 0.00008 0.00182
Fe1 0.00118 0.00066 -0.00198
Fe2 -0.00443 0.00536 0.00135
Fe3 0.08625 -0.00256 0.00209
Fe4 0.00237 -0.00270 0.00172
Fe5 -0.00149 -0.00039 -0.00400
Fe6 -0.00452 -0.00551 0.00008
Fe7 -0.01468 -0.00020 0.00173
Fe8 -0.00435 0.00384 0.00067
Lu1 0.00397 0.00115 0.00113
Lu2 0.00022 -0.00015 -0.00110
Lu3 0.00092 -0.00035 0.00103
Lu4 0.00058 0.00035 -0.00116
Lu5 0.00129 0.00012 0.00043
Lu6 0.00084 -0.00125 0.00037
Lu7 -0.00306 -0.00038 -0.00009
Lu8 -0.00218 0.00175 -0.00076
Ir1 0.00194 -0.00002 0.00540
Ir2 -0.00165 -0.00031 -0.00072
Ir3 -0.01294 -0.00072 -0.01669
Ir4 -0.01586 0.00386 -0.02380
Ir5 -0.00674 0.00052 0.00227
Ir6 0.00005 0.00077 -0.00151
Ir7 -0.01675 -0.00022 0.02053
Ir8 -0.01327 -0.00243 0.01279
Pt1 0.00056 -0.00093 0.00182
Pt2 0.00104 0.00013 -0.00232
Pt3 -0.00099 0.00112 0.00191
Pt4 0.00090 -0.00022 -0.00129
Pt5 -0.00129 0.00043 0.00148
Pt6 -0.00082 0.00196 -0.00275
Pt7 0.00035 -0.00058 0.00162
Pt8 -0.00090 -0.00142 -0.00224

Fe3 moved by 0.00000 0.01500 0.00000
Ti1 0.00348 0.02005 -0.01516
Ti2 -0.00031 0.00077 -0.00103
Ti3 0.00169 0.01374 0.01483
Ti4 0.00277 0.01119 0.01539
Ti5 -0.00262 0.00532 -0.00290
Ti6 -0.00193 0.00149 0.00063
Ti7 -0.00166 -0.00321 0.00087
Ti8 -0.00319 -0.00050 0.00293
Fe1 0.00123 0.00832 -0.00183
Fe2 -0.00125 0.01128 0.00094
Fe3 0.00281 -0.11000 0.00718
Fe4 -0.00055 0.00473 -0.00118
Fe5 -0.00248 0.00003 -0.00386
Fe6 0.00041 0.01122 -0.00046
Fe7 -0.00170 -0.00524 0.00236
Fe8 0.00219 0.00438 -0.00004
Lu1 0.00106 0.01952 -0.01757
Lu2 0.00058 0.00016 -0.00097
Lu3 0.00047 -0.00069 0.00117
Lu4 0.00065 -0.00002 -0.00180
Lu5 0.00041 0.00045 0.00082
Lu6 -0.00008 -0.00104 0.00031
Lu7 -0.00059 -0.00084 0.00032
Lu8 -0.00074 0.00171 -0.00123
Ir1 0.00378 -0.00198 0.00405
Ir2 -0.00060 -0.00106 0.00026
Ir3 0.00132 0.00225 0.00125
Ir4 0.00165 0.00471 -0.00086
Ir5 -0.00508 -0.00091 0.00256
Ir6 0.00112 -0.00013 -0.00109
Ir7 -0.00201 0.00094 -0.00012
Ir8 -0.00146 0.00364 -0.00378
Pt1 0.00096 -0.00026 0.00126
Pt2 0.00144 0.00096 -0.00322
Pt3 -0.00120 0.00028 0.00221
Pt4 0.00106 -0.00132 -0.00131
Pt5 -0.00116 -0.00020 0.00122
Pt6 -0.00103 0.00076 -0.00275
Pt7 0.00138 0.00014 0.00252
Pt8 -0.00086 -0.00071 -0.00186

Fe3 moved by 0.00000 -0.01500 0.00000
Ti1 0.00236 -0.01326 0.01646
Ti2 -0.00027 -0.00072 -0.00138
Ti3 0.00190 -0.02092 -0.01379
Ti4 0.00282 -0.01531 -0.01347
Ti5 -0.00194 0.00335 0.00527
Ti6 -0.00192 -0.00097 0.00346
Ti7 -0.00178 -0.00551 -0.00584
Ti8 -0.00236 0.00039 -0.00087
Fe1 0.00101 -0.00715 -0.00232
Fe2 0.00098 -0.01194 0.00124
Fe3 0.00116 0.10633 -0.00533
Fe4 0.00854 -0.00319 0.00203
Fe5 -0.00198 -0.00113 -0.00388
Fe6 -0.00171 -0.01136 0.00064
Fe7 -0.00168 0.00503 0.00118
Fe8 -0.00648 -0.00417 0.00333
Lu1 0.00103 -0.01680 0.01905
Lu2 0.00047 -0.00062 -0.00156
Lu3 0.00055 0.00026 0.00124
Lu4 0.00053 0.00091 -0.00087
Lu5 0.00043 -0.00003 0.00014
Lu6 0.00003 -0.00129 0.00034
Lu7 -0.00063 -0.00014 -0.00058
Lu8 -0.00077 0.00159 -0.00039
Ir1 0.00375 0.00185 0.00428
Ir2 -0.00055 0.00088 -0.00048
Ir3 0.00195 -0.00224 0.00275
Ir4 -0.00216 -0.00307 -0.00519
Ir5 -0.00500 0.00237 0.00318
Ir6 0.00089 0.00201 -0.00131
Ir7 -0.00253 -0.00322 0.00153
Ir8 0.00269 -0.00345 -0.00699
Pt1 0.00067 -0.00034 0.00220
Pt2 0.00098 0.00138 -0.00252
Pt3 0.00003 0.00043 0.00142
Pt4 0.00117 -0.00098 -0.00209
Pt5 -0.00085 -0.00027 0.00229
Pt6 -0.00052 0.00118 -0.00223
Pt7 0.00010 0.00042 0.00147
Pt8 -0.00092 -0.00035 -0.00238

Fe3 moved by -0.00208 -0.00265 0.01462
Ti1 0.00310 -0.02197 0.01605
Ti2 -0.00024 0.00010 -0.00131
Ti3 0.00218 0.01310 0.00844
Ti4 0.00269 0.01317 0.01106
Ti5 -0.00218 0.00087 0.00050
Ti6 -0.00184 -0.00315 0.00117
Ti7 -0.00186 -0.00110 -0.00433
Ti8 -0.00264 0.00545 -0.00014
Fe1 0.00104 -0.00099 -0.00197
Fe2 -0.00036 -0.00129 0.00615
Fe3 0.01260 0.02328 -0.15975
Fe4 0.00398 -0.00083 0.00507
Fe5 -0.00200 -0.00033 -0.00447
Fe6 -0.00156 -0.00274 0.00480
Fe7 -0.00346 0.00049 -0.00091
Fe8 -0.00273 -0.00041 0.00586
Lu1 0.00138 -0.02177 0.01728
Lu2 0.00047 0.00003 -0.00111
Lu3 0.00075 -0.00024 0.00443
Lu4 0.00041 0.00044 0.00179
Lu5 0.00043 0.00021 0.00012
Lu6 0.00008 -0.00111 0.00028
Lu7 -0.00106 -0.00043 0.00410
Lu8 -0.00096 0.00131 0.00265
Ir1 0.00239 0.00022 0.00366
Ir2 -0.00155 -0.00040 -0.00061
Ir3 0.02097 -0.00077 0.02273
Ir4 0.01617 -0.00023 0.01498
Ir5 -0.00418 0.00094 0.00263
Ir6 0.00168 0.00047 -0.00105
Ir7 -0.02537 -0.00173 0.02672
Ir8 -0.01867 -0.00134 0.01773
Pt1 0.00112 0.00008 0.00180
Pt2 0.00204 0.00201 -0.00295
Pt3 0.00033 -0.00022 0.00151
Pt4 0.00193 -0.00170 -0.00159
Pt5 -0.00140 0.00036 0.00185
Pt6 -0.00166 0.00209 -0.00271
Pt7 -0.00026 -0.00053 0.00164
Pt8 -0.00179 -0.00141 -0.00205

Fe3 moved by 0.00208 0.00265 -0.01462
Ti1 0.00284 0.02804 -0.01479
Ti2 -0.00034 -0.00003 -0.00116
Ti3 0.00147 -0.02018 -0.00777
Ti4 0.00280 -0.01750 -0.00878
Ti5 -0.00242 0.00775 0.00159
Ti6 -0.00193 0.00385 0.00297
Ti7 -0.00163 -0.00750 -0.00080
Ti8 -0.00285 -0.00577 0.00237
Fe1 0.00120 0.00219 -0.00217
Fe2 -0.00014 0.00115 -0.00392
Fe3 -0.00867 -0.02690 0.16171
Fe4 0.00387 0.00206 -0.00431
Fe5 -0.00242 -0.00060 -0.00328
Fe6 0.00045 0.00306 -0.00461
Fe7 0.00007 -0.00080 0.00447
Fe8 -0.00142 0.00035 -0.00268
Lu1 0.00063 0.02496 -0.01567
Lu2 0.00057 -0.00052 -0.00136
Lu3 0.00028 -0.00018 -0.00201
Lu4 0.00075 0.00045 -0.00449
Lu5 0.00040 0.00023 0.00082
Lu6 -0.00011 -0.00122 0.00039
Lu7 -0.00017 -0.00056 -0.00426
Lu8 -0.00051 0.00200 -0.00436
Ir1 0.00510 -0.00041 0.00473
Ir2 0.00038 0.00018 0.00033
Ir3 -0.01667 0.00079 -0.01800
Ir4 -0.01770 0.00183 -0.02165
Ir5 -0.00585 0.00047 0.00315
Ir6 0.00032 0.00138 -0.00141
Ir7 0.01948 -0.00052 -0.02417
Ir8 0.02129 0.00149 -0.02967
Pt1 0.00050 -0.00067 0.00167
Pt2 0.00038 0.00033 -0.00276
Pt3 -0.00150 0.00093 0.00211
Pt4 0.00031 -0.00061 -0.00179
Pt5 -0.00058 -0.00084 0.00166
Pt6 0.00010 -0.00013 -0.00221
Pt7 0.00173 0.00108 0.00234
Pt8 0.00000 0.00032 -0.00217

Fe4 moved by 0.01500 0.00000 0.00000
Ti1 0.00287 0.00339 0.00234
Ti2 -0.00010 -0.00019 -0.00140
Ti3 0.01040 -0.00335 -0.01240
Ti4 0.00309 -0.00186 -0.00073
Ti5 -0.00270 0.00437 0.00012
Ti6 0.00936 0.00025 -0.01021
Ti7 0.01354 -0.00335 0.01368
Ti8 -0.00330 -0.00009 0.00196
Fe1 0.00209 0.00525 -0.00236
Fe2 -0.00245 0.00065 0.00163
Fe3 0.00347 -0.00637 0.00043
Fe4 -0.08799 0.00174 -0.01176
Fe5 0.00528 0.00412 -0.00382
Fe6 0.00096 -0.00037 -0.00051
Fe7 0.00578 -0.00478 0.00190
Fe8 0.00876 -0.00067 0.00480
Lu1 0.01825 0.00118 0.02287
Lu2 0.00020 -0.00038 -0.00064
Lu3 0.00110 -0.00003 0.00092
Lu4 0.00032 0.00058 -0.00112
Lu5 0.00010 0.00022 0.00058
Lu6 0.00048 -0.00097 -0.00012
Lu7 -0.00079 -0.00046 0.00009
Lu8 -0.00073 0.00145 -0.00101
Ir1 0.00082 -0.00462 0.00218
Ir2 0.00269 0.00107 0.00030
Ir3 -0.00076 0.00289 0.00052
Ir4 0.00309 -0.00034 -0.00240
Ir5 -0.00110 0.00101 0.00281
Ir6 0.00123 0.00245 -0.00068
Ir7 0.00216 -0.00161 0.00110
Ir8 0.00077 -0.00140 -0.00515
Pt1 0.00197 -0.00026 -0.00045
Pt2 0.00036 0.00100 -0.00349
Pt3 -0.00051 0.00044 0.00217
Pt4 0.00075 -0.00113 -0.00079
Pt5 -0.00175 -0.00026 0.00123
Pt6 -0.00043 0.00098 -0.00215
Pt7 0.00014 0.00014 0.00178
Pt8 0.00252 -0.00077 -0.00214

Fe4 moved by -0.01500 0.00000 0.00000
Ti1 0.00291 0.00348 -0.00157
Ti2 -0.00052 0.00021 -0.00107
Ti3 -0.00739 -0.00409 0.01356
Ti4 0.00237 -0.00223 0.00305
Ti5 -0.00175 0.00431 0.00205
Ti6 -0.01267 0.00034 0.01371
Ti7 -0.01629 -0.00530 -0.01789
Ti8 -0.00209 -0.00010 0.00022
Fe1 -0.00011 -0.00403 -0.00175
Fe2 0.00178 -0.00066 0.00056
Fe3 0.00024 0.00271 0.00151
Fe4 0.09416 -0.00075 0.01266
Fe5 -0.00919 -0.00453 -0.00389
Fe6 -0.00184 0.00088 0.00067
Fe7 -0.00858 0.00394 0.00166
Fe8 -0.01221 0.00042 -0.00151
Lu1 -0.01676 0.00126 -0.02177
Lu2 0.00084 -0.00011 -0.00187
Lu3 -0.00011 -0.00037 0.00151
Lu4 0.00083 0.00034 -0.00156
Lu5 0.00075 0.00018 0.00038
Lu6 -0.00050 -0.00138 0.00078
Lu7 -0.00041 -0.00051 -0.00021
Lu8 -0.00074 0.00187 -0.00070
Ir1 0.00682 0.00427 0.00599
Ir2 -0.00384 -0.00122 -0.00059
Ir3 0.00402 -0.00261 0.00317
Ir4 -0.00344 0.00193 -0.00348
Ir5 -0.00898 0.00050 0.00296
Ir6 0.00081 -0.00072 -0.00159
Ir7 -0.00655 -0.00078 0.00015
Ir8 0.00030 0.00171 -0.00526
Pt1 -0.00034 -0.00034 0.00396
Pt2 0.00206 0.00136 -0.00228
Pt3 -0.00064 0.00028 0.00146
Pt4 0.00149 -0.00119 -0.00258
Pt5 -0.00024 -0.00022 0.00229
Pt6 -0.00112 0.00097 -0.00281
Pt7 0.00130 0.00042 0.00221
Pt8 -0.00435 -0.00029 -0.00209

Fe4 moved by 0.00000 0.01500 0.00000
Ti1 0.00275 -0.00017 0.00014
Ti2 0.00009 0.00024 -0.00138
Ti3 0.00111 -0.00033 0.00132
Ti4 0.00284 -0.00454 0.00120
Ti5 -0.00241 0.00067 0.00128
Ti6 -0.00169 0.00304 0.00177
Ti7 -0.00100 -0.00263 -0.00191
Ti8 -0.00287 -0.00316 0.00092
Fe1 -0.00201 0.00547 -0.00211
Fe2 -0.00109 0.00338 0.00115
Fe3 0.00515 0.00190 0.00065
Fe4 0.00492 -0.08729 -0.00078
Fe5 0.00584 0.01312 -0.00396
Fe6 -0.00119 0.00100 0.00027
Fe7 -0.00846 0.01229 0.00137
Fe8 -0.00155 -0.00514 0.00170
Lu1 0.00110 0.00140 0.00120
Lu2 0.00102 0.00008 -0.00103
Lu3 0.00013 -0.00006 0.00141
Lu4 0.00016 0.00062 -0.00162
Lu5 0.00012 0.00020 0.00010
Lu6 -0.00038 -0.00106 0.00044
Lu7 -0.00016 -0.00014 0.00021
Lu8 -0.00051 0.00149 -0.00081
Ir1 -0.00019 0.01726 0.01866
Ir2 -0.00048 0.00124 -0.00090
Ir3 0.00312 0.01730 -0.01164
Ir4 -0.00006 0.00203 -0.00201
Ir5 -0.00432 0.00114 0.00421
Ir6 0.00068 0.00991 -0.00925
Ir7 -0.00280 -0.00010 -0.00068
Ir8 0.00134 0.00856 0.00223
Pt1 0.00087 -0.00058 0.00164
Pt2 0.00115 0.00256 -0.00253
Pt3 -0.00071 0.00045 0.00190
Pt4 0.00102 -0.00090 -0.00197
Pt5 -0.00108 -0.00016 0.00161
Pt6 -0.00093 0.00126 -0.00241
Pt7 0.00095 0.00042 0.00211
Pt8 -0.00047 -0.00086 -0.00241

Fe4 moved by 0.00000 -0.01500 0.00000
Ti1 0.00307 0.00707 0.00066
Ti2 -0.00076 -0.00019 -0.00102
Ti3 0.00197 -0.00710 -0.00025
Ti4 0.00269 0.00044 0.00112
Ti5 -0.00208 0.00800 0.00084
Ti6 -0.00176 -0.00246 0.00191
Ti7 -0.00202 -0.00606 -0.00285
Ti8 -0.00259 0.00298 0.00132
Fe1 0.00386 -0.00375 -0.00205
Fe2 0.00031 -0.00338 0.00104
Fe3 -0.00152 -0.00604 0.00123
Fe4 0.00240 0.08835 0.00091
Fe5 -0.00956 -0.01322 -0.00371
Fe6 0.00043 -0.00051 -0.00010
Fe7 0.00582 -0.01344 0.00225
Fe8 -0.00270 0.00488 0.00164
Lu1 0.00076 0.00105 0.00070
Lu2 -0.00001 -0.00056 -0.00150
Lu3 0.00085 -0.00038 0.00106
Lu4 0.00097 0.00028 -0.00110
Lu5 0.00075 0.00024 0.00086
Lu6 0.00038 -0.00126 0.00018
Lu7 -0.00101 -0.00085 -0.00033
Lu8 -0.00094 0.00181 -0.00094
Ir1 0.00748 -0.01703 -0.00966
Ir2 -0.00069 -0.00155 0.00060
Ir3 -0.00010 -0.01769 0.01622
Ir4 -0.00030 -0.00029 -0.00387
Ir5 -0.00568 0.00018 0.00157
Ir6 0.00132 -0.00774 0.00638
Ir7 -0.00156 -0.00212 0.00196
Ir8 -0.00031 -0.00866 -0.01322
Pt1 0.00076 -0.00003 0.00197
Pt2 0.00129 -0.00020 -0.00311
Pt3 -0.00044 0.00027 0.00173
Pt4 0.00121 -0.00141 -0.00154
Pt5 -0.00093 -0.00032 0.00197
Pt6 -0.00062 0.00068 -0.00256
Pt7 0.00052 0.00014 0.00182
Pt8 -0.00128 -0.00021 -0.00207

Fe4 moved by -0.00208 -0.00265 0.01462
Ti1 0.00419 0.00414 0.00199
Ti2 0.00041 0.00018 -0.00243
Ti3 -0.01030 -0.00520 0.01965
Ti4 0.00043 -0.00177 0.00215
Ti5 -0.00414 0.00460 0.00276
Ti6 -0.00776 -0.00003 0.01599
Ti7 0.01000 -0.00410 0.01717
Ti8 -0.00056 0.00046 0.00191
Fe1 0.00010 0.00094 0.00205
Fe2 -0.00060 -0.00074 0.00161
Fe3 -0.00021 -0.00352 0.00531
Fe4 0.00459 0.01515 -0.13438
Fe5 -0.00345 -0.00280 0.00086
Fe6 -0.00059 0.00003 -0.00234
Fe7 -0.00133 -0.00188 0.00704
Fe8 -0.00668 0.00086 -0.00038
Lu1 0.01817 0.00120 0.02183
Lu2 -0.00029 -0.00018 -0.00285
Lu3 0.00071 -0.00019 0.00036
Lu4 0.00011 0.00041 -0.00208
Lu5 0.00016 0.00015 -0.00041
Lu6 0.00076 -0.00106 -0.00051
Lu7 -0.00092 -0.00042 -0.00175
Lu8 -0.00022 0.00153 -0.00195
Ir1 0.00174 0.01482 0.01172
Ir2 -0.00153 -0.00513 -0.00050
Ir3 -0.00008 -0.02096 0.01374
Ir4 -0.00122 0.00521 -0.00360
Ir5 -0.00509 0.00531 0.00190
Ir6 0.00369 -0.00961 0.00688
Ir7 -0.00209 -0.00565 -0.00007
Ir8 0.00315 0.00772 -0.00022
Pt1 -0.00111 -0.00026 0.00645
Pt2 0.00112 0.00096 -0.00110
Pt3 -0.00053 0.00031 0.00182
Pt4 0.00110 -0.00104 0.00164
Pt5 -0.00078 -0.00020 0.00512
Pt6 -0.00061 0.00080 -0.00269
Pt7 0.00059 0.00018 0.00274
Pt8 -0.00095 -0.00028 0.00462

Fe4 moved by 0.00208 0.00265 -0.01462
Ti1 0.00155 0.00277 -0.00114
Ti2 -0.00105 -0.00013 -0.00002
Ti3 0.01304 -0.00223 -0.01821
Ti4 0.00507 -0.00235 0.00008
Ti5 -0.00029 0.00410 -0.00061
Ti6 0.00447 0.00064 -0.01272
Ti7 -0.01260 -0.00453 -0.02105
Ti8 -0.00492 -0.00071 0.00025
Fe1 0.00199 0.00042 -0.00624
Fe2 -0.00012 0.00074 0.00063
Fe3 0.00398 -0.00025 -0.00339
Fe4 0.00355 -0.01390 0.13445
Fe5 -0.00087 0.00177 -0.00862
Fe6 -0.00021 0.00049 0.00254
Fe7 -0.00188 0.00159 -0.00349
Fe8 0.00247 -0.00114 0.00356
Lu1 -0.01678 0.00121 -0.02038
Lu2 0.00133 -0.00030 0.00034
Lu3 0.00029 -0.00024 0.00206
Lu4 0.00105 0.00049 -0.00058
Lu5 0.00070 0.00028 0.00136
Lu6 -0.00080 -0.00126 0.00119
Lu7 -0.00027 -0.00056 0.00162
Lu8 -0.00127 0.00178 0.00028
Ir1 0.00577 -0.01472 -0.00333
Ir2 0.00046 0.00504 0.00029
Ir3 0.00322 0.02015 -0.00945
Ir4 0.00093 -0.00365 -0.00218
Ir5 -0.00496 -0.00381 0.00386
Ir6 -0.00184 0.01218 -0.00963
Ir7 -0.00231 0.00328 0.00132
Ir8 -0.00220 -0.00785 -0.01030
Pt1 0.00280 -0.00034 -0.00299
Pt2 0.00130 0.00137 -0.00460
Pt3 -0.00063 0.00041 0.00180
Pt4 0.00113 -0.00127 -0.00503
Pt5 -0.00124 -0.00028 -0.00169
Pt6 -0.00092 0.00116 -0.00226
Pt7 0.00087 0.00040 0.00118
Pt8 -0.00085 -0.00081 -0.00886

Fe5 moved by 0.01500 0.00000 0.00000
Ti1 0.00338 0.00315 -0.00016
Ti2 0.00188 -0.00015 -0.00138
Ti3 0.00328 -0.00344 -0.00018
Ti4 0.00246 -0.00239 0.00164
Ti5 -0.00514 0.00445 0.00047
Ti6 -0.00293 0.00023 0.00245
Ti7 -0.00483 -0.00437 -0.00315
Ti8 -0.00418 -0.00015 0.00189
Fe1 0.01434 0.00057 -0.00198
Fe2 0.00481 -0.00698 0.00088
Fe3 0.00127 -0.00204 0.00102
Fe4 0.01081 0.00802 0.00152
Fe5 -0.11013 -0.00041 -0.00150
Fe6 0.00505 0.00777 0.00076
Fe7 -0.00220 -0.00014 0.00174
Fe8 0.00439 -0.00781 0.00106
Lu1 0.00220 0.00113 0.00140
Lu2 0.00194 -0.00034 -0.00108
Lu3 -0.00046 -0.00012 0.00103
Lu4 -0.00013 0.00054 -0.00126
Lu5 0.00086 0.00034 0.00037
Lu6 -0.00058 -0.00098 0.00052
Lu7 -0.00044 -0.00059 -0.00012
Lu8 -0.00072 0.00148 -0.00078
Ir1 0.02018 0.00044 -0.01477
Ir2 0.01802 -0.00006 -0.02804
Ir3 0.00316 -0.00042 0.00294
Ir4 0.00075 0.00121 -0.00422
Ir5 0.01143 0.00018 0.02236
Ir6 0.01779 0.00062 0.02292
Ir7 -0.00035 -0.00064 0.00017
Ir8 0.00142 0.00009 -0.00482
Pt1 0.00092 0.00055 0.00191
Pt2 0.00137 0.00174 -0.00236
Pt3 -0.00044 -0.00021 0.00172
Pt4 0.00124 -0.00168 -0.00160
Pt5 -0.00058 -0.00122 0.00133
Pt6 -0.00029 0.00039 -0.00265
Pt7 0.00106 0.00114 0.00186
Pt8 -0.00061 0.00001 -0.00186

Fe5 moved by -0.01500 0.00000 0.00000
Ti1 0.00246 0.00382 0.00125
Ti2 -0.00247 0.00018 -0.00091
Ti3 0.00031 -0.00406 0.00096
Ti4 0.00310 -0.00167 0.00045
Ti5 0.00056 0.00396 0.00171
Ti6 -0.00092 0.00054 0.00148
Ti7 0.00136 -0.00405 -0.00183
Ti8 -0.00137 -0.00024 0.00028
Fe1 -0.01212 0.00061 -0.00227
Fe2 -0.00593 0.00726 0.00121
Fe3 0.00274 -0.00155 0.00089
Fe4 -0.00365 -0.00738 -0.00068
Fe5 0.10573 -0.00042 -0.00571
Fe6 -0.00557 -0.00705 -0.00066
Fe7 -0.00117 -0.00017 0.00182
Fe8 -0.00785 0.00715 0.00216
Lu1 -0.00010 0.00130 0.00046
Lu2 -0.00088 -0.00015 -0.00148
Lu3 0.00148 -0.00030 0.00143
Lu4 0.00130 0.00037 -0.00143
Lu5 -0.00001 0.00009 0.00058
Lu6 0.00054 -0.00136 0.00010
Lu7 -0.00076 -0.00038 0.00004
Lu8 -0.00078 0.00183 -0.00098
Ir1 -0.01350 -0.00057 0.02413
Ir2 -0.01840 -0.00009 0.02662
Ir3 -0.00008 0.00042 0.00080
Ir4 -0.00107 0.00043 -0.00144
Ir5 -0.02075 0.00126 -0.01569
Ir6 -0.01646 0.00133 -0.02640
Ir7 -0.00401 -0.00165 0.00096
Ir8 -0.00036 0.00011 -0.00561
Pt1 0.00069 -0.00116 0.00160
Pt2 0.00105 0.00060 -0.00343
Pt3 -0.00073 0.00093 0.00196
Pt4 0.00101 -0.00063 -0.00188
Pt5 -0.00141 0.00074 0.00222
Pt6 -0.00126 0.00156 -0.00239
Pt7 0.00043 -0.00059 0.00217
Pt8 -0.00119 -0.00108 -0.00245

Fe5 moved by 0.00000 0.01500 0.00000
Ti1 0.00273 0.00477 0.00410
Ti2 -0.00028 -0.00068 -0.00156
Ti3 0.00197 -0.00242 -0.00406
Ti4 0.00261 -0.00104 -0.00014
Ti5 -0.00188 0.02154 0.01720
Ti6 -0.00215 0.01274 0.01286
Ti7 -0.00208 0.01246 -0.01776
Ti8 -0.00280 0.01298 -0.01192
Fe1 0.00110 -0.00430 -0.00160
Fe2 -0.00021 0.01014 0.00097
Fe3 0.00182 -0.00130 0.00115
Fe4 0.00793 0.01324 0.00104
Fe5 -0.00217 -0.11571 -0.00294
Fe6 -0.00028 0.01064 0.00025
Fe7 -0.00177 0.00657 0.00184
Fe8 -0.00562 0.01222 0.00178
Lu1 0.00121 0.00108 0.00242
Lu2 0.00047 -0.00053 -0.00153
Lu3 0.00047 0.00016 0.00152
Lu4 0.00056 0.00073 -0.00107
Lu5 0.00041 -0.00019 0.00023
Lu6 -0.00001 -0.00189 0.00028
Lu7 -0.00056 -0.00015 0.00020
Lu8 -0.00071 0.00204 -0.00060
Ir1 0.00377 0.00416 0.00380
Ir2 -0.00042 0.00184 -0.00050
Ir3 0.00164 -0.00225 0.00172
Ir4 -0.00052 -0.00017 -0.00231
Ir5 -0.00492 0.00450 0.00243
Ir6 0.00071 0.00286 -0.00160
Ir7 -0.00225 -0.00310 0.00039
Ir8 0.00061 -0.00110 -0.00458
Pt1 0.00132 -0.00038 0.00172
Pt2 0.00127 0.00098 -0.00246
Pt3 -0.00102 0.00042 0.00138
Pt4 0.00088 -0.00128 -0.00172
Pt5 -0.00147 -0.00033 0.00181
Pt6 -0.00086 0.00082 -0.00214
Pt7 0.00115 0.00053 0.00150
Pt8 -0.00067 -0.00068 -0.00205

Fe5 moved by 0.00000 -0.01500 0.00000
Ti1 0.00310 0.00209 -0.00308
Ti2 -0.00030 0.00069 -0.00092
Ti3 0.00163 -0.00497 0.00482
Ti4 0.00294 -0.00303 0.00233
Ti5 -0.00268 -0.01267 -0.01449
Ti6 -0.00170 -0.01230 -0.00917
Ti7 -0.00138 -0.02131 0.01329
Ti8 -0.00276 -0.01300 0.01367
Fe1 0.00115 0.00557 -0.00254
Fe2 -0.00094 -0.00946 0.00118
Fe3 0.00218 -0.00246 0.00071
Fe4 -0.00072 -0.01310 -0.00029
Fe5 -0.00222 0.11528 -0.00513
Fe6 -0.00019 -0.00952 -0.00008
Fe7 -0.00160 -0.00685 0.00171
Fe8 0.00208 -0.01334 0.00138
Lu1 0.00088 0.00140 -0.00052
Lu2 0.00058 0.00004 -0.00092
Lu3 0.00056 -0.00059 0.00090
Lu4 0.00060 0.00018 -0.00160
Lu5 0.00043 0.00061 0.00071
Lu6 -0.00003 -0.00045 0.00037
Lu7 -0.00066 -0.00082 -0.00032
Lu8 -0.00078 0.00129 -0.00111
Ir1 0.00356 -0.00432 0.00468
Ir2 -0.00069 -0.00208 0.00019
Ir3 0.00149 0.00227 0.00211
Ir4 0.00018 0.00179 -0.00346
Ir5 -0.00495 -0.00307 0.00343
Ir6 0.00125 -0.00104 -0.00086
Ir7 -0.00216 0.00083 0.00084
Ir8 0.00048 0.00127 -0.00594
Pt1 0.00032 -0.00024 0.00175
Pt2 0.00114 0.00136 -0.00328
Pt3 -0.00014 0.00031 0.00227
Pt4 0.00135 -0.00104 -0.00171
Pt5 -0.00053 -0.00016 0.00170
Pt6 -0.00068 0.00113 -0.00284
Pt7 0.00032 0.00004 0.00248
Pt8 -0.00112 -0.00040 -0.00221

Fe5 moved by -0.00208 -0.00265 0.01462
Ti1 0.00283 0.00763 -0.00162
Ti2 -0.00063 0.00010 0.00172
Ti3 0.00145 -0.00798 -0.00088
Ti4 0.00298 -0.00600 -0.00034
Ti5 -0.00188 0.02158 0.01029
Ti6 -0.00182 0.01516 0.01033
Ti7 -0.00110 -0.02803 0.01340
Ti8 -0.00251 -0.01955 0.01305
Fe1 -0.00070 0.00114 -0.00608
Fe2 -0.00171 -0.00045 0.00594
Fe3 0.00229 -0.00188 0.00034
Fe4 0.00202 -0.00307 0.00485
Fe5 0.01472 0.02102 -0.18150
Fe6 -0.00062 -0.00233 0.00432
Fe7 -0.00169 -0.00140 0.00179
Fe8 -0.00189 -0.00171 0.00641
Lu1 0.00084 0.00518 -0.00080
Lu2 0.00010 -0.00053 0.00307
Lu3 0.00060 -0.00026 0.00120
Lu4 0.00046 0.00095 -0.00151
Lu5 0.00039 0.00032 0.00312
Lu6 0.00039 -0.00162 0.00332
Lu7 -0.00057 -0.00049 0.00010
Lu8 -0.00052 0.00189 -0.00066
Ir1 -0.02310 -0.00136 0.03144
Ir2 -0.02761 0.00004 0.03690
Ir3 0.00269 0.00061 0.00241
Ir4 0.00082 0.00058 -0.00293
Ir5 0.01607 -0.00011 0.02300
Ir6 0.02200 0.00047 0.02744
Ir7 -0.00398 -0.00085 0.00117
Ir8 -0.00060 0.00025 -0.00595
Pt1 0.00013 -0.00086 0.00134
Pt2 0.00061 0.00039 -0.00283
Pt3 -0.00086 0.00092 0.00128
Pt4 0.00072 -0.00039 -0.00169
Pt5 -0.00037 -0.00059 0.00131
Pt6 -0.00026 0.00031 -0.00221
Pt7 0.00082 0.00076 0.00180
Pt8 -0.00053 0.00008 -0.00227

Fe5 moved by 0.00208 0.00265 -0.01462
Ti1 0.00297 -0.00065 0.00237
Ti2 0.00003 -0.00007 -0.00424
Ti3 0.00208 0.00049 0.00144
Ti4 0.00266 0.00207 0.00263
Ti5 -0.00262 -0.01259 -0.00812
Ti6 -0.00207 -0.01490 -0.00630
Ti7 -0.00226 0.01853 -0.01800
Ti8 -0.00313 0.02005 -0.01116
Fe1 0.00294 0.00003 0.00191
Fe2 0.00083 0.00063 -0.00381
Fe3 0.00174 -0.00176 0.00159
Fe4 0.00549 0.00397 -0.00406
Fe5 -0.01934 -0.02192 0.17544
Fe6 -0.00009 0.00299 -0.00422
Fe7 -0.00168 0.00112 0.00179
Fe8 -0.00194 0.00130 -0.00315
Lu1 0.00130 -0.00287 0.00285
Lu2 0.00096 0.00003 -0.00560
Lu3 0.00042 -0.00015 0.00121
Lu4 0.00072 -0.00004 -0.00117
Lu5 0.00045 0.00011 -0.00218
Lu6 -0.00044 -0.00072 -0.00273
Lu7 -0.00064 -0.00048 -0.00027
Lu8 -0.00099 0.00142 -0.00104
Ir1 0.02891 0.00116 -0.02172
Ir2 0.02850 -0.00019 -0.03932
Ir3 0.00039 -0.00059 0.00148
Ir4 -0.00113 0.00103 -0.00292
Ir5 -0.02496 0.00151 -0.01654
Ir6 -0.02139 0.00142 -0.03119
Ir7 -0.00036 -0.00143 0.00010
Ir8 0.00162 -0.00007 -0.00466
Pt1 0.00152 0.00024 0.00212
Pt2 0.00180 0.00196 -0.00287
Pt3 -0.00027 -0.00018 0.00233
Pt4 0.00152 -0.00193 -0.00167
Pt5 -0.00165 0.00010 0.00218
Pt6 -0.00129 0.00165 -0.00271
Pt7 0.00062 -0.00019 0.00218
Pt8 -0.00126 -0.00117 -0.00193

Fe6 moved by 0.01500 0.00000 0.00000
Ti1 0.01257 0.00401 0.01394
Ti2 -0.00092 -0.00015 -0.00125
Ti3 0.00136 -0.00365 -0.00154
Ti4 0.01136 -0.00208 -0.00894
Ti5 0.00631 0.00472 -0.00988
Ti6 -0.00235 0.00053 0.00115
Ti7 -0.00189 -0.00404 -0.00198
Ti8 0.00680 -0.00030 0.01234
Fe1 0.00507 -0.00024 -0.00194
Fe2 0.00646 -0.00059 0.00130
Fe3 0.00594 -0.00065 0.00067
Fe4 0.00524 -0.00029 0.00029
Fe5 0.00303 -0.00061 -0.00342
Fe6 -0.06630 0.00097 -0.00653
Fe7 0.00316 0.00053 0.00207
Fe8 -0.00424 0.00056 0.00251
Lu1 0.00050 0.00126 0.00167
Lu2 0.00042 -0.00030 -0.00132
Lu3 0.00030 -0.00009 0.00115
Lu4 0.00106 0.00046 -0.00137
Lu5 0.00059 0.00051 0.00011
Lu6 -0.00008 -0.00113 0.00051
Lu7 -0.00061 -0.00058 -0.00042
Lu8 -0.00086 0.00157 -0.00076
Ir1 0.00771 -0.00033 0.00491
Ir2 -0.00380 -0.00029 0.00029
Ir3 0.00571 -0.00016 0.00219
Ir4 -0.00328 0.00143 -0.00243
Ir5 -0.00842 -0.00082 0.00445
Ir6 0.00500 0.00175 -0.00159
Ir7 -0.00592 -0.00145 0.00103
Ir8 0.00451 -0.00075 -0.00559
Pt1 0.00051 -0.00038 0.00135
Pt2 0.00475 0.00068 -0.00221
Pt3 -0.00133 0.00041 0.00135
Pt4 0.00131 -0.00116 -0.00148
Pt5 -0.00092 -0.00017 0.00175
Pt6 -0.00096 0.00107 -0.00224
Pt7 0.00357 0.00028 0.00183
Pt8 -0.00139 -0.00060 -0.00193

Fe6 moved by -0.01500 0.00000 0.00000
Ti1 -0.00653 0.00285 -0.01281
Ti2 0.00028 0.00021 -0.00124
Ti3 0.00215 -0.00369 0.00204
Ti4 -0.00570 -0.00203 0.01111
Ti5 -0.01109 0.00394 0.01232
Ti6 -0.00137 0.00005 0.00308
Ti7 -0.00147 -0.00466 -0.00328
Ti8 -0.01256 0.00012 -0.01033
Fe1 -0.00261 0.00123 -0.00217
Fe2 -0.00712 0.00060 0.00082
Fe3 -0.00181 -0.00276 0.00125
Fe4 0.00243 0.00133 0.00058
Fe5 -0.00759 -0.00051 -0.00438
Fe6 0.06531 -0.00047 0.00655
Fe7 -0.00670 -0.00062 0.00146
Fe8 0.00014 -0.00079 0.00081
Lu1 0.00154 0.00119 0.00041
Lu2 0.00060 -0.00016 -0.00112
Lu3 0.00069 -0.00035 0.00124
Lu4 0.00008 0.00042 -0.00126
Lu5 0.00027 -0.00005 0.00079
Lu6 0.00007 -0.00119 0.00020
Lu7 -0.00056 -0.00041 0.00022
Lu8 -0.00061 0.00172 -0.00089
Ir1 -0.00022 0.00009 0.00350
Ir2 0.00268 0.00011 -0.00056
Ir3 -0.00265 0.00022 0.00174
Ir4 0.00299 0.00017 -0.00340
Ir5 -0.00154 0.00242 0.00125
Ir6 -0.00300 -0.00001 -0.00086
Ir7 0.00162 -0.00101 0.00013
Ir8 -0.00348 0.00107 -0.00498
Pt1 0.00110 -0.00023 0.00206
Pt2 -0.00234 0.00164 -0.00339
Pt3 0.00019 0.00031 0.00216
Pt4 0.00092 -0.00116 -0.00189
Pt5 -0.00109 -0.00032 0.00171
Pt6 -0.00056 0.00090 -0.00263
Pt7 -0.00210 0.00028 0.00206
Pt8 -0.00039 -0.00049 -0.00229

Fe6 moved by 0.00000 0.01500 0.00000
Ti1 0.00303 0.00615 0.00033
Ti2 0.00027 0.00063 -0.00117
Ti3 0.00157 -0.00769 0.00084
Ti4 0.00316 0.00052 0.00050
Ti5 -0.00259 0.00671 0.00170
Ti6 -0.00173 -0.00219 0.00212
Ti7 -0.00175 -0.00807 -0.00246
Ti8 -0.00270 0.00235 0.00099
Fe1 -0.00458 0.01212 -0.00232
Fe2 0.00027 -0.00287 0.00117
Fe3 0.00799 0.00985 0.00082
Fe4 0.00326 0.00128 0.00021
Fe5 0.00489 0.00923 -0.00370
Fe6 0.00032 -0.10815 0.00055
Fe7 -0.00856 0.00977 0.00188
Fe8 -0.00252 0.00318 0.00160
Lu1 0.00104 -0.00083 0.00090
Lu2 0.00060 -0.00025 -0.00155
Lu3 0.00024 -0.00019 0.00126
Lu4 0.00036 0.00076 -0.00127
Lu5 0.00014 0.00018 0.00087
Lu6 0.00009 -0.00113 0.00076
Lu7 -0.00044 -0.00074 -0.00004
Lu8 -0.00076 0.00189 -0.00127
Ir1 0.00373 0.00094 0.00273
Ir2 0.00111 0.01412 0.01487
Ir3 0.00165 0.00090 0.00351
Ir4 -0.00148 0.01579 -0.01873
Ir5 -0.00667 0.01610 -0.01048
Ir6 0.00042 0.00143 0.00019
Ir7 -0.00236 0.01430 0.01406
Ir8 0.00115 0.00030 -0.00646
Pt1 0.00101 0.00016 0.00187
Pt2 0.00151 0.00061 -0.00315
Pt3 -0.00069 0.00137 0.00182
Pt4 0.00097 -0.00067 -0.00173
Pt5 -0.00107 0.00006 0.00188
Pt6 -0.00089 0.00143 -0.00266
Pt7 0.00076 -0.00004 0.00193
Pt8 -0.00080 0.00060 -0.00233

Fe6 moved by 0.00000 -0.01500 0.00000
Ti1 0.00321 0.00074 0.00092
Ti2 -0.00077 -0.00059 -0.00120
Ti3 0.00210 0.00026 -0.00026
Ti4 0.00288 -0.00461 0.00143
Ti5 -0.00241 0.00194 0.00092
Ti6 -0.00222 0.00276 0.00196
Ti7 -0.00176 -0.00063 -0.00253
Ti8 -0.00339 -0.00251 0.00071
Fe1 0.00752 -0.01168 -0.00184
Fe2 -0.00103 0.00287 0.00102
Fe3 -0.00334 -0.01273 0.00107
Fe4 0.00450 -0.00023 0.00058
Fe5 -0.00994 -0.01094 -0.00401
Fe6 -0.00113 0.10868 -0.00021
Fe7 0.00455 -0.00930 0.00170
Fe8 -0.00145 -0.00345 0.00164
Lu1 0.00111 0.00328 0.00109
Lu2 0.00050 -0.00025 -0.00100
Lu3 0.00083 -0.00021 0.00120
Lu4 0.00086 0.00015 -0.00146
Lu5 0.00065 0.00024 0.00013
Lu6 -0.00018 -0.00122 -0.00019
Lu7 -0.00083 -0.00022 -0.00004
Lu8 -0.00080 0.00144 -0.00050
Ir1 0.00373 -0.00103 0.00561
Ir2 -0.00233 -0.01457 -0.01574
Ir3 0.00145 -0.00096 0.00035
Ir4 0.00110 -0.01391 0.01225
Ir5 -0.00340 -0.01495 0.01683
Ir6 0.00166 0.00055 -0.00262
Ir7 -0.00208 -0.01634 -0.01217
Ir8 -0.00002 -0.00024 -0.00413
Pt1 0.00063 -0.00076 0.00155
Pt2 0.00091 0.00174 -0.00281
Pt3 -0.00049 -0.00065 0.00196
Pt4 0.00128 -0.00164 -0.00169
Pt5 -0.00093 -0.00054 0.00165
Pt6 -0.00067 0.00052 -0.00242
Pt7 0.00070 0.00059 0.00220
Pt8 -0.00102 -0.00170 -0.00187

Fe6 moved by -0.00208 -0.00265 0.01462
Ti1 0.01298 0.00393 0.01650
Ti2 -0.00120 -0.00004 -0.00261
Ti3 -0.00035 -0.00307 0.00176
Ti4 -0.00669 -0.00233 0.01518
Ti5 -0.01362 0.00390 0.01951
Ti6 -0.00340 0.00056 0.00357
Ti7 0.00105 -0.00352 -0.00161
Ti8 0.00471 -0.00053 0.01462
Fe1 0.00153 -0.00073 0.00249
Fe2 -0.00166 0.00069 0.00057
Fe3 0.00053 -0.00444 0.00560
Fe4 0.00320 0.00068 -0.00203
Fe5 -0.00370 -0.00219 0.00045
Fe6 0.00228 0.01965 -0.13892
Fe7 -0.00015 -0.00220 0.00630
Fe8 -0.00239 -0.00081 0.00273
Lu1 0.00142 0.00165 0.00179
Lu2 0.00087 -0.00049 -0.00227
Lu3 0.00019 -0.00025 0.00025
Lu4 0.00080 0.00069 -0.00224
Lu5 0.00091 0.00027 -0.00050
Lu6 -0.00040 -0.00151 -0.00033
Lu7 -0.00012 -0.00057 -0.00107
Lu8 -0.00105 0.00188 -0.00212
Ir1 0.00283 -0.00438 0.00392
Ir2 0.00217 0.01560 0.00944
Ir3 0.00041 0.00380 0.00088
Ir4 0.00295 -0.01989 0.01202
Ir5 -0.00415 -0.02128 0.01597
Ir6 0.00170 0.00468 -0.00133
Ir7 -0.00279 0.01456 0.00824
Ir8 0.00116 -0.00379 -0.00511
Pt1 0.00062 -0.00042 0.00248
Pt2 0.00118 0.00098 0.00351
Pt3 -0.00015 0.00022 0.00488
Pt4 0.00129 -0.00121 -0.00184
Pt5 -0.00110 -0.00034 0.00166
Pt6 -0.00090 0.00073 0.00086
Pt7 -0.00018 0.00039 0.00689
Pt8 -0.00078 -0.00091 0.00000

Fe6 moved by 0.00208 0.00265 -0.01462
Ti1 -0.00643 0.00296 -0.01467
Ti2 0.00064 0.00007 0.00020
Ti3 0.00406 -0.00428 -0.00111
Ti4 0.01283 -0.00176 -0.01353
Ti5 0.00825 0.00475 -0.01632
Ti6 -0.00048 0.00001 0.00041
Ti7 -0.00457 -0.00514 -0.00337
Ti8 -0.01085 0.00035 -0.01312
Fe1 0.00097 0.00181 -0.00668
Fe2 0.00089 -0.00071 0.00144
Fe3 0.00367 0.00092 -0.00373
Fe4 0.00453 0.00036 0.00284
Fe5 -0.00099 0.00103 -0.00816
Fe6 -0.00297 -0.01921 0.13855
Fe7 -0.00347 0.00217 -0.00277
Fe8 -0.00157 0.00055 0.00049
Lu1 0.00069 0.00077 0.00013
Lu2 0.00018 0.00001 -0.00020
Lu3 0.00085 -0.00017 0.00217
Lu4 0.00037 0.00022 -0.00042
Lu5 -0.00008 0.00015 0.00145
Lu6 0.00037 -0.00084 0.00099
Lu7 -0.00113 -0.00041 0.00093
Lu8 -0.00044 0.00144 0.00039
Ir1 0.00463 0.00416 0.00440
Ir2 -0.00345 -0.01629 -0.00959
Ir3 0.00268 -0.00373 0.00297
Ir4 -0.00353 0.02258 -0.01828
Ir5 -0.00573 0.02195 -0.00980
Ir6 0.00032 -0.00291 -0.00099
Ir7 -0.00147 -0.01664 -0.00701
Ir8 -0.00010 0.00408 -0.00533
Pt1 0.00101 -0.00017 0.00093
Pt2 0.00122 0.00137 -0.00925
Pt3 -0.00103 0.00051 -0.00130
Pt4 0.00093 -0.00110 -0.00155
Pt5 -0.00089 -0.00014 0.00183
Pt6 -0.00064 0.00122 -0.00580
Pt7 0.00172 0.00018 -0.00291
Pt8 -0.00101 -0.00020 -0.00421

Fe7 moved by 0.01500 0.00000 0.00000
Ti1 0.00376 0.00357 -0.00013
Ti2 -0.00185 0.00015 -0.00143
Ti3 0.00363 -0.00382 -0.00009
Ti4 0.00296 -0.00183 0.00176
Ti5 -0.00351 0.00440 0.00042
Ti6 -0.00379 0.00028 0.00247
Ti7 -0.00346 -0.00446 -0.00314
Ti8 -0.00450 0.00014 0.00184
Fe1 0.00213 0.00085 -0.00190
Fe2 0.00437 0.00604 0.00039
Fe3 0.01499 -0.00180 0.00098
Fe4 0.01076 -0.00641 0.00041
Fe5 -0.00273 -0.00055 -0.00395
Fe6 0.00466 -0.00642 0.00126
Fe7 -0.12083 -0.00024 0.00315
Fe8 0.00428 0.00724 0.00209
Lu1 0.00236 0.00136 0.00136
Lu2 -0.00003 -0.00008 -0.00119
Lu3 0.00280 -0.00030 0.00096
Lu4 0.00202 0.00029 -0.00110
Lu5 0.00063 0.00010 0.00041
Lu6 0.00000 -0.00124 0.00040
Lu7 -0.00135 -0.00038 -0.00011
Lu8 -0.00135 0.00171 -0.00079
Ir1 0.00502 0.00057 0.00432
Ir2 0.00011 -0.00058 -0.00090
Ir3 0.02062 -0.00051 -0.02283
Ir4 0.01963 0.00089 -0.03076
Ir5 -0.00333 -0.00013 0.00317
Ir6 0.00190 0.00099 -0.00143
Ir7 0.01749 -0.00047 0.02686
Ir8 0.01846 0.00023 0.01924
Pt1 0.00120 -0.00119 0.00195
Pt2 0.00172 0.00034 -0.00236
Pt3 -0.00050 0.00095 0.00181
Pt4 0.00158 -0.00035 -0.00152
Pt5 -0.00056 0.00071 0.00133
Pt6 -0.00016 0.00176 -0.00268
Pt7 0.00109 -0.00054 0.00175
Pt8 -0.00025 -0.00132 -0.00196

Fe7 moved by -0.01500 0.00000 0.00000
Ti1 0.00209 0.00329 0.00127
Ti2 0.00127 -0.00010 -0.00096
Ti3 -0.00002 -0.00359 0.00091
Ti4 0.00260 -0.00230 0.00029
Ti5 -0.00107 0.00449 0.00183
Ti6 -0.00008 0.00008 0.00152
Ti7 -0.00001 -0.00446 -0.00174
Ti8 -0.00106 -0.00010 0.00031
Fe1 0.00015 0.00029 -0.00228
Fe2 -0.00545 -0.00628 0.00171
Fe3 -0.01103 -0.00179 0.00089
Fe4 -0.00359 0.00786 0.00040
Fe5 -0.00170 -0.00038 -0.00376
Fe6 -0.00520 0.00668 -0.00116
Fe7 0.11741 -0.00012 0.00029
Fe8 -0.00774 -0.00709 0.00111
Lu1 -0.00026 0.00110 0.00048
Lu2 0.00108 -0.00041 -0.00134
Lu3 -0.00179 -0.00013 0.00154
Lu4 -0.00084 0.00063 -0.00165
Lu5 0.00021 0.00034 0.00059
Lu6 -0.00004 -0.00109 0.00021
Lu7 0.00014 -0.00060 0.00002
Lu8 -0.00015 0.00161 -0.00097
Ir1 0.00248 -0.00072 0.00390
Ir2 -0.00122 0.00038 0.00083
Ir3 -0.01840 0.00049 0.02795
Ir4 -0.01912 0.00065 0.02377
Ir5 -0.00676 0.00156 0.00243
Ir6 0.00009 0.00087 -0.00084
Ir7 -0.02099 -0.00184 -0.02438
Ir8 -0.01815 -0.00014 -0.03092
Pt1 0.00041 0.00058 0.00157
Pt2 0.00071 0.00201 -0.00345
Pt3 -0.00068 -0.00022 0.00188
Pt4 0.00068 -0.00197 -0.00198
Pt5 -0.00143 -0.00120 0.00221
Pt6 -0.00139 0.00020 -0.00236
Pt7 0.00039 0.00111 0.00230
Pt8 -0.00155 0.00024 -0.00237

Fe7 moved by 0.00000 0.01500 0.00000
Ti1 0.00316 0.00480 -0.00278
Ti2 -0.00030 0.00053 -0.00096
Ti3 0.00163 -0.00242 0.00376
Ti4 0.00305 -0.00098 0.00312
Ti5 -0.00261 0.01928 -0.01140
Ti6 -0.00174 0.01353 -0.01015
Ti7 -0.00145 0.00999 0.00936
Ti8 -0.00276 0.01327 0.01473
Fe1 0.00125 0.00133 -0.00226
Fe2 -0.00125 0.00941 0.00085
Fe3 0.00205 -0.00698 0.00068
Fe4 -0.00075 0.01383 0.00032
Fe5 -0.00220 0.00624 -0.00394
Fe6 0.00033 0.00946 -0.00033
Fe7 -0.00172 -0.11036 0.00081
Fe8 0.00205 0.01278 0.00180
Lu1 0.00090 0.00105 -0.00052
Lu2 0.00050 0.00009 -0.00111
Lu3 0.00057 -0.00065 0.00062
Lu4 0.00068 0.00003 -0.00125
Lu5 0.00043 0.00029 0.00073
Lu6 0.00000 -0.00079 0.00050
Lu7 -0.00069 -0.00109 -0.00051
Lu8 -0.00082 0.00093 -0.00114
Ir1 0.00395 -0.00225 0.00448
Ir2 -0.00045 -0.00180 -0.00060
Ir3 0.00153 0.00328 0.00228
Ir4 -0.00027 0.00385 -0.00283
Ir5 -0.00525 -0.00133 0.00330
Ir6 0.00104 -0.00089 -0.00181
Ir7 -0.00223 0.00200 0.00098
Ir8 0.00066 0.00313 -0.00534
Pt1 0.00041 -0.00040 0.00169
Pt2 0.00098 0.00108 -0.00300
Pt3 -0.00027 0.00040 0.00215
Pt4 0.00156 -0.00125 -0.00166
Pt5 -0.00061 -0.00030 0.00165
Pt6 -0.00052 0.00089 -0.00250
Pt7 0.00042 0.00053 0.00245
Pt8 -0.00128 -0.00057 -0.00211

Fe7 moved by 0.00000 -0.01500 0.00000
Ti1 0.00267 0.00208 0.00382
Ti2 -0.00028 -0.00048 -0.00147
Ti3 0.00197 -0.00499 -0.00297
Ti4 0.00251 -0.00309 -0.00097
Ti5 -0.00194 -0.01091 0.01410
Ti6 -0.00211 -0.01281 0.01380
Ti7 -0.00200 -0.01846 -0.01388
Ti8 -0.00279 -0.01364 -0.01306
Fe1 0.00101 -0.00001 -0.00190
Fe2 0.00011 -0.01007 0.00131
Fe3 0.00195 0.00329 0.00120
Fe4 0.00797 -0.01189 0.00045
Fe5 -0.00223 -0.00718 -0.00379
Fe6 -0.00082 -0.00960 0.00052
Fe7 -0.00162 0.10964 0.00270
Fe8 -0.00559 -0.01217 0.00138
Lu1 0.00120 0.00134 0.00240
Lu2 0.00054 -0.00059 -0.00139
Lu3 0.00045 0.00023 0.00171
Lu4 0.00048 0.00088 -0.00136
Lu5 0.00041 0.00014 0.00025
Lu6 -0.00003 -0.00156 0.00014
Lu7 -0.00053 0.00012 0.00035
Lu8 -0.00067 0.00239 -0.00058
Ir1 0.00356 0.00209 0.00382
Ir2 -0.00070 0.00164 0.00043
Ir3 0.00151 -0.00328 0.00162
Ir4 -0.00002 -0.00222 -0.00300
Ir5 -0.00483 0.00276 0.00240
Ir6 0.00099 0.00279 -0.00054
Ir7 -0.00208 -0.00429 0.00033
Ir8 0.00035 -0.00293 -0.00524
Pt1 0.00122 -0.00020 0.00180
Pt2 0.00143 0.00126 -0.00278
Pt3 -0.00089 0.00032 0.00150
Pt4 0.00068 -0.00106 -0.00178
Pt5 -0.00140 -0.00017 0.00185
Pt6 -0.00103 0.00105 -0.00250
Pt7 0.00106 0.00002 0.00154
Pt8 -0.00050 -0.00050 -0.00217

Fe7 moved by -0.00208 -0.00265 0.01462
Ti1 0.00279 -0.00047 -0.00018
Ti2 -0.00011 0.00006 -0.00160
Ti3 0.00152 -0.00066 -0.00193
Ti4 0.00275 0.00170 -0.00079
Ti5 -0.00203 -0.01637 0.01197
Ti6 -0.00185 -0.01938 0.01443
Ti7 -0.00144 0.01104 0.00453
Ti8 -0.00240 0.01516 0.00872
Fe1 0.00103 0.00057 -0.00326
Fe2 -0.00131 -0.00266 0.00621
Fe3 0.00023 -0.00030 -0.00158
Fe4 0.00367 -0.00112 0.00560
Fe5 -0.00219 -0.00159 -0.00384
Fe6 -0.00084 -0.00053 0.00461
Fe7 0.01624 0.01843 -0.19175
Fe8 -0.00337 -0.00353 0.00645
Lu1 0.00086 -0.00275 -0.00026
Lu2 0.00054 -0.00042 -0.00135
Lu3 0.00005 -0.00021 0.00595
Lu4 0.00029 0.00047 0.00287
Lu5 0.00043 0.00023 0.00032
Lu6 0.00002 -0.00111 0.00043
Lu7 -0.00047 -0.00053 0.00408
Lu8 -0.00047 0.00191 0.00233
Ir1 0.00433 0.00016 0.00460
Ir2 0.00050 0.00040 0.00013
Ir3 -0.02866 -0.00016 0.03893
Ir4 -0.02789 0.00010 0.03437
Ir5 -0.00607 0.00115 0.00315
Ir6 -0.00030 0.00121 -0.00104
Ir7 0.02189 -0.00145 0.02947
Ir8 0.02210 0.00005 0.02429
Pt1 0.00024 0.00026 0.00091
Pt2 0.00051 0.00213 -0.00331
Pt3 -0.00108 -0.00015 0.00149
Pt4 0.00038 -0.00205 -0.00202
Pt5 -0.00047 0.00008 0.00101
Pt6 -0.00023 0.00173 -0.00298
Pt7 0.00111 -0.00022 0.00159
Pt8 -0.00033 -0.00125 -0.00251

Fe7 moved by 0.00208 0.00265 -0.01462
Ti1 0.00298 0.00720 0.00098
Ti2 -0.00049 -0.00001 -0.00086
Ti3 0.00203 -0.00662 0.00242
Ti4 0.00287 -0.00594 0.00315
Ti5 -0.00245 0.02442 -0.00957
Ti6 -0.00207 0.02067 -0.01068
Ti7 -0.00198 -0.01950 -0.00951
Ti8 -0.00321 -0.01564 -0.00657
Fe1 0.00122 0.00069 -0.00087
Fe2 0.00042 0.00249 -0.00398
Fe3 0.00376 -0.00327 0.00349
Fe4 0.00389 0.00230 -0.00483
Fe5 -0.00225 0.00064 -0.00390
Fe6 0.00014 0.00085 -0.00439
Fe7 -0.01964 -0.01859 0.19584
Fe8 -0.00047 0.00349 -0.00325
Lu1 0.00128 0.00530 0.00227
Lu2 0.00052 -0.00007 -0.00115
Lu3 0.00095 -0.00021 -0.00352
Lu4 0.00089 0.00044 -0.00556
Lu5 0.00042 0.00022 0.00060
Lu6 -0.00007 -0.00123 0.00024
Lu7 -0.00073 -0.00046 -0.00420
Lu8 -0.00104 0.00140 -0.00409
Ir1 0.00315 -0.00033 0.00379
Ir2 -0.00163 -0.00061 -0.00041
Ir3 0.02959 0.00020 -0.03316
Ir4 0.02964 0.00141 -0.04226
Ir5 -0.00395 0.00025 0.00262
Ir6 0.00229 0.00066 -0.00141
Ir7 -0.02476 -0.00080 -0.02715
Ir8 -0.02245 0.00005 -0.03609
Pt1 0.00140 -0.00085 0.00253
Pt2 0.00189 0.00022 -0.00240
Pt3 -0.00007 0.00085 0.00212
Pt4 0.00185 -0.00027 -0.00138
Pt5 -0.00155 -0.00056 0.00247
Pt6 -0.00129 0.00022 -0.00197
Pt7 0.00034 0.00076 0.00238
Pt8 -0.00145 0.00017 -0.00172

Fe8 moved by 0.01500 0.00000 0.00000
Ti1 0.00362 0.00362 -0.00133
Ti2 0.00003 0.00024 -0.00097
Ti3 0.01205 -0.00417 0.01428
Ti4 0.00374 -0.00223 0.00256
Ti5 -0.00316 0.00423 0.00272
Ti6 0.00802 0.00039 0.01330
Ti7 0.01208 -0.00525 -0.01691
Ti8 -0.00411 -0.00010 -0.00028
Fe1 0.00292 -0.00410 -0.00194
Fe2 0.00112 0.00065 0.00164
Fe3 0.00434 0.00250 0.00139
Fe4 0.01405 0.00110 -0.00266
Fe5 0.00366 -0.00408 -0.00364
Fe6 -0.00265 -0.00030 -0.00071
Fe7 0.00405 0.00342 0.00184
Fe8 -0.09053 -0.00137 0.01272
Lu1 0.01977 0.00119 -0.02269
Lu2 0.00109 -0.00027 -0.00151
Lu3 0.00092 -0.00036 0.00139
Lu4 0.00064 0.00044 -0.00181
Lu5 0.00004 0.00013 0.00044
Lu6 -0.00042 -0.00146 0.00025
Lu7 -0.00059 -0.00045 0.00023
Lu8 -0.00109 0.00197 -0.00058
Ir1 0.00794 -0.00030 0.00436
Ir2 -0.00058 -0.00190 0.00037
Ir3 0.00617 0.00045 0.00145
Ir4 -0.00012 0.00270 -0.00217
Ir5 -0.00865 0.00496 0.00421
Ir6 0.00402 -0.00004 -0.00159
Ir7 -0.00506 -0.00357 0.00142
Ir8 0.00362 0.00101 -0.00568
Pt1 0.00017 -0.00025 0.00202
Pt2 0.00154 0.00120 -0.00322
Pt3 -0.00125 0.00038 0.00206
Pt4 0.00460 -0.00103 -0.00175
Pt5 0.00014 -0.00036 0.00442
Pt6 -0.00169 0.00104 -0.00220
Pt7 0.00086 0.00032 0.00196
Pt8 -0.00133 -0.00041 -0.00334

Fe8 moved by -0.01500 0.00000 0.00000
Ti1 0.00223 0.00326 0.00210
Ti2 -0.00057 -0.00022 -0.00148
Ti3 -0.00785 -0.00327 -0.01306
Ti4 0.00192 -0.00186 -0.00026
Ti5 -0.00148 0.00445 -0.00054
Ti6 -0.01235 0.00020 -0.00979
Ti7 -0.01624 -0.00340 0.01275
Ti8 -0.00157 -0.00010 0.00247
Fe1 -0.00042 0.00533 -0.00218
Fe2 -0.00185 -0.00061 0.00049
Fe3 -0.00009 -0.00617 0.00053
Fe4 -0.00692 -0.00006 0.00354
Fe5 -0.00859 0.00362 -0.00404
Fe6 0.00173 0.00077 0.00094
Fe7 -0.00798 -0.00423 0.00173
Fe8 0.08790 0.00107 -0.00949
Lu1 -0.01705 0.00125 0.02374
Lu2 -0.00001 -0.00023 -0.00100
Lu3 0.00012 -0.00005 0.00104
Lu4 0.00053 0.00048 -0.00088
Lu5 0.00077 0.00028 0.00052
Lu6 0.00036 -0.00090 0.00042
Lu7 -0.00064 -0.00051 -0.00036
Lu8 -0.00043 0.00136 -0.00113
Ir1 -0.00041 0.00023 0.00400
Ir2 -0.00057 0.00154 -0.00047
Ir3 -0.00305 -0.00055 0.00239
Ir4 -0.00020 -0.00092 -0.00349
Ir5 -0.00157 -0.00377 0.00133
Ir6 -0.00200 0.00197 -0.00085
Ir7 0.00051 0.00160 -0.00033
Ir8 -0.00253 -0.00088 -0.00493
Pt1 0.00145 -0.00035 0.00146
Pt2 0.00090 0.00114 -0.00251
Pt3 0.00012 0.00034 0.00156
Pt4 -0.00231 -0.00128 -0.00167
Pt5 -0.00215 -0.00012 -0.00087
Pt6 0.00014 0.00092 -0.00281
Pt7 0.00059 0.00024 0.00205
Pt8 -0.00047 -0.00068 -0.00087

Fe8 moved by 0.00000 0.01500 0.00000
Ti1 0.00302 -0.00019 0.00030
Ti2 -0.00070 0.00035 -0.00130
Ti3 0.00253 -0.00041 0.00134
Ti4 0.00269 -0.00444 0.00108
Ti5 -0.00214 0.00050 0.00125
Ti6 -0.00212 0.00246 0.00168
Ti7 -0.00251 -0.00303 -0.00182
Ti8 -0.00269 -0.00369 0.00107
Fe1 0.00473 0.00586 -0.00217
Fe2 0.00036 0.00088 0.00125
Fe3 -0.00165 0.00221 0.00079
Fe4 0.00343 -0.00449 0.00049
Fe5 -0.01009 0.01273 -0.00412
Fe6 0.00026 0.00355 0.00010
Fe7 0.00508 0.01190 0.00150
Fe8 -0.00302 -0.08742 0.00104
Lu1 0.00097 0.00138 0.00128
Lu2 0.00011 -0.00006 -0.00119
Lu3 0.00081 0.00003 0.00142
Lu4 0.00115 0.00053 -0.00129
Lu5 0.00073 -0.00005 0.00018
Lu6 0.00024 -0.00071 0.00030
Lu7 -0.00096 -0.00032 0.00014
Lu8 -0.00105 0.00181 -0.00096
Ir1 0.00297 0.00025 0.00555
Ir2 -0.00030 0.00938 -0.00905
Ir3 0.00204 0.00098 0.00061
Ir4 -0.00078 0.00942 0.00484
Ir5 -0.00134 0.01789 0.01711
Ir6 0.00090 0.00222 -0.00177
Ir7 -0.00359 0.01640 -0.01287
Ir8 0.00043 0.00131 -0.00453
Pt1 0.00063 -0.00016 0.00160
Pt2 0.00115 0.00141 -0.00285
Pt3 -0.00046 0.00093 0.00186
Pt4 0.00090 -0.00158 -0.00200
Pt5 -0.00076 -0.00052 0.00173
Pt6 -0.00052 0.00241 -0.00231
Pt7 0.00054 0.00041 0.00214
Pt8 -0.00097 -0.00021 -0.00236

Fe8 moved by 0.00000 -0.01500 0.00000
Ti1 0.00289 0.00710 0.00053
Ti2 0.00022 -0.00030 -0.00105
Ti3 0.00162 -0.00702 -0.00020
Ti4 0.00296 0.00035 0.00120
Ti5 -0.00252 0.00817 0.00092
Ti6 -0.00221 -0.00187 0.00194
Ti7 -0.00143 -0.00565 -0.00287
Ti8 -0.00300 0.00350 0.00114
Fe1 -0.00204 -0.00413 -0.00200
Fe2 -0.00118 -0.00087 0.00089
Fe3 0.00606 -0.00635 0.00111
Fe4 0.00452 0.00553 0.00042
Fe5 0.00488 -0.01284 -0.00353
Fe6 -0.00109 -0.00308 0.00009
Fe7 -0.00926 -0.01305 0.00213
Fe8 -0.00060 0.08720 0.00156
Lu1 0.00142 0.00107 0.00057
Lu2 0.00100 -0.00043 -0.00137
Lu3 0.00027 -0.00048 0.00104
Lu4 0.00008 0.00038 -0.00144
Lu5 0.00006 0.00048 0.00078
Lu6 -0.00034 -0.00162 0.00031
Lu7 -0.00031 -0.00067 -0.00024
Lu8 -0.00051 0.00149 -0.00080
Ir1 0.00448 -0.00053 0.00281
Ir2 -0.00081 -0.00925 0.00838
Ir3 0.00105 -0.00089 0.00325
Ir4 0.00050 -0.00809 -0.01104
Ir5 -0.00855 -0.01610 -0.01079
Ir6 0.00115 -0.00047 -0.00070
Ir7 -0.00071 -0.01906 0.01479
Ir8 0.00068 -0.00101 -0.00611
Pt1 0.00102 -0.00045 0.00195
Pt2 0.00128 0.00093 -0.00290
Pt3 -0.00070 -0.00021 0.00173
Pt4 0.00131 -0.00073 -0.00166
Pt5 -0.00124 0.00003 0.00193
Pt6 -0.00107 -0.00044 -0.00259
Pt7 0.00092 0.00015 0.00186
Pt8 -0.00082 -0.00087 -0.00201

Fe8 moved by -0.00208 -0.00265 0.01462
Ti1 0.00108 0.00409 0.00244
Ti2 -0.00120 0.00006 -0.00224
Ti3 0.01162 -0.00513 0.01633
Ti4 0.00449 -0.00173 0.00172
Ti5 0.00025 0.00466 0.00203
Ti6 0.00189 0.00009 0.01315
Ti7 -0.01785 -0.00380 0.02170
Ti8 -0.00435 0.00058 0.00239
Fe1 0.00126 0.00225 0.00184
Fe2 -0.00065 -0.00035 -0.00157
Fe3 0.00337 -0.00487 0.00500
Fe4 0.00567 0.00135 -0.00076
Fe5 -0.00233 -0.00207 0.00090
Fe6 0.00058 -0.00029 0.00147
Fe7 -0.00343 -0.00270 0.00679
Fe8 0.02117 0.01535 -0.13796
Lu1 -0.02124 0.00124 0.02806
Lu2 0.00074 -0.00010 -0.00185
Lu3 -0.00013 -0.00018 -0.00019
Lu4 0.00100 0.00026 -0.00212
Lu5 0.00080 0.00019 -0.00059
Lu6 -0.00030 -0.00090 -0.00109
Lu7 -0.00008 -0.00033 -0.00137
Lu8 -0.00120 0.00136 -0.00173
Ir1 0.00270 0.00469 0.00315
Ir2 -0.00319 -0.01148 0.00798
Ir3 -0.00002 -0.00470 0.00141
Ir4 -0.00293 0.00890 0.00208
Ir5 -0.00188 0.01432 0.01009
Ir6 0.00087 -0.00324 -0.00143
Ir7 0.00030 -0.02148 0.01228
Ir8 0.00076 0.00362 -0.00587
Pt1 0.00089 -0.00036 0.00486
Pt2 0.00119 0.00097 -0.00282
Pt3 -0.00045 0.00020 0.00233
Pt4 0.00036 -0.00084 0.00515
Pt5 0.00071 -0.00010 0.00562
Pt6 -0.00058 0.00068 -0.00104
Pt7 0.00085 0.00012 0.00225
Pt8 -0.00078 -0.00042 0.00164

Fe8 moved by 0.00208 0.00265 -0.01462
Ti1 0.00485 0.00281 -0.00159
Ti2 0.00068 0.00000 -0.00018
Ti3 -0.00735 -0.00229 -0.01505
Ti4 0.00113 -0.00238 0.00051
Ti5 -0.00490 0.00405 0.00015
Ti6 -0.00613 0.00050 -0.00974
Ti7 0.01325 -0.00480 -0.02517
Ti8 -0.00129 -0.00083 -0.00024
Fe1 0.00115 -0.00088 -0.00607
Fe2 -0.00010 0.00038 0.00375
Fe3 0.00079 0.00113 -0.00313
Fe4 0.00224 -0.00031 0.00143
Fe5 -0.00220 0.00099 -0.00862
Fe6 -0.00145 0.00077 -0.00123
Fe7 -0.00018 0.00235 -0.00321
Fe8 -0.02565 -0.01534 0.14072
Lu1 0.02439 0.00116 -0.02702
Lu2 0.00031 -0.00038 -0.00065
Lu3 0.00120 -0.00025 0.00263
Lu4 0.00018 0.00065 -0.00054
Lu5 0.00000 0.00023 0.00154
Lu6 0.00026 -0.00143 0.00175
Lu7 -0.00117 -0.00066 0.00124
Lu8 -0.00031 0.00195 0.00004
Ir1 0.00471 -0.00478 0.00519
Ir2 0.00214 0.01199 -0.00857
Ir3 0.00308 0.00463 0.00242
Ir4 0.00265 -0.00756 -0.00786
Ir5 -0.00809 -0.01279 -0.00436
Ir6 0.00112 0.00520 -0.00093
Ir7 -0.00458 0.01849 -0.01063
Ir8 0.00032 -0.00350 -0.00466
Pt1 0.00073 -0.00025 -0.00144
Pt2 0.00122 0.00138 -0.00290
Pt3 -0.00070 0.00054 0.00122
Pt4 0.00184 -0.00149 -0.00857
Pt5 -0.00278 -0.00038 -0.00208
Pt6 -0.00098 0.00125 -0.00391
Pt7 0.00061 0.00044 0.00173
Pt8 -0.00098 -0.00066 -0.00590

Lu1 moved by 0.01500 0.00000 0.00000
Ti1 0.00306 0.00347 0.00070
Ti2 0.00057 -0.00001 -0.00108
Ti3 0.00145 -0.00375 0.00077
Ti4 -0.00106 -0.00199 0.00062
Ti5 -0.00360 0.00431 0.00155
Ti6 0.04142 0.00027 0.00152
Ti7 -0.00157 -0.00433 -0.00180
Ti8 0.00432 -0.00010 0.00074
Fe1 -0.00234 0.00048 -0.00223
Fe2 -0.00060 0.00005 0.00048
Fe3 -0.00093 -0.00171 0.00083
Fe4 0.02151 0.00069 0.02111
Fe5 -0.00107 -0.00032 -0.00389
Fe6 -0.00097 0.00020 0.00040
Fe7 -0.00038 -0.00028 0.00174
Fe8 0.01627 -0.00035 -0.01898
Lu1 -0.19068 0.00117 0.00349
Lu2 -0.00326 -0.00019 -0.00131
Lu3 0.00037 -0.00021 -0.00120
Lu4 -0.00305 0.00039 -0.00143
Lu5 0.00007 0.00022 0.00067
Lu6 0.00382 -0.00123 -0.00002
Lu7 -0.00183 -0.00047 0.00249
Lu8 0.00323 0.00173 -0.00104
Ir1 0.00430 -0.00073 0.00455
Ir2 0.01627 -0.01967 0.00247
Ir3 0.00168 0.00069 0.00173
Ir4 0.01741 0.02103 -0.00023
Ir5 -0.00472 0.00125 0.00210
Ir6 0.01835 0.02095 -0.00326
Ir7 -0.00198 -0.00168 0.00033
Ir8 0.01856 -0.02054 -0.00742
Pt1 0.02338 -0.00030 0.03173
Pt2 0.00073 0.00111 -0.00336
Pt3 -0.00114 0.00037 0.00088
Pt4 0.00056 -0.00107 -0.00186
Pt5 0.02334 -0.00027 -0.03044
Pt6 -0.00076 0.00103 -0.00228
Pt7 0.00018 0.00028 0.00338
Pt8 -0.00091 -0.00059 -0.00239

Lu1 moved by -0.01500 0.00000 0.00000
Ti1 0.00277 0.00340 0.00011
Ti2 -0.00116 0.00004 -0.00136
Ti3 0.00214 -0.00365 -0.00005
Ti4 0.00662 -0.00210 0.00163
Ti5 -0.00094 0.00435 0.00063
Ti6 -0.04531 0.00029 0.00276
Ti7 -0.00189 -0.00436 -0.00311
Ti8 -0.00987 -0.00008 0.00149
Fe1 0.00459 0.00055 -0.00211
Fe2 -0.00010 -0.00005 0.00171
Fe3 0.00491 -0.00174 0.00089
Fe4 -0.01351 0.00035 -0.01979
Fe5 -0.00337 -0.00066 -0.00380
Fe6 0.00007 0.00028 -0.00018
Fe7 -0.00300 0.00002 0.00185
Fe8 -0.02055 0.00010 0.02268
Lu1 0.19278 0.00132 -0.00040
Lu2 0.00430 -0.00035 -0.00109
Lu3 0.00062 -0.00022 0.00357
Lu4 0.00422 0.00056 -0.00114
Lu5 0.00077 0.00021 0.00028
Lu6 -0.00386 -0.00106 0.00065
Lu7 0.00064 -0.00051 -0.00266
Lu8 -0.00473 0.00153 -0.00070
Ir1 0.00321 0.00054 0.00382
Ir2 -0.01804 0.02043 -0.00269
Ir3 0.00143 -0.00066 0.00214
Ir4 -0.01835 -0.02037 -0.00557
Ir5 -0.00534 0.00014 0.00364
Ir6 -0.01570 -0.01814 0.00087
Ir7 -0.00240 -0.00056 0.00095
Ir8 -0.01687 0.01977 -0.00312
Pt1 -0.02232 -0.00031 -0.02944
Pt2 0.00170 0.00126 -0.00235
Pt3 0.00000 0.00035 0.00274
Pt4 0.00169 -0.00126 -0.00156
Pt5 -0.02473 -0.00022 0.03272
Pt6 -0.00079 0.00093 -0.00268
Pt7 0.00126 0.00027 0.00061
Pt8 -0.00089 -0.00049 -0.00188

Lu1 moved by 0.00000 0.01500 0.00000
Ti1 0.00293 0.00410 0.00049
Ti2 -0.00033 0.00025 -0.00116
Ti3 0.00180 -0.00318 0.00035
Ti4 0.00269 0.00190 0.00106
Ti5 -0.00223 0.00418 0.00087
Ti6 -0.00189 -0.00604 0.00205
Ti7 -0.00169 -0.00491 -0.00247
Ti8 -0.00275 0.01463 0.00083
Fe1 0.00113 0.02053 0.01991
Fe2 -0.00036 -0.00228 0.00110
Fe3 0.00195 0.01615 -0.01945
Fe4 0.00373 0.00069 0.00037
Fe5 -0.00230 -0.00067 0.00029
Fe6 -0.00040 -0.00181 0.00016
Fe7 -0.00155 -0.00025 -0.00231
Fe8 -0.00197 0.00003 0.00162
Lu1 0.00101 -0.16053 -0.00062
Lu2 0.00052 0.00701 -0.01528
Lu3 0.00049 -0.00019 0.00130
Lu4 0.00055 0.00769 0.01247
Lu5 0.00045 0.00025 0.00040
Lu6 0.00006 -0.00288 -0.00164
Lu7 -0.00059 -0.00047 -0.00004
Lu8 -0.00078 0.00015 0.00120
Ir1 0.00318 -0.00028 0.00389
Ir2 -0.02771 0.02762 -0.00033
Ir3 0.00120 -0.00025 0.00214
Ir4 0.02644 0.02820 -0.00261
Ir5 -0.00449 0.00064 0.00263
Ir6 0.02757 0.02833 -0.00201
Ir7 -0.00188 -0.00114 0.00086
Ir8 -0.02538 0.02695 -0.00432
Pt1 0.00093 -0.00107 0.00185
Pt2 0.00116 0.00119 -0.00306
Pt3 -0.00060 -0.00138 0.00183
Pt4 0.00111 -0.00127 -0.00159
Pt5 -0.00115 -0.00109 0.00191
Pt6 -0.00076 0.00091 -0.00277
Pt7 0.00076 -0.00112 0.00199
Pt8 -0.00086 -0.00065 -0.00189

Lu1 moved by 0.00000 -0.01500 0.00000
Ti1 0.00289 0.00276 0.00039
Ti2 -0.00026 -0.00021 -0.00128
Ti3 0.00178 -0.00421 0.00023
Ti4 0.00287 -0.00597 0.00125
Ti5 -0.00231 0.00446 0.00129
Ti6 -0.00194 0.00659 0.00203
Ti7 -0.00175 -0.00378 -0.00261
Ti8 -0.00280 -0.01475 0.00143
Fe1 0.00111 -0.01890 -0.02340
Fe2 -0.00036 0.00230 0.00102
Fe3 0.00203 -0.02017 0.02193
Fe4 0.00382 0.00034 0.00034
Fe5 -0.00213 -0.00035 -0.00789
Fe6 -0.00047 0.00230 -0.00001
Fe7 -0.00182 0.00005 0.00597
Fe8 -0.00191 -0.00029 0.00150
Lu1 0.00112 0.16302 0.00168
Lu2 0.00053 -0.00742 0.01251
Lu3 0.00055 -0.00024 0.00114
Lu4 0.00062 -0.00685 -0.01540
Lu5 0.00039 0.00018 0.00054
Lu6 -0.00010 0.00046 0.00224
Lu7 -0.00064 -0.00051 -0.00008
Lu8 -0.00072 0.00324 -0.00297
Ir1 0.00431 0.00017 0.00445
Ir2 0.02510 -0.02661 0.00002
Ir3 0.00192 0.00021 0.00174
Ir4 -0.02825 -0.02784 -0.00323
Ir5 -0.00556 0.00083 0.00312
Ir6 -0.02412 -0.02527 -0.00045
Ir7 -0.00250 -0.00119 0.00043
Ir8 0.02791 -0.02803 -0.00628
Pt1 0.00089 0.00047 0.00176
Pt2 0.00126 0.00116 -0.00267
Pt3 -0.00054 0.00210 0.00183
Pt4 0.00113 -0.00104 -0.00181
Pt5 -0.00105 0.00061 0.00174
Pt6 -0.00079 0.00104 -0.00217
Pt7 0.00070 0.00168 0.00203
Pt8 -0.00093 -0.00044 -0.00232

Lu1 moved by -0.00208 -0.00265 0.01462
Ti1 0.00257 0.00341 0.00047
Ti2 -0.00054 0.00008 -0.00121
Ti3 0.00159 -0.00358 0.00028
Ti4 0.00301 -0.00257 0.00013
Ti5 -0.00180 0.00481 0.00154
Ti6 -0.00745 0.00125 -0.00144
Ti7 -0.00133 -0.00436 -0.00366
Ti8 -0.00354 -0.00285 0.00203
Fe1 0.00145 0.01600 0.00778
Fe2 -0.00100 0.00039 0.00206
Fe3 0.00233 -0.02317 0.01805
Fe4 0.02347 0.00073 0.02204
Fe5 -0.00191 0.00097 -0.00609
Fe6 0.00022 0.00052 0.00095
Fe7 -0.00148 -0.00155 0.00104
Fe8 -0.02762 0.00025 0.02930
Lu1 0.02939 0.02883 -0.16762
Lu2 0.00099 -0.01618 0.01604
Lu3 0.00164 -0.00026 0.00522
Lu4 0.00111 0.01378 0.01115
Lu5 0.00044 0.00017 0.00026
Lu6 -0.00058 -0.00922 0.00153
Lu7 -0.00134 -0.00033 0.00288
Lu8 -0.00142 0.01033 -0.00032
Ir1 0.00388 -0.00170 0.00360
Ir2 -0.00034 -0.00104 -0.00129
Ir3 0.00162 0.00130 0.00145
Ir4 -0.01001 -0.00811 -0.00417
Ir5 -0.00517 -0.00113 0.00274
Ir6 -0.00416 -0.00557 -0.00073
Ir7 -0.00233 0.00044 -0.00007
Ir8 0.00493 -0.00284 -0.00518
Pt1 0.02826 -0.00016 0.03164
Pt2 0.00128 0.00046 -0.00451
Pt3 0.00026 0.00067 0.00174
Pt4 0.00095 -0.00063 -0.00333
Pt5 -0.03598 -0.00007 0.04074
Pt6 -0.00080 0.00068 -0.00352
Pt7 0.00012 0.00057 0.00163
Pt8 -0.00073 -0.00040 -0.00311

Lu1 moved by 0.00208 0.00265 -0.01462
Ti1 0.00327 0.00346 0.00026
Ti2 -0.00004 -0.00004 -0.00122
Ti3 0.00203 -0.00380 0.00040
Ti4 0.00257 -0.00151 0.00211
Ti5 -0.00276 0.00386 0.00065
Ti6 0.00364 -0.00066 0.00561
Ti7 -0.00216 -0.00433 -0.00141
Ti8 -0.00202 0.00266 0.00019
Fe1 0.00082 -0.01461 -0.01190
Fe2 0.00031 -0.00037 0.00016
Fe3 0.00171 0.01893 -0.01572
Fe4 -0.01518 0.00035 -0.02077
Fe5 -0.00253 -0.00190 -0.00166
Fe6 -0.00114 -0.00003 -0.00073
Fe7 -0.00193 0.00120 0.00248
Fe8 0.02273 -0.00046 -0.02523
Lu1 -0.02766 -0.02610 0.17163
Lu2 0.00003 0.01616 -0.01902
Lu3 -0.00063 -0.00016 -0.00286
Lu4 0.00003 -0.01316 -0.01401
Lu5 0.00039 0.00026 0.00070
Lu6 0.00057 0.00698 -0.00090
Lu7 0.00013 -0.00065 -0.00305
Lu8 -0.00005 -0.00713 -0.00142
Ir1 0.00363 0.00151 0.00477
Ir2 -0.00070 0.00077 0.00098
Ir3 0.00151 -0.00127 0.00241
Ir4 0.00967 0.00969 -0.00181
Ir5 -0.00491 0.00251 0.00299
Ir6 0.00616 0.00746 -0.00166
Ir7 -0.00207 -0.00267 0.00132
Ir8 -0.00396 0.00312 -0.00545
Pt1 -0.02779 -0.00050 -0.02915
Pt2 0.00114 0.00191 -0.00121
Pt3 -0.00141 0.00005 0.00186
Pt4 0.00127 -0.00169 -0.00008
Pt5 0.03577 -0.00051 -0.03903
Pt6 -0.00075 0.00127 -0.00144
Pt7 0.00134 -0.00001 0.00234
Pt8 -0.00105 -0.00068 -0.00112

Lu2 moved by 0.01500 0.00000 0.00000
Ti1 0.00368 0.00340 0.00059
Ti2 0.00135 0.00352 -0.00430
Ti3 0.00111 -0.00367 0.00137
Ti4 0.00034 -0.00192 0.00124
Ti5 -0.00293 0.00436 0.00121
Ti6 0.00275 0.00026 0.00231
Ti7 -0.00335 -0.00426 -0.00263
Ti8 0.00150 0.00015 0.00062
Fe1 0.00105 0.00045 -0.00236
Fe2 -0.00055 -0.00018 0.00060
Fe3 0.00229 -0.00175 0.00096
Fe4 0.00353 0.00104 -0.00038
Fe5 -0.00081 -0.00054 -0.00412
Fe6 -0.00053 0.00029 0.00046
Fe7 -0.00224 -0.00015 0.00170
Fe8 -0.00146 -0.00058 0.00183
Lu1 -0.00273 0.00125 0.00093
Lu2 -0.16387 0.00120 -0.00629
Lu3 0.00374 -0.00695 -0.00558
Lu4 -0.00666 0.00107 -0.00146
Lu5 0.00355 -0.00669 0.00753
Lu6 0.07306 -0.00122 0.00032
Lu7 0.00201 0.00537 0.00635
Lu8 0.00445 0.00213 -0.00082
Ir1 0.00421 -0.00027 0.00452
Ir2 -0.00069 0.00110 0.00079
Ir3 0.00154 0.00022 0.00188
Ir4 -0.00088 0.00012 -0.00097
Ir5 -0.00623 0.00056 0.00311
Ir6 0.00254 0.00003 -0.00172
Ir7 -0.00311 -0.00101 0.00084
Ir8 -0.00018 0.00108 -0.00713
Pt1 0.01921 0.01862 -0.00249
Pt2 0.00076 0.00132 -0.00292
Pt3 0.01788 -0.01998 -0.00126
Pt4 -0.00207 -0.00138 -0.00178
Pt5 0.01857 -0.02102 0.00599
Pt6 -0.00025 0.00090 -0.00243
Pt7 0.02171 0.02409 0.00770
Pt8 0.00771 -0.00103 -0.00417

Lu2 moved by -0.01500 0.00000 0.00000
Ti1 0.00212 0.00346 0.00024
Ti2 -0.00192 -0.00342 0.00177
Ti3 0.00242 -0.00372 -0.00074
Ti4 0.00522 -0.00221 0.00104
Ti5 -0.00160 0.00431 0.00091
Ti6 -0.00659 0.00029 0.00186
Ti7 -0.00005 -0.00443 -0.00244
Ti8 -0.00703 -0.00029 0.00163
Fe1 0.00118 0.00075 -0.00177
Fe2 -0.00016 0.00019 0.00158
Fe3 0.00169 -0.00186 0.00096
Fe4 0.00417 0.00000 0.00119
Fe5 -0.00363 -0.00043 -0.00362
Fe6 -0.00035 0.00019 -0.00025
Fe7 -0.00113 -0.00011 0.00185
Fe8 -0.00256 0.00032 0.00139
Lu1 0.00482 0.00125 0.00102
Lu2 0.16478 -0.00176 0.00281
Lu3 -0.00272 0.00643 0.00788
Lu4 0.00783 -0.00017 -0.00126
Lu5 -0.00270 0.00721 -0.00668
Lu6 -0.07303 -0.00098 0.00040
Lu7 -0.00323 -0.00643 -0.00660
Lu8 -0.00595 0.00118 -0.00087
Ir1 0.00329 0.00009 0.00387
Ir2 -0.00060 -0.00130 -0.00107
Ir3 0.00155 -0.00021 0.00201
Ir4 0.00066 0.00151 -0.00486
Ir5 -0.00381 0.00087 0.00266
Ir6 -0.00033 0.00183 -0.00066
Ir7 -0.00126 -0.00129 0.00044
Ir8 0.00114 -0.00090 -0.00342
Pt1 -0.01827 -0.02018 0.00619
Pt2 0.00166 0.00104 -0.00279
Pt3 -0.01962 0.02160 0.00516
Pt4 0.00431 -0.00093 -0.00149
Pt5 -0.01988 0.01956 -0.00223
Pt6 -0.00129 0.00106 -0.00252
Pt7 -0.01967 -0.02254 -0.00347
Pt8 -0.00946 -0.00004 -0.00009

Lu2 moved by 0.00000 0.01500 0.00000
Ti1 0.00282 0.00357 0.00074
Ti2 0.00329 0.00411 -0.00717
Ti3 0.00202 -0.00406 -0.00033
Ti4 0.00289 0.00290 0.01387
Ti5 -0.00221 0.00493 0.00098
Ti6 -0.00186 -0.00085 -0.00772
Ti7 -0.00179 -0.00493 -0.00309
Ti8 -0.00303 -0.00108 0.00990
Fe1 0.00120 0.00004 -0.00227
Fe2 -0.00029 0.00027 0.00083
Fe3 0.00189 -0.00142 0.00129
Fe4 0.00371 0.00084 0.00051
Fe5 -0.00231 -0.00077 -0.00424
Fe6 -0.00050 0.00024 -0.00016
Fe7 -0.00152 0.00021 0.00169
Fe8 -0.00203 0.00005 0.00178
Lu1 0.00112 0.00842 -0.01414
Lu2 0.00197 -0.16363 -0.00489
Lu3 -0.00585 0.00669 0.01106
Lu4 -0.00006 0.00950 -0.00172
Lu5 -0.00681 0.00780 -0.00982
Lu6 0.00030 -0.01223 0.00036
Lu7 0.00524 0.00610 0.00925
Lu8 -0.00028 0.01395 -0.00104
Ir1 0.00398 0.00022 0.00430
Ir2 -0.00130 0.00103 0.00058
Ir3 0.00146 0.00002 0.00215
Ir4 -0.00016 -0.00117 -0.00184
Ir5 -0.00501 0.00202 0.00231
Ir6 0.00192 0.00235 -0.00109
Ir7 -0.00172 0.00031 0.00192
Ir8 0.00038 -0.00163 -0.00502
Pt1 0.02380 0.02407 -0.00319
Pt2 0.00114 0.00094 -0.00280
Pt3 -0.02772 0.02959 0.00807
Pt4 0.00107 -0.00142 -0.00149
Pt5 -0.02469 0.02491 -0.00339
Pt6 -0.00090 0.00090 -0.00264
Pt7 0.03162 0.03340 0.00981
Pt8 -0.00183 0.00377 -0.00332

Lu2 moved by 0.00000 -0.01500 0.00000
Ti1 0.00299 0.00330 0.00009
Ti2 -0.00375 -0.00398 0.00456
Ti3 0.00153 -0.00333 0.00096
Ti4 0.00267 -0.00696 -0.01133
Ti5 -0.00233 0.00374 0.00115
Ti6 -0.00198 0.00146 0.01199
Ti7 -0.00164 -0.00376 -0.00197
Ti8 -0.00252 0.00088 -0.00754
Fe1 0.00103 0.00117 -0.00188
Fe2 -0.00043 -0.00026 0.00134
Fe3 0.00209 -0.00220 0.00062
Fe4 0.00398 0.00020 0.00031
Fe5 -0.00212 -0.00020 -0.00354
Fe6 -0.00036 0.00024 0.00038
Fe7 -0.00185 -0.00047 0.00188
Fe8 -0.00198 -0.00031 0.00144
Lu1 0.00096 -0.00601 0.01641
Lu2 -0.00103 0.16274 0.00069
Lu3 0.00704 -0.00720 -0.00887
Lu4 0.00122 -0.00860 -0.00099
Lu5 0.00746 -0.00727 0.01053
Lu6 -0.00036 0.00985 0.00026
Lu7 -0.00661 -0.00715 -0.00961
Lu8 -0.00121 -0.01063 -0.00069
Ir1 0.00351 -0.00038 0.00407
Ir2 0.00007 -0.00122 -0.00083
Ir3 0.00163 -0.00003 0.00172
Ir4 -0.00014 0.00279 -0.00395
Ir5 -0.00502 -0.00060 0.00347
Ir6 0.00019 -0.00048 -0.00129
Ir7 -0.00265 -0.00260 -0.00064
Ir8 0.00066 0.00181 -0.00552
Pt1 -0.02343 -0.02587 0.00697
Pt2 0.00128 0.00141 -0.00291
Pt3 0.02520 -0.02753 -0.00398
Pt4 0.00118 -0.00090 -0.00192
Pt5 0.02396 -0.02661 0.00724
Pt6 -0.00065 0.00106 -0.00231
Pt7 -0.02865 -0.03133 -0.00539
Pt8 0.00005 -0.00487 -0.00090

Lu2 moved by -0.00208 -0.00265 0.01462
Ti1 0.00238 0.00335 0.00064
Ti2 -0.00499 -0.00713 0.00516
Ti3 -0.00164 -0.00352 0.00448
Ti4 0.00301 0.00728 0.01051
Ti5 -0.00183 0.00433 0.00087
Ti6 -0.00272 -0.00188 0.00592
Ti7 0.00096 -0.00430 0.00016
Ti8 -0.00302 0.00354 0.00132
Fe1 0.00095 0.00080 0.00104
Fe2 -0.00016 -0.00014 0.00033
Fe3 0.00180 -0.00159 0.00105
Fe4 0.00450 0.00062 -0.00096
Fe5 -0.00221 -0.00073 0.00056
Fe6 -0.00051 -0.00003 -0.00100
Fe7 -0.00157 -0.00005 0.00174
Fe8 -0.00233 -0.00001 0.00093
Lu1 0.00146 -0.01384 0.01901
Lu2 0.01878 0.02602 -0.08996
Lu3 -0.00536 0.00889 0.00732
Lu4 0.00159 -0.00097 -0.00278
Lu5 0.00844 -0.00996 0.00889
Lu6 -0.01028 0.00079 -0.00658
Lu7 0.00435 0.00614 0.00455
Lu8 -0.00174 -0.00066 -0.00312
Ir1 0.00331 0.00006 0.00400
Ir2 0.00296 -0.00246 -0.00047
Ir3 0.00120 -0.00001 0.00197
Ir4 -0.00077 0.00139 -0.00298
Ir5 -0.00453 0.00157 0.00267
Ir6 -0.00242 -0.00070 -0.00105
Ir7 -0.00210 -0.00337 -0.00022
Ir8 0.00114 -0.00029 -0.00509
Pt1 -0.01468 -0.01535 0.00799
Pt2 0.00139 0.00138 -0.00364
Pt3 -0.00876 0.00885 0.00571
Pt4 0.00210 -0.00140 -0.00322
Pt5 0.00999 -0.01064 0.00687
Pt6 -0.00096 0.00083 -0.00230
Pt7 0.00329 0.00249 0.00279
Pt8 -0.00107 0.00064 0.01691

Lu2 moved by 0.00208 0.00265 -0.01462
Ti1 0.00344 0.00350 0.00020
Ti2 0.00464 0.00747 -0.00779
Ti3 0.00526 -0.00386 -0.00393
Ti4 0.00257 -0.01110 -0.00799
Ti5 -0.00272 0.00434 0.00127
Ti6 -0.00113 0.00240 -0.00183
Ti7 -0.00444 -0.00440 -0.00527
Ti8 -0.00253 -0.00362 0.00082
Fe1 0.00129 0.00041 -0.00515
Fe2 -0.00057 0.00014 0.00184
Fe3 0.00219 -0.00202 0.00086
Fe4 0.00318 0.00042 0.00180
Fe5 -0.00224 -0.00025 -0.00825
Fe6 -0.00037 0.00051 0.00120
Fe7 -0.00181 -0.00021 0.00181
Fe8 -0.00169 -0.00025 0.00229
Lu1 0.00065 0.01579 -0.01652
Lu2 -0.01745 -0.02583 0.08887
Lu3 0.00655 -0.00953 -0.00495
Lu4 -0.00040 0.00185 0.00013
Lu5 -0.00787 0.01066 -0.00805
Lu6 0.01021 -0.00313 0.00720
Lu7 -0.00568 -0.00724 -0.00471
Lu8 0.00023 0.00395 0.00146
Ir1 0.00418 -0.00023 0.00436
Ir2 -0.00431 0.00224 0.00056
Ir3 0.00190 0.00001 0.00189
Ir4 0.00046 0.00022 -0.00286
Ir5 -0.00550 -0.00009 0.00306
Ir6 0.00464 0.00257 -0.00101
Ir7 -0.00228 0.00107 0.00151
Ir8 -0.00010 0.00046 -0.00549
Pt1 0.01601 0.01436 -0.00459
Pt2 0.00103 0.00098 -0.00208
Pt3 0.00771 -0.00813 -0.00220
Pt4 0.00009 -0.00092 -0.00018
Pt5 -0.01195 0.01009 -0.00345
Pt6 -0.00059 0.00113 -0.00266
Pt7 -0.00204 -0.00209 0.00109
Pt8 -0.00060 -0.00175 -0.02323

Lu3 moved by 0.01500 0.00000 0.00000
Ti1 -0.00054 0.00348 0.00062
Ti2 -0.00733 0.00001 -0.00116
Ti3 -0.00173 -0.00374 0.00044
Ti4 0.00363 -0.00199 0.00103
Ti5 0.00226 0.00427 0.00110
Ti6 -0.00367 0.00027 0.00097
Ti7 0.00237 -0.00430 -0.00234
Ti8 -0.00365 -0.00006 0.00102
Fe1 0.00116 0.00060 -0.00185
Fe2 -0.00041 0.00038 0.00145
Fe3 0.00158 -0.00185 0.00114
Fe4 0.00445 0.00015 0.00067
Fe5 -0.00318 -0.00053 -0.00392
Fe6 -0.00064 -0.00005 -0.00031
Fe7 0.00061 -0.00007 0.00165
Fe8 -0.00160 0.00014 0.00106
Lu1 0.00094 0.00120 0.00214
Lu2 0.00375 -0.00664 -0.00803
Lu3 -0.16255 -0.00015 0.00349
Lu4 0.00379 0.00687 -0.00816
Lu5 0.00495 0.00019 0.00045
Lu6 0.00250 0.00478 0.00604
Lu7 0.07068 -0.00042 -0.00040
Lu8 0.00155 -0.00433 0.00501
Ir1 0.00319 -0.00015 0.00489
Ir2 -0.00029 -0.00038 -0.00012
Ir3 0.00414 0.00017 -0.00101
Ir4 0.00026 0.00101 -0.00276
Ir5 -0.00522 0.00082 0.00177
Ir6 -0.00004 0.00100 -0.00097
Ir7 -0.00022 -0.00128 0.00332
Ir8 -0.00038 0.00008 -0.00531
Pt1 -0.00285 -0.00029 0.00097
Pt2 0.01988 -0.02061 -0.00623
Pt3 -0.00090 0.00031 0.00176
Pt4 0.01973 0.02099 -0.00523
Pt5 0.00678 -0.00030 0.00271
Pt6 0.01786 0.02215 0.00072
Pt7 0.00137 0.00034 0.00214
Pt8 0.01774 -0.02216 0.00129

Lu3 moved by -0.01500 0.00000 0.00000
Ti1 0.00635 0.00345 0.00027
Ti2 0.00674 0.00003 -0.00123
Ti3 0.00531 -0.00370 0.00018
Ti4 0.00192 -0.00211 0.00127
Ti5 -0.00679 0.00436 0.00098
Ti6 -0.00022 0.00030 0.00312
Ti7 -0.00580 -0.00435 -0.00277
Ti8 -0.00189 -0.00012 0.00118
Fe1 0.00107 0.00061 -0.00227
Fe2 -0.00029 -0.00037 0.00075
Fe3 0.00239 -0.00176 0.00079
Fe4 0.00324 0.00088 0.00019
Fe5 -0.00124 -0.00044 -0.00381
Fe6 -0.00024 0.00054 0.00054
Fe7 -0.00397 -0.00019 0.00190
Fe8 -0.00241 -0.00040 0.00221
Lu1 0.00119 0.00125 -0.00014
Lu2 -0.00270 0.00624 0.00562
Lu3 0.16357 -0.00026 0.00001
Lu4 -0.00262 -0.00605 0.00558
Lu5 -0.00411 0.00024 0.00046
Lu6 -0.00254 -0.00704 -0.00530
Lu7 -0.07186 -0.00053 0.00012
Lu8 -0.00305 0.00756 -0.00664
Ir1 0.00421 -0.00002 0.00345
Ir2 -0.00086 0.00016 -0.00019
Ir3 -0.00083 -0.00017 0.00478
Ir4 -0.00056 0.00064 -0.00312
Ir5 -0.00473 0.00060 0.00397
Ir6 0.00206 0.00089 -0.00146
Ir7 -0.00436 -0.00100 -0.00212
Ir8 0.00142 0.00008 -0.00527
Pt1 0.00446 -0.00032 0.00238
Pt2 -0.01697 0.02200 0.00026
Pt3 -0.00026 0.00042 0.00185
Pt4 -0.01702 -0.02238 0.00158
Pt5 -0.00876 -0.00018 0.00080
Pt6 -0.01992 -0.02115 -0.00593
Pt7 0.00009 0.00021 0.00185
Pt8 -0.02002 0.02201 -0.00578

Lu3 moved by 0.00000 0.01500 0.00000
Ti1 0.00292 0.00964 0.01427
Ti2 -0.00032 0.01176 -0.00100
Ti3 0.00178 0.00195 -0.01232
Ti4 0.00277 -0.00193 0.00133
Ti5 -0.00222 0.00316 0.00928
Ti6 -0.00199 0.00028 0.00190
Ti7 -0.00178 -0.00527 -0.01078
Ti8 -0.00279 -0.00013 0.00115
Fe1 0.00099 0.00062 -0.00193
Fe2 -0.00049 -0.00023 0.00109
Fe3 0.00213 -0.00228 0.00089
Fe4 0.00402 0.00068 0.00051
Fe5 -0.00212 -0.00011 -0.00385
Fe6 -0.00030 0.00025 0.00009
Fe7 -0.00177 -0.00057 0.00171
Fe8 -0.00217 0.00013 0.00169
Lu1 0.00106 0.00125 0.00093
Lu2 -0.00626 0.00674 0.00862
Lu3 0.00061 -0.18011 0.00170
Lu4 0.00724 0.00718 -0.01101
Lu5 0.00043 0.01075 0.00041
Lu6 0.00618 0.00571 0.00951
Lu7 -0.00061 -0.00868 -0.00010
Lu8 -0.00682 0.00814 -0.00988
Ir1 0.00367 -0.00172 0.00415
Ir2 -0.00078 0.00003 -0.00019
Ir3 0.00157 0.00133 0.00187
Ir4 -0.00008 0.00101 -0.00288
Ir5 -0.00495 -0.00107 0.00281
Ir6 0.00132 0.00246 -0.00036
Ir7 -0.00218 0.00019 0.00057
Ir8 0.00039 0.00161 -0.00620
Pt1 0.00084 -0.00064 0.00177
Pt2 -0.02714 0.03093 0.00338
Pt3 -0.00055 -0.00001 0.00171
Pt4 0.03102 0.03126 -0.00896
Pt5 -0.00110 0.00352 0.00190
Pt6 0.02774 0.03046 0.00400
Pt7 0.00070 0.00006 0.00187
Pt8 -0.03097 0.03158 -0.00957

Lu3 moved by 0.00000 -0.01500 0.00000
Ti1 0.00290 -0.00281 -0.01370
Ti2 -0.00027 -0.01170 -0.00135
Ti3 0.00180 -0.00931 0.01264
Ti4 0.00279 -0.00217 0.00095
Ti5 -0.00233 0.00556 -0.00732
Ti6 -0.00189 0.00030 0.00218
Ti7 -0.00166 -0.00346 0.00555
Ti8 -0.00275 -0.00005 0.00105
Fe1 0.00124 0.00058 -0.00219
Fe2 -0.00024 0.00023 0.00111
Fe3 0.00185 -0.00133 0.00107
Fe4 0.00368 0.00036 0.00035
Fe5 -0.00231 -0.00086 -0.00390
Fe6 -0.00057 0.00023 0.00014
Fe7 -0.00160 0.00031 0.00190
Fe8 -0.00185 -0.00038 0.00157
Lu1 0.00105 0.00120 0.00103
Lu2 0.00712 -0.00714 -0.01090
Lu3 0.00046 0.17957 0.00256
Lu4 -0.00626 -0.00636 0.00856
Lu5 0.00041 -0.01032 0.00057
Lu6 -0.00604 -0.00795 -0.00863
Lu7 -0.00063 0.00769 -0.00003
Lu8 0.00550 -0.00492 0.00839
Ir1 0.00376 0.00156 0.00418
Ir2 -0.00038 -0.00022 -0.00008
Ir3 0.00159 -0.00132 0.00197
Ir4 -0.00023 0.00061 -0.00295
Ir5 -0.00504 0.00250 0.00291
Ir6 0.00071 -0.00058 -0.00209
Ir7 -0.00225 -0.00248 0.00068
Ir8 0.00066 -0.00144 -0.00440
Pt1 0.00079 0.00003 0.00172
Pt2 0.03105 -0.03009 -0.00956
Pt3 -0.00061 0.00073 0.00190
Pt4 -0.02727 -0.03201 0.00506
Pt5 -0.00089 -0.00400 0.00157
Pt6 -0.03078 -0.02999 -0.00941
Pt7 0.00078 0.00050 0.00211
Pt8 0.02766 -0.03112 0.00484

Lu3 moved by -0.00208 -0.00265 0.01462
Ti1 0.00360 0.01469 0.01168
Ti2 0.00082 -0.00238 -0.00272
Ti3 0.00274 -0.01526 0.01453
Ti4 0.00287 -0.00209 0.00169
Ti5 -0.00311 0.00689 0.00125
Ti6 0.00174 0.00017 0.00654
Ti7 -0.00263 -0.00656 0.00057
Ti8 -0.00252 -0.00003 0.00097
Fe1 0.00132 0.00077 -0.00168
Fe2 -0.00037 0.00001 -0.00002
Fe3 0.00220 -0.00176 0.00419
Fe4 0.00344 0.00071 -0.00049
Fe5 -0.00229 -0.00024 -0.00384
Fe6 -0.00047 0.00031 -0.00078
Fe7 -0.00226 -0.00059 0.00639
Fe8 -0.00186 -0.00003 0.00034
Lu1 -0.00127 0.00130 0.00459
Lu2 -0.00539 0.00925 0.00495
Lu3 0.02468 0.03086 -0.09969
Lu4 -0.00788 -0.01157 0.00880
Lu5 -0.00026 -0.00170 -0.00177
Lu6 0.00437 0.00629 0.00407
Lu7 -0.01055 0.00096 -0.00763
Lu8 0.00602 -0.00833 0.00644
Ir1 0.00402 0.00046 0.00408
Ir2 -0.00039 -0.00055 -0.00034
Ir3 0.00039 -0.00050 0.00793
Ir4 0.00019 0.00110 -0.00344
Ir5 -0.00523 0.00101 0.00295
Ir6 0.00105 -0.00147 -0.00207
Ir7 -0.00190 -0.00142 0.00552
Ir8 0.00044 0.00181 -0.00599
Pt1 0.00069 -0.00020 0.00002
Pt2 -0.00640 0.00999 0.00055
Pt3 -0.00050 0.00042 0.00164
Pt4 -0.01668 -0.02121 0.00410
Pt5 -0.00280 -0.00086 0.02201
Pt6 0.00171 0.00395 -0.00009
Pt7 0.00055 0.00035 0.00188
Pt8 0.01191 -0.01465 0.00292

Lu3 moved by 0.00208 0.00265 -0.01462
Ti1 0.00219 -0.00812 -0.01108
Ti2 -0.00143 0.00244 0.00027
Ti3 0.00082 0.00827 -0.01440
Ti4 0.00267 -0.00199 0.00059
Ti5 -0.00142 0.00172 0.00094
Ti6 -0.00556 0.00041 -0.00241
Ti7 -0.00079 -0.00206 -0.00558
Ti8 -0.00301 -0.00015 0.00119
Fe1 0.00092 0.00044 -0.00245
Fe2 -0.00035 -0.00001 0.00222
Fe3 0.00176 -0.00186 -0.00228
Fe4 0.00424 0.00032 0.00133
Fe5 -0.00213 -0.00072 -0.00389
Fe6 -0.00039 0.00017 0.00102
Fe7 -0.00109 0.00033 -0.00287
Fe8 -0.00215 -0.00023 0.00290
Lu1 0.00334 0.00114 -0.00256
Lu2 0.00626 -0.00950 -0.00742
Lu3 -0.02396 -0.03187 0.10108
Lu4 0.00872 0.01208 -0.01125
Lu5 0.00111 0.00214 0.00266
Lu6 -0.00429 -0.00849 -0.00343
Lu7 0.00932 -0.00195 0.00757
Lu8 -0.00727 0.01138 -0.00805
Ir1 0.00346 -0.00062 0.00430
Ir2 -0.00076 0.00034 0.00008
Ir3 0.00318 0.00051 -0.00478
Ir4 -0.00051 0.00054 -0.00239
Ir5 -0.00480 0.00042 0.00281
Ir6 0.00099 0.00337 -0.00034
Ir7 -0.00283 -0.00087 -0.00478
Ir8 0.00063 -0.00169 -0.00456
Pt1 0.00096 -0.00041 0.00343
Pt2 0.00867 -0.00761 -0.00615
Pt3 -0.00066 0.00032 0.00198
Pt4 0.01921 0.01936 -0.00742
Pt5 0.00087 0.00036 -0.01651
Pt6 -0.00309 -0.00188 -0.00477
Pt7 0.00092 0.00022 0.00210
Pt8 -0.01376 0.01366 -0.00705

Lu4 moved by 0.01500 0.00000 0.00000
Ti1 0.00242 0.00350 0.00132
Ti2 0.00136 -0.00349 -0.00441
Ti3 0.00250 -0.00378 0.00058
Ti4 0.00025 -0.00207 0.00109
Ti5 -0.00435 0.00433 0.00079
Ti6 0.00271 0.00031 0.00215
Ti7 -0.00213 -0.00446 -0.00233
Ti8 0.00132 -0.00028 0.00078
Fe1 0.00129 0.00063 -0.00206
Fe2 -0.00060 0.00017 0.00054
Fe3 0.00199 -0.00174 0.00079
Fe4 0.00360 0.00011 -0.00018
Fe5 -0.00293 -0.00050 -0.00411
Fe6 0.00005 -0.00001 0.00034
Fe7 -0.00026 -0.00003 0.00169
Fe8 -0.00196 0.00041 0.00214
Lu1 -0.00259 0.00116 0.00100
Lu2 -0.00672 -0.00088 -0.00140
Lu3 0.00371 0.00659 -0.00568
Lu4 -0.16436 -0.00111 -0.00547
Lu5 0.00357 0.00681 0.00719
Lu6 0.00518 -0.00163 0.00029
Lu7 0.00166 -0.00602 0.00597
Lu8 0.07226 0.00174 -0.00083
Ir1 0.00404 -0.00001 0.00440
Ir2 -0.00134 0.00053 0.00177
Ir3 0.00168 -0.00013 0.00212
Ir4 -0.00001 -0.00040 -0.00214
Ir5 -0.00635 0.00086 0.00310
Ir6 0.00022 -0.00006 -0.00314
Ir7 -0.00301 -0.00124 0.00066
Ir8 0.00218 0.00094 -0.00564
Pt1 0.01932 -0.01929 -0.00262
Pt2 -0.00211 0.00156 -0.00329
Pt3 0.01804 0.02068 -0.00133
Pt4 0.00070 -0.00135 -0.00171
Pt5 0.01887 0.02080 0.00609
Pt6 0.00804 0.00138 -0.00405
Pt7 0.02210 -0.02369 0.00780
Pt8 -0.00036 -0.00042 -0.00216

Lu4 moved by -0.01500 0.00000 0.00000
Ti1 0.00334 0.00336 -0.00046
Ti2 -0.00193 0.00346 0.00188
Ti3 0.00107 -0.00361 0.00002
Ti4 0.00530 -0.00201 0.00119
Ti5 -0.00016 0.00435 0.00134
Ti6 -0.00656 0.00030 0.00202
Ti7 -0.00131 -0.00425 -0.00275
Ti8 -0.00685 0.00006 0.00147
Fe1 0.00095 0.00059 -0.00206
Fe2 -0.00011 -0.00016 0.00163
Fe3 0.00199 -0.00186 0.00112
Fe4 0.00410 0.00093 0.00100
Fe5 -0.00150 -0.00046 -0.00363
Fe6 -0.00093 0.00049 -0.00014
Fe7 -0.00312 -0.00023 0.00187
Fe8 -0.00206 -0.00066 0.00109
Lu1 0.00468 0.00124 0.00095
Lu2 0.00777 0.00040 -0.00115
Lu3 -0.00269 -0.00691 0.00799
Lu4 0.16540 0.00209 0.00181
Lu5 -0.00273 -0.00647 -0.00633
Lu6 -0.00522 -0.00070 0.00040
Lu7 -0.00288 0.00512 -0.00621
Lu8 -0.07372 0.00144 -0.00082
Ir1 0.00346 -0.00013 0.00398
Ir2 0.00027 -0.00074 -0.00203
Ir3 0.00141 0.00013 0.00177
Ir4 -0.00045 0.00203 -0.00369
Ir5 -0.00369 0.00054 0.00267
Ir6 0.00172 0.00193 0.00075
Ir7 -0.00136 -0.00103 0.00062
Ir8 -0.00095 -0.00075 -0.00490
Pt1 -0.01837 0.01964 0.00632
Pt2 0.00453 0.00079 -0.00231
Pt3 -0.01978 -0.02086 0.00522
Pt4 0.00155 -0.00097 -0.00168
Pt5 -0.02017 -0.02029 -0.00234
Pt6 -0.00955 0.00056 -0.00092
Pt7 -0.02005 0.02324 -0.00357
Pt8 -0.00143 -0.00067 -0.00208

Lu4 moved by 0.00000 0.01500 0.00000
Ti1 0.00263 0.00307 0.00032
Ti2 -0.00377 0.00431 0.00466
Ti3 0.00188 -0.00351 0.00076
Ti4 0.00270 0.00299 -0.01136
Ti5 -0.00211 0.00369 0.00136
Ti6 -0.00197 -0.00101 0.01185
Ti7 -0.00177 -0.00399 -0.00216
Ti8 -0.00255 -0.00113 -0.00741
Fe1 0.00100 0.00087 -0.00213
Fe2 -0.00035 0.00054 0.00120
Fe3 0.00209 -0.00228 0.00087
Fe4 0.00396 0.00069 0.00041
Fe5 -0.00213 -0.00021 -0.00329
Fe6 -0.00041 0.00054 0.00040
Fe7 -0.00186 -0.00055 0.00168
Fe8 -0.00202 -0.00005 0.00143
Lu1 0.00096 0.00852 0.01626
Lu2 0.00114 0.00881 -0.00099
Lu3 0.00706 0.00661 -0.00889
Lu4 -0.00105 -0.16271 0.00075
Lu5 0.00722 0.00795 0.01025
Lu6 -0.00048 0.01104 0.00040
Lu7 -0.00636 0.00569 -0.00919
Lu8 -0.00104 -0.00931 -0.00090
Ir1 0.00349 0.00032 0.00402
Ir2 -0.00046 -0.00203 -0.00114
Ir3 0.00156 0.00005 0.00173
Ir4 0.00047 0.00199 -0.00361
Ir5 -0.00518 0.00200 0.00349
Ir6 0.00101 -0.00084 -0.00153
Ir7 -0.00243 0.00027 -0.00069
Ir8 -0.00019 0.00144 -0.00531
Pt1 -0.02358 0.02557 0.00703
Pt2 0.00114 0.00077 -0.00288
Pt3 0.02535 0.02853 -0.00400
Pt4 0.00122 -0.00146 -0.00204
Pt5 0.02418 0.02630 0.00726
Pt6 0.00036 0.00523 -0.00100
Pt7 -0.02881 0.03186 -0.00537
Pt8 -0.00092 -0.00066 -0.00220

Lu4 moved by 0.00000 -0.01500 0.00000
Ti1 0.00316 0.00379 0.00055
Ti2 0.00331 -0.00437 -0.00727
Ti3 0.00170 -0.00388 -0.00016
Ti4 0.00287 -0.00714 0.01390
Ti5 -0.00242 0.00498 0.00078
Ti6 -0.00187 0.00157 -0.00758
Ti7 -0.00166 -0.00470 -0.00291
Ti8 -0.00300 0.00097 0.00976
Fe1 0.00123 0.00035 -0.00200
Fe2 -0.00037 -0.00054 0.00098
Fe3 0.00189 -0.00134 0.00102
Fe4 0.00372 0.00035 0.00040
Fe5 -0.00230 -0.00076 -0.00443
Fe6 -0.00045 -0.00007 -0.00019
Fe7 -0.00151 0.00030 0.00185
Fe8 -0.00199 -0.00020 0.00180
Lu1 0.00113 -0.00601 -0.01400
Lu2 -0.00010 -0.00930 -0.00156
Lu3 -0.00587 -0.00694 0.01109
Lu4 0.00211 0.16402 -0.00514
Lu5 -0.00657 -0.00763 -0.00953
Lu6 0.00044 -0.01339 0.00024
Lu7 0.00500 -0.00658 0.00884
Lu8 -0.00047 0.01267 -0.00085
Ir1 0.00401 -0.00049 0.00435
Ir2 -0.00070 0.00183 0.00092
Ir3 0.00153 -0.00005 0.00214
Ir4 -0.00086 -0.00037 -0.00220
Ir5 -0.00486 -0.00058 0.00230
Ir6 0.00101 0.00271 -0.00085
Ir7 -0.00194 -0.00255 0.00198
Ir8 0.00133 -0.00125 -0.00522
Pt1 0.02396 -0.02496 -0.00325
Pt2 0.00128 0.00159 -0.00286
Pt3 -0.02787 -0.02916 0.00808
Pt4 0.00102 -0.00087 -0.00134
Pt5 -0.02490 -0.02556 -0.00341
Pt6 -0.00189 -0.00326 -0.00392
Pt7 0.03178 -0.03282 0.00979
Pt8 -0.00088 -0.00044 -0.00203

Lu4 moved by -0.00208 -0.00265 0.01462
Ti1 -0.00051 0.00322 0.00479
Ti2 -0.00377 0.00578 0.00294
Ti3 0.00118 -0.00350 0.00042
Ti4 0.00334 -0.01347 0.01543
Ti5 0.00068 0.00433 0.00384
Ti6 -0.00243 0.00291 0.00215
Ti7 -0.00149 -0.00439 -0.00257
Ti8 -0.00341 -0.00334 0.00459
Fe1 0.00110 0.00065 -0.00196
Fe2 -0.00007 0.00000 -0.00043
Fe3 0.00180 -0.00219 0.00404
Fe4 0.00408 0.00029 -0.00028
Fe5 -0.00205 -0.00027 -0.00405
Fe6 -0.00056 0.00031 -0.00089
Fe7 -0.00160 -0.00001 0.00609
Fe8 -0.00246 -0.00014 0.00073
Lu1 0.00144 0.01369 0.01345
Lu2 0.00133 -0.00212 -0.00280
Lu3 -0.00761 -0.01169 0.01115
Lu4 0.02033 0.03267 -0.09263
Lu5 0.00568 0.00753 0.00492
Lu6 -0.00083 -0.00329 -0.00197
Lu7 0.00601 -0.00909 0.00757
Lu8 -0.01095 0.00364 -0.00767
Ir1 0.00349 -0.00045 0.00440
Ir2 -0.00119 0.00017 0.00004
Ir3 0.00147 0.00010 0.00166
Ir4 0.00293 0.00263 -0.00260
Ir5 -0.00430 -0.00083 0.00266
Ir6 0.00163 0.00176 -0.00081
Ir7 -0.00221 0.00076 -0.00016
Ir8 -0.00242 0.00138 -0.00508
Pt1 -0.00609 0.00567 0.00613
Pt2 0.00190 0.00161 -0.00431
Pt3 -0.01836 -0.01851 0.00772
Pt4 0.00124 -0.00131 -0.00237
Pt5 0.00119 0.00095 0.00497
Pt6 -0.00144 -0.00158 0.01738
Pt7 0.01400 -0.01343 0.00554
Pt8 -0.00109 -0.00049 -0.00199

Lu4 moved by 0.00208 0.00265 -0.01462
Ti1 0.00636 0.00364 -0.00399
Ti2 0.00332 -0.00592 -0.00543
Ti3 0.00241 -0.00391 0.00018
Ti4 0.00224 0.00896 -0.01269
Ti5 -0.00528 0.00434 -0.00175
Ti6 -0.00142 -0.00227 0.00190
Ti7 -0.00196 -0.00430 -0.00248
Ti8 -0.00214 0.00306 -0.00243
Fe1 0.00114 0.00055 -0.00216
Fe2 -0.00066 0.00002 0.00262
Fe3 0.00219 -0.00143 -0.00210
Fe4 0.00362 0.00075 0.00110
Fe5 -0.00239 -0.00070 -0.00369
Fe6 -0.00030 0.00017 0.00109
Fe7 -0.00180 -0.00024 -0.00248
Fe8 -0.00154 -0.00011 0.00250
Lu1 0.00068 -0.01092 -0.01124
Lu2 -0.00027 0.00162 0.00033
Lu3 0.00895 0.01165 -0.00896
Lu4 -0.01893 -0.03127 0.09148
Lu5 -0.00496 -0.00722 -0.00394
Lu6 0.00078 0.00094 0.00267
Lu7 -0.00746 0.00834 -0.00785
Lu8 0.00943 -0.00031 0.00591
Ir1 0.00399 0.00030 0.00395
Ir2 0.00003 -0.00037 -0.00031
Ir3 0.00162 -0.00009 0.00219
Ir4 -0.00346 -0.00099 -0.00285
Ir5 -0.00572 0.00219 0.00308
Ir6 0.00038 0.00013 -0.00161
Ir7 -0.00217 -0.00302 0.00143
Ir8 0.00369 -0.00121 -0.00511
Pt1 0.00781 -0.00628 -0.00277
Pt2 0.00047 0.00075 -0.00141
Pt3 0.01688 0.01875 -0.00415
Pt4 0.00101 -0.00104 -0.00103
Pt5 -0.00333 -0.00152 -0.00155
Pt6 0.00000 0.00358 -0.02445
Pt7 -0.01252 0.01392 -0.00170
Pt8 -0.00071 -0.00062 -0.00224

Lu5 moved by 0.01500 0.00000 0.00000
Ti1 0.00778 0.00345 0.00037
Ti2 0.05517 0.00008 -0.00168
Ti3 0.00670 -0.00371 0.00019
Ti4 0.00090 -0.00210 0.00042
Ti5 -0.00551 0.00434 0.00091
Ti6 -0.00127 0.00032 0.00228
Ti7 -0.00492 -0.00437 -0.00259
Ti8 -0.00310 -0.00008 0.00197
Fe1 0.00293 0.00063 -0.00222
Fe2 -0.00063 0.00021 0.00062
Fe3 0.00112 -0.00181 0.00086
Fe4 0.00351 0.00021 0.00003
Fe5 -0.00178 -0.00049 -0.00383
Fe6 -0.00027 -0.00002 0.00060
Fe7 -0.00148 -0.00012 0.00182
Fe8 -0.00236 0.00021 0.00204
Lu1 0.00069 0.00126 0.00097
Lu2 0.00365 -0.00742 0.00632
Lu3 0.00504 -0.00021 0.00115
Lu4 0.00373 0.00740 0.00587
Lu5 -0.15476 0.00027 0.00337
Lu6 0.00388 0.00619 -0.00765
Lu7 -0.00478 -0.00052 -0.00001
Lu8 0.00302 -0.00551 -0.00848
Ir1 0.00498 0.00012 0.00693
Ir2 -0.00141 -0.00015 -0.00032
Ir3 0.00261 -0.00011 -0.00052
Ir4 -0.00129 0.00093 -0.00303
Ir5 -0.00365 0.00054 0.00020
Ir6 0.00125 0.00103 -0.00121
Ir7 -0.00136 -0.00102 0.00309
Ir8 0.00045 -0.00006 -0.00527
Pt1 0.00130 -0.00025 0.00176
Pt2 0.01945 -0.02217 0.00092
Pt3 0.00835 0.00030 0.00208
Pt4 0.01963 0.02219 0.00215
Pt5 -0.00161 -0.00028 0.00152
Pt6 0.01816 0.02558 -0.00666
Pt7 -0.00250 0.00031 0.00151
Pt8 0.01835 -0.02521 -0.00643

Lu5 moved by -0.01500 0.00000 0.00000
Ti1 -0.00196 0.00349 0.00044
Ti2 -0.05569 0.00000 -0.00087
Ti3 -0.00312 -0.00375 0.00037
Ti4 0.00461 -0.00201 0.00185
Ti5 0.00096 0.00430 0.00125
Ti6 -0.00256 0.00026 0.00185
Ti7 0.00148 -0.00428 -0.00242
Ti8 -0.00240 -0.00010 0.00023
Fe1 -0.00070 0.00058 -0.00192
Fe2 -0.00011 -0.00021 0.00158
Fe3 0.00286 -0.00180 0.00108
Fe4 0.00416 0.00084 0.00079
Fe5 -0.00265 -0.00047 -0.00390
Fe6 -0.00059 0.00049 -0.00037
Fe7 -0.00189 -0.00014 0.00175
Fe8 -0.00163 -0.00047 0.00120
Lu1 0.00139 0.00120 0.00102
Lu2 -0.00260 0.00684 -0.00872
Lu3 -0.00402 -0.00022 0.00125
Lu4 -0.00257 -0.00640 -0.00845
Lu5 0.15556 0.00019 -0.00116
Lu6 -0.00392 -0.00863 0.00842
Lu7 0.00357 -0.00046 -0.00010
Lu8 -0.00452 0.00893 0.00687
Ir1 0.00236 -0.00029 0.00138
Ir2 0.00026 -0.00007 0.00004
Ir3 0.00061 0.00012 0.00435
Ir4 0.00098 0.00072 -0.00282
Ir5 -0.00624 0.00088 0.00551
Ir6 0.00078 0.00084 -0.00125
Ir7 -0.00313 -0.00126 -0.00185
Ir8 0.00059 0.00024 -0.00533
Pt1 0.00033 -0.00035 0.00170
Pt2 -0.01777 0.02559 -0.00698
Pt3 -0.00949 0.00042 0.00160
Pt4 -0.01815 -0.02560 -0.00592
Pt5 -0.00039 -0.00020 0.00196
Pt6 -0.01898 -0.02255 0.00136
Pt7 0.00395 0.00025 0.00240
Pt8 -0.01938 0.02302 0.00183

Lu5 moved by 0.00000 0.01500 0.00000
Ti1 0.00291 0.00273 -0.00961
Ti2 -0.00033 -0.00798 -0.00129
Ti3 0.00177 -0.00436 0.00981
Ti4 0.00268 -0.00243 0.00105
Ti5 -0.00235 0.01081 -0.01158
Ti6 -0.00191 0.00054 0.00232
Ti7 -0.00165 0.00246 0.01033
Ti8 -0.00273 0.00007 0.00093
Fe1 0.00099 0.00038 -0.00216
Fe2 -0.00059 0.00019 0.00118
Fe3 0.00209 -0.00157 0.00100
Fe4 0.00387 0.00050 0.00035
Fe5 -0.00209 -0.00088 -0.00381
Fe6 -0.00015 0.00021 0.00021
Fe7 -0.00181 -0.00005 0.00178
Fe8 -0.00208 -0.00040 0.00154
Lu1 0.00105 0.00126 0.00095
Lu2 -0.00634 0.00724 -0.01135
Lu3 0.00049 0.01033 0.00115
Lu4 0.00732 0.00829 0.00870
Lu5 0.00046 -0.17117 0.00164
Lu6 0.00741 0.00624 -0.00994
Lu7 -0.00059 0.00503 0.00009
Lu8 -0.00804 0.00923 0.00942
Ir1 0.00377 0.00069 0.00427
Ir2 -0.00035 0.00121 -0.00111
Ir3 0.00161 -0.00140 0.00201
Ir4 -0.00018 0.00217 -0.00193
Ir5 -0.00496 0.00148 0.00292
Ir6 0.00098 0.00097 -0.00113
Ir7 -0.00222 -0.00253 0.00068
Ir8 0.00046 0.00022 -0.00532
Pt1 0.00072 -0.00056 0.00165
Pt2 -0.02646 0.03082 -0.00867
Pt3 -0.00064 0.00507 0.00193
Pt4 0.02717 0.02626 0.00355
Pt5 -0.00092 -0.00050 0.00162
Pt6 0.02734 0.03163 -0.00849
Pt7 0.00070 -0.00005 0.00205
Pt8 -0.02739 0.02776 0.00330

Lu5 moved by 0.00000 -0.01500 0.00000
Ti1 0.00291 0.00412 0.01030
Ti2 -0.00028 0.00801 -0.00108
Ti3 0.00181 -0.00302 -0.00935
Ti4 0.00286 -0.00167 0.00122
Ti5 -0.00220 -0.00209 0.01348
Ti6 -0.00193 0.00004 0.00180
Ti7 -0.00179 -0.01120 -0.01561
Ti8 -0.00280 -0.00025 0.00125
Fe1 0.00125 0.00083 -0.00193
Fe2 -0.00013 -0.00018 0.00101
Fe3 0.00190 -0.00205 0.00090
Fe4 0.00383 0.00053 0.00049
Fe5 -0.00234 -0.00008 -0.00391
Fe6 -0.00071 0.00027 0.00001
Fe7 -0.00156 -0.00021 0.00178
Fe8 -0.00193 0.00013 0.00170
Lu1 0.00104 0.00119 0.00103
Lu2 0.00757 -0.00782 0.00906
Lu3 0.00054 -0.01075 0.00127
Lu4 -0.00597 -0.00729 -0.01116
Lu5 0.00034 0.17145 0.00085
Lu6 -0.00763 -0.00865 0.01080
Lu7 -0.00062 -0.00602 -0.00021
Lu8 0.00636 -0.00584 -0.01093
Ir1 0.00365 -0.00086 0.00412
Ir2 -0.00081 -0.00142 0.00081
Ir3 0.00151 0.00140 0.00182
Ir4 -0.00013 -0.00053 -0.00393
Ir5 -0.00501 -0.00006 0.00286
Ir6 0.00105 0.00090 -0.00130
Ir7 -0.00217 0.00024 0.00055
Ir8 0.00058 -0.00004 -0.00526
Pt1 0.00091 -0.00004 0.00182
Pt2 0.02747 -0.02728 0.00250
Pt3 -0.00050 -0.00434 0.00174
Pt4 -0.02628 -0.02971 -0.00739
Pt5 -0.00108 0.00002 0.00186
Pt6 -0.02746 -0.02842 0.00308
Pt7 0.00077 0.00060 0.00195
Pt8 0.02698 -0.03003 -0.00799

Lu5 moved by -0.00208 -0.00265 0.01462
Ti1 0.00198 0.00064 0.00362
Ti2 -0.00795 0.00144 -0.00625
Ti3 0.00114 -0.00072 -0.00026
Ti4 0.00585 -0.00195 0.00508
Ti5 -0.00159 -0.00849 0.01641
Ti6 -0.00225 0.00020 0.00241
Ti7 -0.00123 0.00725 0.00925
Ti8 -0.00520 -0.00015 0.00432
Fe1 0.00093 -0.00024 0.00247
Fe2 -0.00003 0.00034 -0.00039
Fe3 0.00216 -0.00152 0.00069
Fe4 0.00398 0.00020 -0.00045
Fe5 -0.00240 -0.00065 -0.00129
Fe6 -0.00083 0.00064 -0.00092
Fe7 -0.00179 0.00009 0.00167
Fe8 -0.00198 -0.00042 0.00046
Lu1 0.00129 0.00115 0.00078
Lu2 0.00837 -0.01063 0.00721
Lu3 -0.00012 -0.00215 -0.00102
Lu4 0.00561 0.00782 0.00302
Lu5 0.02401 0.03062 -0.10201
Lu6 -0.00978 -0.01385 0.01175
Lu7 0.00001 -0.00167 -0.00084
Lu8 -0.00747 0.01139 0.00621
Ir1 0.00321 -0.00002 0.00745
Ir2 -0.00016 0.00164 -0.00028
Ir3 0.00138 0.00017 0.00236
Ir4 0.00066 -0.00133 -0.00328
Ir5 -0.00497 0.00069 0.00722
Ir6 0.00103 0.00096 -0.00159
Ir7 -0.00225 -0.00091 0.00078
Ir8 0.00026 0.00007 -0.00560
Pt1 0.00072 -0.00024 0.00166
Pt2 0.01476 -0.01094 0.00207
Pt3 -0.00258 -0.00046 0.01832
Pt4 0.00530 0.00078 0.00126
Pt5 -0.00096 -0.00015 0.00124
Pt6 -0.01959 -0.01806 0.00345
Pt7 0.00083 0.00029 0.00113
Pt8 -0.01037 0.00810 0.00194

Lu5 moved by 0.00208 0.00265 -0.01462
Ti1 0.00384 0.00631 -0.00274
Ti2 0.00739 -0.00142 0.00393
Ti3 0.00246 -0.00676 0.00094
Ti4 -0.00025 -0.00215 -0.00274
Ti5 -0.00298 0.01765 -0.01481
Ti6 -0.00160 0.00040 0.00170
Ti7 -0.00223 -0.01629 -0.01459
Ti8 -0.00037 -0.00004 -0.00208
Fe1 0.00133 0.00146 -0.00666
Fe2 -0.00070 -0.00034 0.00258
Fe3 0.00182 -0.00210 0.00125
Fe4 0.00370 0.00085 0.00130
Fe5 -0.00203 -0.00032 -0.00646
Fe6 -0.00003 -0.00017 0.00116
Fe7 -0.00159 -0.00035 0.00190
Fe8 -0.00203 0.00017 0.00279
Lu1 0.00081 0.00131 0.00118
Lu2 -0.00707 0.00988 -0.00962
Lu3 0.00114 0.00174 0.00340
Lu4 -0.00434 -0.00679 -0.00573
Lu5 -0.02347 -0.03069 0.10176
Lu6 0.00939 0.01110 -0.01087
Lu7 -0.00123 0.00071 0.00069
Lu8 0.00580 -0.00784 -0.00789
Ir1 0.00402 -0.00015 0.00052
Ir2 -0.00100 -0.00187 0.00002
Ir3 0.00174 -0.00017 0.00149
Ir4 -0.00098 0.00298 -0.00257
Ir5 -0.00475 0.00073 -0.00198
Ir6 0.00100 0.00091 -0.00084
Ir7 -0.00213 -0.00138 0.00049
Ir8 0.00080 0.00011 -0.00498
Pt1 0.00091 -0.00036 0.00181
Pt2 -0.01242 0.01335 -0.00769
Pt3 0.00144 0.00117 -0.01281
Pt4 -0.00290 -0.00297 -0.00458
Pt5 -0.00104 -0.00031 0.00227
Pt6 0.01840 0.02047 -0.00832
Pt7 0.00066 0.00026 0.00286
Pt8 0.00848 -0.00918 -0.00606

Lu6 moved by 0.01500 0.00000 0.00000
Ti1 0.00263 0.00339 0.00024
Ti2 0.00114 -0.00399 0.00262
Ti3 0.00018 -0.00367 -0.00079
Ti4 0.00751 -0.00223 0.00152
Ti5 -0.00157 0.00426 0.00094
Ti6 -0.00472 0.00040 0.00194
Ti7 -0.00262 -0.00439 -0.00239
Ti8 -0.00594 -0.00037 0.00109
Fe1 0.00279 0.00065 -0.00200
Fe2 -0.00046 0.00010 0.00158
Fe3 0.00113 -0.00186 0.00092
Fe4 0.00434 0.00014 0.00121
Fe5 -0.00277 -0.00048 -0.00352
Fe6 -0.00051 0.00037 -0.00028
Fe7 -0.00166 -0.00011 0.00183
Fe8 -0.00240 0.00016 0.00132
Lu1 0.00488 0.00129 0.00097
Lu2 0.07353 0.00004 -0.00127
Lu3 0.00303 0.00585 0.00707
Lu4 0.00579 0.00001 -0.00149
Lu5 0.00432 0.00779 -0.00750
Lu6 -0.17415 -0.00326 0.00463
Lu7 0.00176 -0.00569 -0.00555
Lu8 -0.00927 0.00108 -0.00070
Ir1 0.00253 -0.00002 0.00387
Ir2 0.00202 -0.00119 0.00159
Ir3 0.00065 -0.00018 0.00198
Ir4 -0.00019 0.00125 -0.00480
Ir5 -0.00460 0.00098 0.00260
Ir6 0.00404 0.00172 -0.00316
Ir7 -0.00197 -0.00132 0.00050
Ir8 0.00020 -0.00061 -0.00343
Pt1 0.02049 -0.02375 0.00735
Pt2 0.00177 0.00125 -0.00266
Pt3 0.02121 0.02453 0.00622
Pt4 0.00954 -0.00075 0.00029
Pt5 0.01850 0.02291 -0.00341
Pt6 -0.00124 0.00079 -0.00271
Pt7 0.02412 -0.02499 -0.00441
Pt8 -0.00405 -0.00018 -0.00218

Lu6 moved by -0.01500 0.00000 0.00000
Ti1 0.00319 0.00346 0.00060
Ti2 -0.00175 0.00411 -0.00516
Ti3 0.00345 -0.00372 0.00143
Ti4 -0.00195 -0.00182 0.00083
Ti5 -0.00298 0.00441 0.00118
Ti6 0.00088 0.00019 0.00218
Ti7 -0.00085 -0.00430 -0.00269
Ti8 0.00040 0.00017 0.00109
Fe1 -0.00056 0.00056 -0.00212
Fe2 -0.00027 -0.00010 0.00059
Fe3 0.00285 -0.00175 0.00099
Fe4 0.00336 0.00091 -0.00039
Fe5 -0.00165 -0.00049 -0.00421
Fe6 -0.00036 0.00010 0.00049
Fe7 -0.00170 -0.00015 0.00172
Fe8 -0.00162 -0.00042 0.00191
Lu1 -0.00279 0.00114 0.00103
Lu2 -0.07255 -0.00062 -0.00118
Lu3 -0.00201 -0.00636 -0.00475
Lu4 -0.00461 0.00092 -0.00115
Lu5 -0.00348 -0.00725 0.00833
Lu6 0.17422 0.00067 -0.00516
Lu7 -0.00297 0.00464 0.00530
Lu8 0.00777 0.00223 -0.00108
Ir1 0.00496 -0.00012 0.00450
Ir2 -0.00301 0.00099 -0.00183
Ir3 0.00244 0.00016 0.00190
Ir4 -0.00022 0.00036 -0.00103
Ir5 -0.00545 0.00042 0.00319
Ir6 -0.00221 0.00014 0.00080
Ir7 -0.00239 -0.00096 0.00080
Ir8 0.00095 0.00077 -0.00713
Pt1 -0.01833 0.02224 -0.00365
Pt2 0.00065 0.00110 -0.00306
Pt3 -0.02169 -0.02278 -0.00224
Pt4 -0.00733 -0.00156 -0.00370
Pt5 -0.02103 -0.02432 0.00715
Pt6 -0.00031 0.00117 -0.00223
Pt7 -0.02335 0.02668 0.00872
Pt8 0.00226 -0.00089 -0.00192

Lu6 moved by 0.00000 0.01500 0.00000
Ti1 0.00294 0.00374 0.00060
Ti2 -0.00409 0.00446 -0.00778
Ti3 0.00154 -0.00406 -0.00008
Ti4 0.00304 -0.00334 0.01122
Ti5 -0.00223 0.00478 0.00121
Ti6 -0.00190 0.00449 -0.00943
Ti7 -0.00153 -0.00489 -0.00321
Ti8 -0.00280 0.00506 0.01375
Fe1 0.00097 0.00049 -0.00192
Fe2 -0.00044 -0.00015 0.00089
Fe3 0.00207 -0.00168 0.00105
Fe4 0.00406 0.00062 0.00056
Fe5 -0.00202 -0.00121 -0.00445
Fe6 -0.00041 0.00028 -0.00023
Fe7 -0.00176 0.00026 0.00190
Fe8 -0.00229 0.00032 0.00193
Lu1 0.00096 -0.00044 -0.00757
Lu2 0.00041 -0.01126 -0.00128
Lu3 0.00633 0.00657 0.01075
Lu4 0.00012 0.01267 -0.00137
Lu5 0.00792 0.00770 -0.01003
Lu6 -0.00191 -0.17959 -0.00407
Lu7 -0.00566 0.00528 0.00843
Lu8 -0.00019 0.01278 -0.00063
Ir1 0.00370 0.00117 0.00365
Ir2 -0.00098 0.00151 0.00076
Ir3 0.00112 0.00152 0.00327
Ir4 -0.00035 -0.00091 -0.00253
Ir5 -0.00512 0.00098 0.00306
Ir6 0.00130 0.00265 -0.00099
Ir7 -0.00208 -0.00104 0.00083
Ir8 0.00085 -0.00132 -0.00574
Pt1 -0.02726 0.03137 -0.00573
Pt2 0.00119 0.00109 -0.00327
Pt3 0.02859 0.03082 0.00883
Pt4 0.00212 0.00296 -0.00220
Pt5 0.02774 0.03232 -0.00574
Pt6 -0.00068 0.00072 -0.00242
Pt7 -0.03223 0.03401 0.00998
Pt8 -0.00102 -0.00082 -0.00199

Lu6 moved by 0.00000 -0.01500 0.00000
Ti1 0.00288 0.00313 0.00026
Ti2 0.00338 -0.00434 0.00518
Ti3 0.00208 -0.00334 0.00072
Ti4 0.00253 -0.00077 -0.00878
Ti5 -0.00232 0.00388 0.00092
Ti6 -0.00193 -0.00395 0.01381
Ti7 -0.00192 -0.00380 -0.00185
Ti8 -0.00274 -0.00518 -0.01134
Fe1 0.00126 0.00072 -0.00223
Fe2 -0.00028 0.00016 0.00129
Fe3 0.00191 -0.00193 0.00087
Fe4 0.00364 0.00042 0.00026
Fe5 -0.00240 0.00023 -0.00332
Fe6 -0.00046 0.00020 0.00044
Fe7 -0.00161 -0.00051 0.00166
Fe8 -0.00173 -0.00058 0.00130
Lu1 0.00113 0.00290 0.00969
Lu2 0.00066 0.01082 -0.00126
Lu3 -0.00548 -0.00709 -0.00857
Lu4 0.00105 -0.01177 -0.00133
Lu5 -0.00690 -0.00719 0.01076
Lu6 0.00197 0.17767 0.00281
Lu7 0.00460 -0.00635 -0.00879
Lu8 -0.00130 -0.00943 -0.00114
Ir1 0.00379 -0.00133 0.00472
Ir2 -0.00010 -0.00172 -0.00103
Ir3 0.00197 -0.00153 0.00060
Ir4 0.00000 0.00252 -0.00327
Ir5 -0.00491 0.00044 0.00269
Ir6 0.00065 -0.00082 -0.00141
Ir7 -0.00227 -0.00125 0.00045
Ir8 0.00024 0.00150 -0.00480
Pt1 0.03034 -0.03352 0.00967
Pt2 0.00124 0.00127 -0.00244
Pt3 -0.02835 -0.02880 -0.00472
Pt4 0.00011 -0.00533 -0.00118
Pt5 -0.03121 -0.03437 0.00974
Pt6 -0.00087 0.00124 -0.00252
Pt7 0.03215 -0.03199 -0.00556
Pt8 -0.00079 -0.00027 -0.00226

Lu6 moved by -0.00208 -0.00265 0.01462
Ti1 0.00300 0.00306 -0.00020
Ti2 0.00440 -0.00674 0.00504
Ti3 0.00528 -0.00333 0.00406
Ti4 0.00167 -0.00036 0.00166
Ti5 -0.00237 0.00440 0.00099
Ti6 -0.00101 -0.00946 0.01411
Ti7 -0.00380 -0.00411 0.00036
Ti8 -0.00205 0.01096 0.01184
Fe1 0.00071 0.00069 0.00131
Fe2 -0.00049 0.00012 0.00037
Fe3 0.00203 -0.00184 0.00088
Fe4 0.00331 0.00068 -0.00061
Fe5 -0.00196 -0.00041 -0.00074
Fe6 -0.00028 0.00068 -0.00034
Fe7 -0.00158 -0.00002 0.00189
Fe8 -0.00198 -0.00025 0.00018
Lu1 0.00020 -0.00041 0.00333
Lu2 -0.00962 0.00172 -0.00816
Lu3 0.00458 0.00651 0.00483
Lu4 -0.00011 -0.00158 -0.00359
Lu5 -0.00908 -0.01205 0.01165
Lu6 0.02941 0.02758 -0.08915
Lu7 -0.00504 0.00658 0.00519
Lu8 0.00064 -0.00054 -0.00208
Ir1 0.00393 0.00075 0.00428
Ir2 -0.00235 -0.00077 0.00368
Ir3 0.00225 -0.00212 0.00125
Ir4 -0.00022 0.00114 -0.00257
Ir5 -0.00485 0.00066 0.00286
Ir6 0.00136 0.00028 0.00382
Ir7 -0.00229 -0.00113 0.00087
Ir8 0.00060 -0.00002 -0.00520
Pt1 0.01354 -0.01406 0.00573
Pt2 0.00121 0.00106 -0.00259
Pt3 0.00283 0.00369 0.00428
Pt4 -0.00125 -0.00023 0.01582
Pt5 -0.02006 -0.02170 0.00733
Pt6 -0.00086 0.00128 -0.00316
Pt7 -0.00859 0.00997 0.00446
Pt8 -0.00111 -0.00074 -0.00361

Lu6 moved by 0.00208 0.00265 -0.01462
Ti1 0.00282 0.00380 0.00106
Ti2 -0.00520 0.00700 -0.00760
Ti3 -0.00173 -0.00406 -0.00350
Ti4 0.00386 -0.00366 0.00056
Ti5 -0.00216 0.00426 0.00113
Ti6 -0.00282 0.00964 -0.00960
Ti7 0.00040 -0.00458 -0.00548
Ti8 -0.00346 -0.01079 -0.00939
Fe1 0.00151 0.00054 -0.00539
Fe2 -0.00023 -0.00010 0.00181
Fe3 0.00194 -0.00178 0.00103
Fe4 0.00440 0.00036 0.00143
Fe5 -0.00246 -0.00057 -0.00694
Fe6 -0.00059 -0.00020 0.00054
Fe7 -0.00179 -0.00023 0.00167
Fe8 -0.00203 -0.00001 0.00307
Lu1 0.00188 0.00280 -0.00138
Lu2 0.01070 -0.00219 0.00560
Lu3 -0.00367 -0.00706 -0.00240
Lu4 0.00127 0.00246 0.00098
Lu5 0.01028 0.01288 -0.01094
Lu6 -0.02918 -0.02941 0.09094
Lu7 0.00397 -0.00773 -0.00541
Lu8 -0.00212 0.00384 0.00040
Ir1 0.00355 -0.00086 0.00405
Ir2 0.00138 0.00056 -0.00350
Ir3 0.00085 0.00210 0.00263
Ir4 -0.00010 0.00046 -0.00326
Ir5 -0.00519 0.00075 0.00290
Ir6 0.00038 0.00157 -0.00562
Ir7 -0.00208 -0.00116 0.00039
Ir8 0.00045 0.00018 -0.00538
Pt1 -0.01188 0.01340 -0.00239
Pt2 0.00121 0.00129 -0.00312
Pt3 -0.00416 -0.00308 -0.00074
Pt4 0.00338 -0.00214 -0.02118
Pt5 0.01779 0.02078 -0.00393
Pt6 -0.00070 0.00067 -0.00180
Pt7 0.01022 -0.00946 -0.00062
Pt8 -0.00069 -0.00033 -0.00062

Lu7 moved by 0.01500 0.00000 0.00000
Ti1 0.00754 0.00348 0.00012
Ti2 0.00643 0.00003 -0.00132
Ti3 0.00638 -0.00373 0.00012
Ti4 0.00230 -0.00208 0.00128
Ti5 -0.00557 0.00433 0.00113
Ti6 -0.00252 0.00033 0.00301
Ti7 -0.00511 -0.00433 -0.00266
Ti8 -0.00188 -0.00014 0.00111
Fe1 0.00018 0.00061 -0.00229
Fe2 -0.00042 -0.00026 0.00058
Fe3 0.00444 -0.00178 0.00086
Fe4 0.00364 0.00094 0.00013
Fe5 -0.00205 -0.00043 -0.00380
Fe6 -0.00045 0.00044 0.00066
Fe7 -0.00243 -0.00021 0.00180
Fe8 -0.00197 -0.00046 0.00213
Lu1 -0.00021 0.00125 0.00007
Lu2 0.00314 0.00573 0.00539
Lu3 0.07176 -0.00021 0.00116
Lu4 0.00285 -0.00527 0.00490
Lu5 -0.00376 0.00023 0.00054
Lu6 0.00235 -0.00626 -0.00485
Lu7 -0.15124 -0.00061 -0.00147
Lu8 0.00138 0.00653 -0.00574
Ir1 0.00412 0.00003 0.00277
Ir2 -0.00152 -0.00022 -0.00027
Ir3 0.00562 -0.00033 0.00755
Ir4 -0.00096 0.00097 -0.00284
Ir5 -0.00479 0.00056 0.00464
Ir6 0.00145 0.00124 -0.00132
Ir7 0.00154 -0.00083 -0.00470
Ir8 0.00110 -0.00020 -0.00547
Pt1 0.00878 -0.00035 0.00092
Pt2 0.01404 0.01324 -0.00119
Pt3 -0.00034 0.00040 0.00178
Pt4 0.01416 -0.01309 0.00010
Pt5 -0.00401 -0.00017 0.00200
Pt6 0.01297 -0.01225 -0.00440
Pt7 0.00006 0.00020 0.00182
Pt8 0.01297 0.01259 -0.00422

Lu7 moved by -0.01500 0.00000 0.00000
Ti1 -0.00173 0.00336 0.00064
Ti2 -0.00701 0.00002 -0.00113
Ti3 -0.00280 -0.00365 0.00040
Ti4 0.00324 -0.00201 0.00100
Ti5 0.00103 0.00442 0.00104
Ti6 -0.00126 0.00026 0.00108
Ti7 0.00167 -0.00446 -0.00234
Ti8 -0.00364 -0.00004 0.00109
Fe1 0.00205 0.00059 -0.00183
Fe2 -0.00032 0.00028 0.00162
Fe3 -0.00046 -0.00182 0.00107
Fe4 0.00402 0.00010 0.00071
Fe5 -0.00237 -0.00054 -0.00394
Fe6 -0.00041 0.00004 -0.00044
Fe7 -0.00094 -0.00005 0.00177
Fe8 -0.00202 0.00020 0.00112
Lu1 0.00226 0.00120 0.00192
Lu2 -0.00210 -0.00613 -0.00780
Lu3 -0.07078 -0.00024 0.00124
Lu4 -0.00169 0.00609 -0.00749
Lu5 0.00460 0.00020 0.00045
Lu6 -0.00239 0.00401 0.00559
Lu7 0.15007 -0.00038 0.00220
Lu8 -0.00288 -0.00330 0.00410
Ir1 0.00346 -0.00019 0.00557
Ir2 0.00037 0.00004 0.00000
Ir3 -0.00279 0.00033 -0.00384
Ir4 0.00066 0.00064 -0.00301
Ir5 -0.00534 0.00085 0.00110
Ir6 0.00056 0.00062 -0.00113
Ir7 -0.00567 -0.00146 0.00584
Ir8 -0.00006 0.00040 -0.00514
Pt1 -0.00719 -0.00026 0.00257
Pt2 -0.01216 -0.01166 -0.00471
Pt3 -0.00083 0.00032 0.00184
Pt4 -0.01249 0.01155 -0.00369
Pt5 0.00202 -0.00031 0.00139
Pt6 -0.01396 0.01343 -0.00073
Pt7 0.00141 0.00036 0.00215
Pt8 -0.01418 -0.01288 -0.00022

Lu7 moved by 0.00000 0.01500 0.00000
Ti1 0.00285 0.00245 0.00819
Ti2 -0.00024 0.01354 -0.00122
Ti3 0.00181 -0.00481 -0.00734
Ti4 0.00285 -0.00177 0.00113
Ti5 -0.00229 0.01140 0.01415
Ti6 -0.00195 0.00031 0.00171
Ti7 -0.00170 0.00338 -0.01636
Ti8 -0.00279 0.00003 0.00131
Fe1 0.00126 0.00096 -0.00190
Fe2 -0.00033 0.00016 0.00103
Fe3 0.00188 -0.00215 0.00097
Fe4 0.00387 0.00088 0.00055
Fe5 -0.00232 -0.00015 -0.00383
Fe6 -0.00051 -0.00002 -0.00003
Fe7 -0.00157 -0.00073 0.00167
Fe8 -0.00198 0.00005 0.00182
Lu1 0.00106 0.00125 0.00116
Lu2 0.00651 0.00642 0.00775
Lu3 0.00058 -0.00839 0.00122
Lu4 -0.00491 0.00654 -0.00987
Lu5 0.00039 0.00575 0.00027
Lu6 -0.00526 0.00469 0.00808
Lu7 -0.00073 -0.13106 0.00020
Lu8 0.00403 0.00706 -0.00831
Ir1 0.00367 -0.00134 0.00420
Ir2 -0.00096 0.00119 0.00101
Ir3 0.00149 0.00100 0.00182
Ir4 0.00000 0.00231 -0.00413
Ir5 -0.00491 -0.00066 0.00286
Ir6 0.00118 0.00097 -0.00123
Ir7 -0.00218 -0.00012 0.00053
Ir8 0.00053 0.00017 -0.00540
Pt1 0.00090 0.00347 0.00174
Pt2 0.02003 0.02031 0.00050
Pt3 -0.00062 0.00022 0.00177
Pt4 -0.01858 0.01804 -0.00512
Pt5 -0.00109 -0.00059 0.00190
Pt6 -0.01976 0.02015 0.00091
Pt7 0.00075 0.00025 0.00196
Pt8 0.01903 0.01878 -0.00560

Lu7 moved by 0.00000 -0.01500 0.00000
Ti1 0.00296 0.00446 -0.00752
Ti2 -0.00034 -0.01351 -0.00121
Ti3 0.00177 -0.00264 0.00778
Ti4 0.00270 -0.00233 0.00115
Ti5 -0.00224 -0.00279 -0.01228
Ti6 -0.00186 0.00027 0.00238
Ti7 -0.00173 -0.01202 0.01104
Ti8 -0.00274 -0.00020 0.00088
Fe1 0.00097 0.00024 -0.00224
Fe2 -0.00040 -0.00016 0.00117
Fe3 0.00210 -0.00146 0.00099
Fe4 0.00382 0.00017 0.00027
Fe5 -0.00211 -0.00082 -0.00390
Fe6 -0.00035 0.00049 0.00024
Fe7 -0.00180 0.00047 0.00193
Fe8 -0.00204 -0.00030 0.00142
Lu1 0.00102 0.00121 0.00081
Lu2 -0.00530 -0.00682 -0.01007
Lu3 0.00047 0.00798 0.00119
Lu4 0.00624 -0.00572 0.00739
Lu5 0.00045 -0.00530 0.00072
Lu6 0.00507 -0.00694 -0.00724
Lu7 -0.00054 0.13016 0.00078
Lu8 -0.00568 -0.00384 0.00678
Ir1 0.00382 0.00118 0.00413
Ir2 -0.00019 -0.00139 -0.00129
Ir3 0.00154 -0.00100 0.00203
Ir4 -0.00031 -0.00070 -0.00172
Ir5 -0.00512 0.00208 0.00287
Ir6 0.00084 0.00091 -0.00119
Ir7 -0.00211 -0.00216 0.00074
Ir8 0.00051 0.00000 -0.00517
Pt1 0.00071 -0.00408 0.00171
Pt2 -0.01869 -0.01903 -0.00647
Pt3 -0.00054 0.00050 0.00186
Pt4 0.01979 -0.01933 0.00147
Pt5 -0.00092 0.00011 0.00162
Pt6 0.01930 -0.01926 -0.00612
Pt7 0.00072 0.00031 0.00202
Pt8 -0.01978 -0.01884 0.00111

Lu7 moved by -0.00208 -0.00265 0.01462
Ti1 0.00250 0.00681 0.00061
Ti2 -0.00127 -0.00247 -0.00395
Ti3 0.00104 -0.00667 0.00303
Ti4 0.00273 -0.00212 0.00107
Ti5 -0.00197 0.01673 0.01263
Ti6 -0.00542 0.00039 0.00619
Ti7 -0.00129 -0.02017 0.01470
Ti8 -0.00316 -0.00018 0.00098
Fe1 0.00124 0.00057 -0.00204
Fe2 -0.00003 -0.00003 0.00015
Fe3 0.00174 -0.00132 0.00523
Fe4 0.00402 0.00065 -0.00119
Fe5 -0.00230 -0.00029 -0.00367
Fe6 -0.00073 0.00026 -0.00099
Fe7 -0.00167 -0.00043 0.00585
Fe8 -0.00172 0.00006 0.00029
Lu1 0.00374 0.00124 0.00444
Lu2 0.00549 0.00703 0.00344
Lu3 -0.00965 0.00120 -0.00642
Lu4 0.00731 -0.00876 0.00634
Lu5 0.00104 -0.00062 -0.00024
Lu6 -0.00479 0.00701 0.00578
Lu7 0.01843 0.02212 -0.10535
Lu8 -0.00701 -0.00828 0.00709
Ir1 0.00397 0.00004 0.00416
Ir2 0.00026 -0.00231 -0.00104
Ir3 0.00382 -0.00021 0.01080
Ir4 0.00048 0.00240 -0.00353
Ir5 -0.00557 0.00117 0.00270
Ir6 0.00029 0.00062 -0.00141
Ir7 -0.00517 -0.00170 0.01049
Ir8 -0.00013 0.00029 -0.00551
Pt1 0.00035 -0.00092 0.01875
Pt2 0.00368 0.00300 0.00034
Pt3 -0.00051 0.00028 0.00196
Pt4 0.01057 -0.00955 0.00276
Pt5 -0.00013 -0.00016 0.00023
Pt6 -0.00693 0.00625 0.00130
Pt7 0.00073 0.00023 0.00121
Pt8 -0.01400 -0.01224 0.00285

Lu7 moved by 0.00208 0.00265 -0.01462
Ti1 0.00333 -0.00004 0.00031
Ti2 0.00070 0.00253 0.00148
Ti3 0.00255 -0.00064 -0.00239
Ti4 0.00284 -0.00197 0.00120
Ti5 -0.00260 -0.00835 -0.01071
Ti6 0.00156 0.00019 -0.00206
Ti7 -0.00218 0.01198 -0.02023
Ti8 -0.00238 0.00001 0.00121
Fe1 0.00100 0.00064 -0.00209
Fe2 -0.00069 0.00004 0.00205
Fe3 0.00227 -0.00231 -0.00335
Fe4 0.00368 0.00038 0.00201
Fe5 -0.00213 -0.00067 -0.00407
Fe6 -0.00014 0.00023 0.00121
Fe7 -0.00171 0.00017 -0.00230
Fe8 -0.00228 -0.00033 0.00296
Lu1 -0.00162 0.00121 -0.00241
Lu2 -0.00432 -0.00736 -0.00597
Lu3 0.01067 -0.00162 0.00886
Lu4 -0.00590 0.00940 -0.00891
Lu5 -0.00021 0.00105 0.00116
Lu6 0.00461 -0.00914 -0.00510
Lu7 -0.01987 -0.02351 0.10486
Lu8 0.00525 0.01125 -0.00862
Ir1 0.00353 -0.00020 0.00421
Ir2 -0.00142 0.00214 0.00079
Ir3 -0.00120 0.00020 -0.00762
Ir4 -0.00080 -0.00082 -0.00228
Ir5 -0.00448 0.00026 0.00307
Ir6 0.00174 0.00124 -0.00101
Ir7 0.00136 -0.00058 -0.01009
Ir8 0.00119 -0.00010 -0.00508
Pt1 0.00120 0.00028 -0.01343
Pt2 -0.00117 -0.00063 -0.00599
Pt3 -0.00066 0.00046 0.00167
Pt4 -0.00838 0.00732 -0.00610
Pt5 -0.00183 -0.00032 0.00324
Pt6 0.00531 -0.00433 -0.00616
Pt7 0.00074 0.00034 0.00276
Pt8 0.01246 0.01151 -0.00705

Lu8 moved by 0.01500 0.00000 0.00000
Ti1 0.00102 0.00337 -0.00050
Ti2 0.00130 0.00406 0.00275
Ti3 0.00144 -0.00361 -0.00001
Ti4 0.00745 -0.00198 0.00167
Ti5 -0.00286 0.00434 0.00143
Ti6 -0.00457 0.00018 0.00214
Ti7 -0.00128 -0.00424 -0.00270
Ti8 -0.00588 0.00013 0.00095
Fe1 0.00039 0.00057 -0.00208
Fe2 0.00002 0.00001 0.00164
Fe3 0.00342 -0.00179 0.00094
Fe4 0.00385 0.00073 0.00099
Fe5 -0.00218 -0.00045 -0.00362
Fe6 -0.00056 0.00027 -0.00023
Fe7 -0.00228 -0.00021 0.00197
Fe8 -0.00234 -0.00040 0.00107
Lu1 0.00503 0.00121 0.00086
Lu2 0.00573 0.00021 -0.00142
Lu3 0.00281 -0.00633 0.00719
Lu4 0.07356 0.00022 -0.00141
Lu5 0.00419 -0.00703 -0.00716
Lu6 -0.00854 -0.00062 0.00060
Lu7 0.00153 0.00440 -0.00523
Lu8 -0.17422 0.00382 0.00251
Ir1 0.00247 -0.00011 0.00402
Ir2 -0.00042 -0.00050 -0.00208
Ir3 0.00074 0.00013 0.00182
Ir4 0.00221 0.00193 -0.00143
Ir5 -0.00471 0.00050 0.00259
Ir6 0.00088 0.00170 0.00081
Ir7 -0.00186 -0.00103 0.00049
Ir8 0.00329 -0.00071 -0.00695
Pt1 0.02022 0.02297 0.00743
Pt2 0.00993 0.00062 -0.00109
Pt3 0.02101 -0.02363 0.00632
Pt4 0.00170 -0.00119 -0.00154
Pt5 0.01853 -0.02351 -0.00347
Pt6 -0.00399 0.00067 -0.00244
Pt7 0.02428 0.02562 -0.00450
Pt8 -0.00129 -0.00041 -0.00227

Lu8 moved by -0.01500 0.00000 0.00000
Ti1 0.00485 0.00349 0.00137
Ti2 -0.00191 -0.00411 -0.00529
Ti3 0.00215 -0.00379 0.00061
Ti4 -0.00189 -0.00217 0.00069
Ti5 -0.00172 0.00433 0.00069
Ti6 0.00073 0.00039 0.00199
Ti7 -0.00217 -0.00445 -0.00238
Ti8 0.00034 -0.00029 0.00123
Fe1 0.00184 0.00063 -0.00206
Fe2 -0.00075 0.00001 0.00053
Fe3 0.00056 -0.00183 0.00098
Fe4 0.00384 0.00030 -0.00016
Fe5 -0.00224 -0.00052 -0.00412
Fe6 -0.00031 0.00022 0.00042
Fe7 -0.00109 -0.00006 0.00158
Fe8 -0.00168 0.00014 0.00217
Lu1 -0.00293 0.00127 0.00114
Lu2 -0.00467 -0.00072 -0.00105
Lu3 -0.00179 0.00599 -0.00487
Lu4 -0.07243 0.00078 -0.00121
Lu5 -0.00335 0.00736 0.00799
Lu6 0.00850 -0.00173 -0.00001
Lu7 -0.00273 -0.00530 0.00499
Lu8 0.17284 -0.00025 -0.00541
Ir1 0.00502 -0.00007 0.00436
Ir2 -0.00083 0.00031 0.00182
Ir3 0.00235 -0.00011 0.00206
Ir4 -0.00236 -0.00030 -0.00438
Ir5 -0.00533 0.00093 0.00319
Ir6 0.00125 0.00018 -0.00322
Ir7 -0.00250 -0.00126 0.00081
Ir8 -0.00243 0.00089 -0.00356
Pt1 -0.01807 -0.02267 -0.00373
Pt2 -0.00753 0.00172 -0.00463
Pt3 -0.02150 0.02332 -0.00235
Pt4 0.00055 -0.00113 -0.00186
Pt5 -0.02108 0.02397 0.00722
Pt6 0.00244 0.00128 -0.00238
Pt7 -0.02351 -0.02620 0.00881
Pt8 -0.00051 -0.00068 -0.00195

Lu8 moved by 0.00000 0.01500 0.00000
Ti1 0.00321 0.00328 0.00045
Ti2 0.00342 0.00495 0.00544
Ti3 0.00180 -0.00349 0.00045
Ti4 0.00251 -0.00324 -0.00886
Ti5 -0.00252 0.00367 0.00113
Ti6 -0.00193 0.00449 0.01382
Ti7 -0.00183 -0.00398 -0.00215
Ti8 -0.00271 0.00498 -0.01140
Fe1 0.00125 0.00068 -0.00193
Fe2 -0.00019 0.00006 0.00133
Fe3 0.00190 -0.00175 0.00059
Fe4 0.00364 0.00036 0.00023
Fe5 -0.00239 -0.00011 -0.00358
Fe6 -0.00051 0.00046 0.00036
Fe7 -0.00164 -0.00086 0.00190
Fe8 -0.00171 0.00003 0.00138
Lu1 0.00115 -0.00032 0.00975
Lu2 0.00100 0.01205 -0.00133
Lu3 -0.00552 0.00638 -0.00869
Lu4 0.00074 -0.01056 -0.00130
Lu5 -0.00671 0.00771 0.01057
Lu6 -0.00059 0.00992 -0.00001
Lu7 0.00438 0.00501 -0.00851
Lu8 0.00137 -0.17703 0.00175
Ir1 0.00397 0.00120 0.00467
Ir2 -0.00036 -0.00165 -0.00052
Ir3 0.00191 0.00144 0.00061
Ir4 0.00024 0.00241 -0.00379
Ir5 -0.00486 0.00109 0.00275
Ir6 0.00066 -0.00040 -0.00075
Ir7 -0.00234 -0.00114 0.00041
Ir8 0.00024 0.00187 -0.00553
Pt1 0.03012 0.03294 0.00977
Pt2 0.00019 0.00521 -0.00213
Pt3 -0.02816 0.02952 -0.00473
Pt4 0.00106 -0.00129 -0.00151
Pt5 -0.03118 0.03374 0.00980
Pt6 -0.00078 0.00059 -0.00240
Pt7 0.03211 0.03253 -0.00556
Pt8 -0.00094 -0.00081 -0.00242

Lu8 moved by 0.00000 -0.01500 0.00000
Ti1 0.00263 0.00358 0.00044
Ti2 -0.00413 -0.00499 -0.00805
Ti3 0.00179 -0.00390 0.00016
Ti4 0.00306 -0.00086 0.01130
Ti5 -0.00204 0.00500 0.00101
Ti6 -0.00190 -0.00388 -0.00944
Ti7 -0.00162 -0.00471 -0.00292
Ti8 -0.00283 -0.00521 0.01382
Fe1 0.00098 0.00053 -0.00219
Fe2 -0.00053 -0.00005 0.00085
Fe3 0.00208 -0.00187 0.00130
Fe4 0.00406 0.00068 0.00060
Fe5 -0.00204 -0.00086 -0.00415
Fe6 -0.00036 0.00002 -0.00015
Fe7 -0.00173 0.00060 0.00163
Fe8 -0.00231 -0.00029 0.00185
Lu1 0.00094 0.00277 -0.00763
Lu2 0.00005 -0.01253 -0.00120
Lu3 0.00637 -0.00669 0.01086
Lu4 0.00045 0.01142 -0.00141
Lu5 0.00773 -0.00736 -0.00984
Lu6 0.00055 -0.01229 0.00062
Lu7 -0.00544 -0.00588 0.00815
Lu8 -0.00274 0.17994 -0.00539
Ir1 0.00351 -0.00137 0.00371
Ir2 -0.00083 0.00146 0.00028
Ir3 0.00118 -0.00142 0.00326
Ir4 -0.00048 -0.00076 -0.00204
Ir5 -0.00517 0.00033 0.00301
Ir6 0.00141 0.00228 -0.00164
Ir7 -0.00202 -0.00114 0.00086
Ir8 0.00073 -0.00165 -0.00502
Pt1 -0.02704 -0.03199 -0.00583
Pt2 0.00222 -0.00282 -0.00356
Pt3 0.02839 -0.03011 0.00884
Pt4 0.00119 -0.00104 -0.00188
Pt5 0.02770 -0.03266 -0.00579
Pt6 -0.00077 0.00137 -0.00257
Pt7 -0.03218 -0.03342 0.00999
Pt8 -0.00086 -0.00028 -0.00180

Lu8 moved by -0.00208 -0.00265 0.01462
Ti1 0.00631 0.00326 0.00393
Ti2 0.00312 0.00525 0.00259
Ti3 0.00199 -0.00351 -0.00016
Ti4 0.00162 -0.00357 0.00553
Ti5 -0.00451 0.00417 0.00391
Ti6 -0.00138 0.00861 0.00978
Ti7 -0.00168 -0.00437 -0.00219
Ti8 -0.00188 -0.01322 0.01688
Fe1 0.00106 0.00105 -0.00219
Fe2 -0.00065 -0.00031 0.00037
Fe3 0.00167 -0.00224 0.00446
Fe4 0.00373 0.00059 -0.00076
Fe5 -0.00209 -0.00031 -0.00370
Fe6 -0.00034 -0.00018 -0.00120
Fe7 -0.00151 -0.00026 0.00493
Fe8 -0.00175 -0.00020 0.00087
Lu1 0.00030 0.00357 0.00034
Lu2 -0.00027 -0.00266 -0.00350
Lu3 0.00680 -0.00928 0.00849
Lu4 -0.00957 0.00241 -0.00815
Lu5 -0.00622 0.00968 0.00748
Lu6 0.00146 -0.00297 -0.00081
Lu7 -0.00644 -0.00932 0.00783
Lu8 0.02703 0.03682 -0.09251
Ir1 0.00394 -0.00173 0.00443
Ir2 -0.00077 -0.00001 0.00017
Ir3 0.00194 0.00182 0.00131
Ir4 -0.00246 0.00109 0.00058
Ir5 -0.00519 0.00040 0.00346
Ir6 0.00116 0.00173 -0.00160
Ir7 -0.00233 -0.00098 0.00057
Ir8 0.00149 -0.00001 -0.00069
Pt1 0.00331 0.00174 0.00287
Pt2 -0.00076 -0.00104 0.01620
Pt3 0.01304 -0.01342 0.00681
Pt4 0.00113 -0.00113 -0.00158
Pt5 -0.00946 0.00903 0.00466
Pt6 -0.00064 0.00144 -0.00388
Pt7 -0.02028 -0.02114 0.00728
Pt8 -0.00094 -0.00085 -0.00278

Lu8 moved by 0.00208 0.00265 -0.01462
Ti1 -0.00053 0.00360 -0.00314
Ti2 -0.00383 -0.00534 -0.00504
Ti3 0.00159 -0.00389 0.00076
Ti4 0.00393 -0.00061 -0.00326
Ti5 0.00001 0.00451 -0.00184
Ti6 -0.00244 -0.00777 -0.00546
Ti7 -0.00175 -0.00432 -0.00289
Ti8 -0.00363 0.01255 -0.01417
Fe1 0.00118 0.00017 -0.00194
Fe2 -0.00007 0.00032 0.00180
Fe3 0.00229 -0.00140 -0.00250
Fe4 0.00396 0.00046 0.00158
Fe5 -0.00234 -0.00066 -0.00403
Fe6 -0.00053 0.00066 0.00143
Fe7 -0.00184 0.00001 -0.00132
Fe8 -0.00227 -0.00005 0.00236
Lu1 0.00177 -0.00105 0.00158
Lu2 0.00130 0.00217 0.00106
Lu3 -0.00602 0.00912 -0.00618
Lu4 0.01076 -0.00150 0.00544
Lu5 0.00724 -0.00948 -0.00658
Lu6 -0.00148 0.00061 0.00149
Lu7 0.00548 0.00866 -0.00820
Lu8 -0.02816 -0.03267 0.09195
Ir1 0.00353 0.00151 0.00392
Ir2 -0.00039 -0.00018 -0.00044
Ir3 0.00117 -0.00179 0.00255
Ir4 0.00233 0.00055 -0.00598
Ir5 -0.00484 0.00103 0.00229
Ir6 0.00086 0.00016 -0.00084
Ir7 -0.00204 -0.00130 0.00070
Ir8 -0.00072 0.00021 -0.00929
Pt1 -0.00186 -0.00251 0.00050
Pt2 0.00308 0.00347 -0.02395
Pt3 -0.01412 0.01404 -0.00329
Pt4 0.00112 -0.00121 -0.00181
Pt5 0.00763 -0.00959 -0.00131
Pt6 -0.00092 0.00050 -0.00106
Pt7 0.02141 0.02122 -0.00343
Pt8 -0.00086 -0.00025 -0.00146

Ir1 moved by 0.01500 0.00000 0.00000
Ti1 0.01356 -0.01270 -0.00290
Ti2 -0.00038 -0.00002 0.00842
Ti3 0.01146 0.01125 -0.00237
Ti4 0.00328 -0.00117 0.00035
Ti5 0.00483 0.01959 0.00454
Ti6 -0.00172 0.00037 0.00268
Ti7 0.00567 -0.02047 0.00141
Ti8 -0.00214 -0.00035 0.00097
Fe1 0.01846 0.00064 0.02498
Fe2 -0.00402 0.00166 0.00102
Fe3 0.00382 -0.00180 -0.00016
Fe4 0.00081 -0.00320 -0.00272
Fe5 0.01500 -0.00038 -0.02861
Fe6 0.00354 0.00026 -0.00032
Fe7 -0.00036 0.00006 0.00263
Fe8 0.00216 -0.00091 0.00099
Lu1 0.00156 0.00069 0.00110
Lu2 0.00097 -0.00001 -0.00158
Lu3 -0.00006 -0.00025 0.00138
Lu4 0.00087 0.00019 -0.00159
Lu5 0.00181 0.00028 0.00028
Lu6 -0.00122 -0.00119 0.00038
Lu7 -0.00022 -0.00057 0.00017
Lu8 -0.00201 0.00187 -0.00075
Ir1 -0.09615 0.00422 -0.00266
Ir2 0.00117 -0.00039 0.00013
Ir3 0.00371 -0.00009 0.00242
Ir4 -0.00074 0.00101 -0.00259
Ir5 0.01003 0.00032 0.00276
Ir6 -0.00063 0.00135 -0.00182
Ir7 0.00758 -0.00082 0.00088
Ir8 -0.00078 -0.00041 -0.00507
Pt1 0.00007 -0.00050 0.00115
Pt2 0.00078 -0.00011 -0.00325
Pt3 -0.00121 0.00037 0.00298
Pt4 0.00104 0.00042 -0.00246
Pt5 -0.00169 -0.00024 0.00230
Pt6 0.00051 -0.00014 -0.00317
Pt7 0.00047 0.00041 0.00098
Pt8 0.00017 0.00069 -0.00282

Ir1 moved by -0.01500 0.00000 0.00000
Ti1 -0.00835 0.02033 0.00367
Ti2 -0.00052 0.00008 -0.01086
Ti3 -0.00853 -0.01940 0.00284
Ti4 0.00220 -0.00300 0.00199
Ti5 -0.00864 -0.01008 -0.00237
Ti6 -0.00201 0.00025 0.00151
Ti7 -0.00839 0.01096 -0.00639
Ti8 -0.00332 0.00012 0.00125
Fe1 -0.01701 0.00064 -0.03021
Fe2 0.00322 -0.00184 0.00136
Fe3 0.00017 -0.00182 0.00209
Fe4 0.00681 0.00446 0.00366
Fe5 -0.01868 -0.00059 0.01993
Fe6 -0.00439 0.00026 0.00040
Fe7 -0.00290 -0.00033 0.00099
Fe8 -0.00619 0.00059 0.00213
Lu1 0.00047 0.00181 0.00090
Lu2 0.00006 -0.00048 -0.00091
Lu3 0.00096 -0.00016 0.00096
Lu4 0.00029 0.00071 -0.00107
Lu5 -0.00081 0.00015 0.00071
Lu6 0.00120 -0.00110 0.00034
Lu7 -0.00088 -0.00041 -0.00036
Lu8 0.00053 0.00140 -0.00090
Ir1 0.10514 -0.00443 0.01321
Ir2 -0.00239 0.00019 -0.00076
Ir3 -0.00055 0.00007 0.00151
Ir4 0.00040 0.00063 -0.00327
Ir5 -0.02157 0.00111 0.00296
Ir6 0.00263 0.00049 -0.00048
Ir7 -0.01190 -0.00145 0.00045
Ir8 0.00180 0.00062 -0.00559
Pt1 0.00154 -0.00011 0.00225
Pt2 0.00165 0.00242 -0.00257
Pt3 0.00005 0.00035 0.00065
Pt4 0.00120 -0.00271 -0.00104
Pt5 -0.00028 -0.00022 0.00114
Pt6 -0.00206 0.00219 -0.00172
Pt7 0.00100 0.00013 0.00300
Pt8 -0.00196 -0.00188 -0.00137

Ir1 moved by 0.00000 0.01500 0.00000
Ti1 -0.00887 0.02014 0.00316
Ti2 -0.00056 0.00185 -0.00100
Ti3 0.00936 0.01007 -0.00050
Ti4 0.00394 -0.00229 0.00331
Ti5 0.00261 0.01302 0.00464
Ti6 -0.00103 0.00025 -0.00053
Ti7 -0.00655 0.00432 -0.00518
Ti8 -0.00312 -0.00025 0.00264
Fe1 0.00013 0.00291 -0.00203
Fe2 0.00124 0.01610 -0.01890
Fe3 0.00193 -0.00371 0.00096
Fe4 -0.00052 0.01744 0.01762
Fe5 -0.00159 0.00374 -0.00437
Fe6 -0.00064 0.00119 -0.00423
Fe7 -0.00101 -0.00231 0.00175
Fe8 -0.00228 0.00030 0.00643
Lu1 0.00040 0.00102 -0.00077
Lu2 0.00034 0.00004 -0.00108
Lu3 0.00040 -0.00185 0.00146
Lu4 0.00064 0.00088 -0.00165
Lu5 0.00073 0.00099 0.00083
Lu6 0.00004 0.00008 0.00141
Lu7 -0.00044 -0.00175 -0.00016
Lu8 -0.00076 0.00294 -0.00228
Ir1 0.00824 -0.13759 0.00353
Ir2 -0.00072 -0.00155 0.00069
Ir3 0.00170 0.00928 0.00189
Ir4 0.00007 0.00254 -0.00297
Ir5 -0.00478 -0.01472 0.00230
Ir6 0.00125 -0.00057 -0.00122
Ir7 -0.00198 0.01456 0.00041
Ir8 0.00074 0.00192 -0.00605
Pt1 0.00082 -0.00024 0.00212
Pt2 0.00119 0.02013 0.01816
Pt3 -0.00061 -0.00011 0.00159
Pt4 0.00164 0.01695 -0.02149
Pt5 -0.00097 -0.00017 0.00211
Pt6 -0.00112 0.00293 -0.00146
Pt7 0.00065 -0.00013 0.00210
Pt8 -0.00050 0.00158 -0.00318

Ir1 moved by 0.00000 -0.01500 0.00000
Ti1 0.01357 -0.01222 -0.00214
Ti2 -0.00033 -0.00181 -0.00113
Ti3 -0.00685 -0.01850 0.00112
Ti4 0.00162 -0.00186 -0.00093
Ti5 -0.00621 -0.00352 -0.00230
Ti6 -0.00274 0.00030 0.00465
Ti7 0.00406 -0.01386 0.00032
Ti8 -0.00235 0.00007 -0.00049
Fe1 0.00187 -0.00175 -0.00207
Fe2 -0.00183 -0.01565 0.02017
Fe3 0.00199 0.00011 0.00102
Fe4 0.00836 -0.01686 -0.01766
Fe5 -0.00260 -0.00474 -0.00346
Fe6 -0.00022 -0.00078 0.00424
Fe7 -0.00230 0.00203 0.00186
Fe8 -0.00174 -0.00047 -0.00335
Lu1 0.00167 0.00147 0.00279
Lu2 0.00070 -0.00056 -0.00143
Lu3 0.00052 0.00143 0.00096
Lu4 0.00052 0.00007 -0.00104
Lu5 0.00032 -0.00056 0.00035
Lu6 -0.00006 -0.00242 -0.00072
Lu7 -0.00066 0.00077 0.00002
Lu8 -0.00072 0.00037 0.00059
Ir1 -0.00044 0.13750 0.00368
Ir2 -0.00048 0.00134 -0.00090
Ir3 0.00143 -0.00927 0.00191
Ir4 -0.00036 -0.00091 -0.00285
Ir5 -0.00558 0.01617 0.00329
Ir6 0.00077 0.00250 -0.00109
Ir7 -0.00247 -0.01685 0.00088
Ir8 0.00028 -0.00174 -0.00457
Pt1 0.00079 -0.00036 0.00132
Pt2 0.00129 -0.01702 -0.02288
Pt3 -0.00055 0.00083 0.00203
Pt4 0.00065 -0.02005 0.01910
Pt5 -0.00101 -0.00029 0.00138
Pt6 -0.00042 -0.00103 -0.00346
Pt7 0.00083 0.00067 0.00189
Pt8 -0.00130 -0.00261 -0.00103

Ir1 moved by -0.00208 -0.00265 0.01462
Ti1 0.00623 0.00048 0.00163
Ti2 0.00216 -0.00033 -0.00402
Ti3 0.00126 -0.00643 0.00230
Ti4 0.00298 -0.00162 0.00024
Ti5 -0.00712 -0.00051 0.00262
Ti6 -0.00213 -0.00042 0.00092
Ti7 -0.00471 -0.00147 0.00003
Ti8 -0.00344 0.00061 -0.00064
Fe1 0.02441 0.00031 0.02807
Fe2 -0.00151 -0.01631 0.01525
Fe3 0.00043 -0.00159 0.00041
Fe4 0.00318 0.01170 0.00752
Fe5 -0.02278 -0.00164 0.02262
Fe6 -0.00024 -0.00131 0.00055
Fe7 -0.00170 0.00054 0.00220
Fe8 -0.00235 0.00119 0.00016
Lu1 0.00141 0.00110 0.00069
Lu2 0.00081 -0.00022 -0.00134
Lu3 0.00123 0.00007 0.00111
Lu4 0.00074 0.00027 -0.00102
Lu5 0.00309 0.00014 0.00454
Lu6 -0.00017 -0.00188 0.00012
Lu7 -0.00196 -0.00022 -0.00030
Lu8 -0.00074 0.00185 -0.00031
Ir1 0.00897 0.02377 -0.13253
Ir2 -0.00100 -0.00002 0.00340
Ir3 0.00077 -0.00147 0.00552
Ir4 -0.00009 0.00023 -0.00039
Ir5 -0.00730 0.00295 -0.00623
Ir6 0.00090 0.00131 0.00606
Ir7 -0.00280 -0.00362 -0.00333
Ir8 0.00121 -0.00063 -0.00403
Pt1 0.00216 -0.00021 0.00209
Pt2 0.00171 0.01944 0.01519
Pt3 -0.00077 0.00025 0.00260
Pt4 0.00096 -0.02606 0.02373
Pt5 -0.00175 0.00004 0.00257
Pt6 -0.00154 0.00212 -0.00141
Pt7 0.00143 -0.00012 0.00426
Pt8 -0.00195 -0.00234 -0.00081

Ir1 moved by 0.00208 0.00265 -0.01462
Ti1 -0.00068 0.00640 -0.00062
Ti2 -0.00307 0.00036 0.00199
Ti3 0.00201 -0.00107 -0.00159
Ti4 0.00250 -0.00257 0.00199
Ti5 0.00301 0.00936 -0.00023
Ti6 -0.00163 0.00108 0.00305
Ti7 0.00160 -0.00737 -0.00481
Ti8 -0.00202 -0.00088 0.00273
Fe1 -0.02359 0.00091 -0.03343
Fe2 0.00084 0.01706 -0.01350
Fe3 0.00345 -0.00203 0.00155
Fe4 0.00448 -0.01089 -0.00666
Fe5 0.01999 0.00074 -0.03189
Fe6 -0.00059 0.00184 -0.00025
Fe7 -0.00152 -0.00081 0.00142
Fe8 -0.00163 -0.00155 0.00324
Lu1 0.00063 0.00140 0.00125
Lu2 0.00023 -0.00028 -0.00115
Lu3 -0.00035 -0.00050 0.00128
Lu4 0.00043 0.00066 -0.00166
Lu5 -0.00189 0.00029 -0.00316
Lu6 0.00013 -0.00041 0.00056
Lu7 0.00090 -0.00076 0.00016
Lu8 -0.00076 0.00143 -0.00143
Ir1 -0.00197 -0.02349 0.14150
Ir2 -0.00017 -0.00019 -0.00391
Ir3 0.00241 0.00142 -0.00169
Ir4 -0.00026 0.00140 -0.00549
Ir5 -0.00294 -0.00152 0.01201
Ir6 0.00112 0.00055 -0.00865
Ir7 -0.00161 0.00132 0.00454
Ir8 -0.00017 0.00086 -0.00657
Pt1 -0.00056 -0.00040 0.00132
Pt2 0.00077 -0.01618 -0.02048
Pt3 -0.00039 0.00048 0.00102
Pt4 0.00133 0.02205 -0.02588
Pt5 -0.00022 -0.00050 0.00089
Pt6 -0.00002 -0.00012 -0.00367
Pt7 0.00006 0.00066 -0.00023
Pt8 0.00012 0.00117 -0.00352

Ir2 moved by 0.01500 0.00000 0.00000
Ti1 0.00318 0.00319 -0.00056
Ti2 -0.00043 -0.00003 -0.00163
Ti3 0.00257 -0.00362 0.00046
Ti4 0.01294 0.01161 -0.00159
Ti5 -0.00192 0.00490 0.00162
Ti6 0.00810 0.01448 0.00538
Ti7 -0.00153 -0.00512 -0.00134
Ti8 0.01230 -0.02072 0.00411
Fe1 0.01792 -0.00104 0.02034
Fe2 0.00363 0.00050 0.00005
Fe3 0.00309 -0.00184 0.00009
Fe4 0.00710 0.00060 -0.00010
Fe5 0.01566 -0.00035 -0.02945
Fe6 -0.00370 0.00184 0.00275
Fe7 -0.00101 0.00000 0.00297
Fe8 -0.00201 0.00019 -0.00115
Lu1 0.01859 -0.02568 -0.00117
Lu2 0.00057 -0.00093 0.00236
Lu3 0.00079 -0.00041 0.00139
Lu4 -0.00018 0.00057 -0.00201
Lu5 -0.00042 0.00042 0.00078
Lu6 0.00238 -0.00160 -0.00138
Lu7 -0.00155 -0.00085 0.00055
Lu8 -0.00059 0.00188 -0.00095
Ir1 0.00552 -0.00020 0.00415
Ir2 -0.12231 0.02176 0.00180
Ir3 0.00079 0.00002 0.00191
Ir4 -0.00062 -0.00087 -0.00174
Ir5 -0.00684 0.00072 0.00349
Ir6 0.01489 -0.00093 -0.00223
Ir7 -0.00379 -0.00107 0.00037
Ir8 0.01090 0.00004 -0.00557
Pt1 0.00285 0.00014 0.00231
Pt2 0.00031 0.00110 -0.00353
Pt3 0.00158 0.00076 0.00030
Pt4 0.00077 -0.00107 -0.00119
Pt5 0.00043 0.00076 0.00158
Pt6 -0.00116 0.00105 -0.00220
Pt7 0.00224 0.00029 0.00221
Pt8 -0.00103 -0.00054 -0.00312

Ir2 moved by -0.01500 0.00000 0.00000
Ti1 0.00268 0.00357 0.00132
Ti2 -0.00016 0.00007 -0.00084
Ti3 0.00105 -0.00369 0.00011
Ti4 -0.00671 -0.01504 0.00394
Ti5 -0.00268 0.00370 0.00046
Ti6 -0.01258 -0.01462 -0.00113
Ti7 -0.00196 -0.00351 -0.00374
Ti8 -0.01865 0.02162 -0.00186
Fe1 -0.01487 0.00227 -0.02357
Fe2 -0.00434 -0.00049 0.00219
Fe3 0.00093 -0.00179 0.00176
Fe4 0.00058 0.00040 0.00097
Fe5 -0.02076 -0.00062 0.02288
Fe6 0.00278 -0.00160 -0.00272
Fe7 -0.00235 -0.00026 0.00055
Fe8 -0.00200 -0.00031 0.00423
Lu1 -0.01573 0.02711 0.00314
Lu2 0.00066 0.00044 -0.00485
Lu3 0.00022 -0.00001 0.00101
Lu4 0.00144 0.00032 -0.00058
Lu5 0.00125 -0.00004 0.00008
Lu6 -0.00265 -0.00071 0.00189
Lu7 0.00034 -0.00008 -0.00078
Lu8 -0.00101 0.00141 -0.00069
Ir1 0.00196 0.00004 0.00454
Ir2 0.12222 -0.02183 -0.00394
Ir3 0.00226 -0.00002 0.00196
Ir4 0.00035 0.00250 -0.00413
Ir5 -0.00318 0.00069 0.00214
Ir6 -0.01402 0.00275 -0.00013
Ir7 -0.00060 -0.00121 0.00100
Ir8 -0.00982 0.00024 -0.00505
Pt1 -0.00121 -0.00080 0.00114
Pt2 0.00214 0.00126 -0.00212
Pt3 -0.00270 -0.00001 0.00328
Pt4 0.00146 -0.00125 -0.00219
Pt5 -0.00243 -0.00131 0.00185
Pt6 -0.00041 0.00089 -0.00269
Pt7 -0.00076 0.00036 0.00170
Pt8 -0.00076 -0.00053 -0.00110

Ir2 moved by 0.00000 0.01500 0.00000
Ti1 0.00301 0.00323 -0.00122
Ti2 -0.00022 0.00032 -0.00130
Ti3 0.00270 -0.00422 0.00255
Ti4 0.01030 0.00714 -0.00347
Ti5 -0.00237 0.00457 -0.00031
Ti6 0.00078 0.00975 0.00578
Ti7 -0.00202 -0.00438 -0.00076
Ti8 -0.02064 0.02220 -0.00251
Fe1 0.00419 0.00517 -0.00112
Fe2 -0.00125 0.00036 0.00554
Fe3 0.00229 -0.00277 0.00049
Fe4 0.00498 0.00193 -0.00436
Fe5 -0.00228 0.00148 -0.00346
Fe6 -0.00065 0.01474 0.01932
Fe7 -0.00220 -0.00186 0.00189
Fe8 -0.00366 0.00901 -0.00871
Lu1 -0.01833 0.02780 0.00211
Lu2 0.00183 0.00087 -0.00336
Lu3 0.00025 -0.00009 0.00076
Lu4 0.00127 -0.00148 -0.00130
Lu5 0.00037 0.00152 0.00248
Lu6 -0.00122 0.00044 -0.00031
Lu7 -0.00074 0.00082 -0.00215
Lu8 -0.00121 0.00009 -0.00109
Ir1 0.00345 -0.00152 0.00397
Ir2 0.02122 -0.14103 0.00635
Ir3 0.00146 0.00216 0.00201
Ir4 0.00143 0.01220 -0.00271
Ir5 -0.00555 -0.00054 0.00240
Ir6 0.00320 -0.00783 -0.00128
Ir7 -0.00203 -0.00028 0.00049
Ir8 0.00045 0.01485 -0.00443
Pt1 0.00078 0.00555 0.00739
Pt2 0.00149 0.00152 -0.00260
Pt3 0.00024 0.01581 -0.01501
Pt4 0.00099 -0.00149 -0.00174
Pt5 -0.00081 0.00186 0.00342
Pt6 -0.00087 0.00124 -0.00232
Pt7 0.00038 0.00163 0.00071
Pt8 -0.00099 -0.00084 -0.00205

Ir2 moved by 0.00000 -0.01500 0.00000
Ti1 0.00296 0.00359 0.00209
Ti2 -0.00034 -0.00025 -0.00110
Ti3 0.00093 -0.00312 -0.00203
Ti4 -0.00365 -0.01069 0.00574
Ti5 -0.00229 0.00404 0.00247
Ti6 -0.00551 -0.01001 -0.00165
Ti7 -0.00148 -0.00429 -0.00434
Ti8 0.01356 -0.02126 0.00463
Fe1 -0.00170 -0.00408 -0.00324
Fe2 0.00054 -0.00041 -0.00327
Fe3 0.00181 -0.00083 0.00137
Fe4 0.00269 -0.00086 0.00525
Fe5 -0.00231 -0.00244 -0.00441
Fe6 -0.00025 -0.01395 -0.01855
Fe7 -0.00124 0.00158 0.00162
Fe8 -0.00022 -0.00962 0.01247
Lu1 0.02179 -0.02643 -0.00016
Lu2 -0.00057 -0.00138 0.00072
Lu3 0.00079 -0.00034 0.00169
Lu4 0.00001 0.00238 -0.00133
Lu5 0.00045 -0.00111 -0.00158
Lu6 0.00096 -0.00280 0.00078
Lu7 -0.00049 -0.00176 0.00198
Lu8 -0.00040 0.00321 -0.00059
Ir1 0.00402 0.00135 0.00440
Ir2 -0.02241 0.14070 -0.00569
Ir3 0.00158 -0.00216 0.00185
Ir4 -0.00167 -0.01046 -0.00301
Ir5 -0.00454 0.00206 0.00324
Ir6 -0.00130 0.00980 -0.00094
Ir7 -0.00234 -0.00207 0.00080
Ir8 0.00046 -0.01450 -0.00614
Pt1 0.00084 -0.00653 -0.00438
Pt2 0.00094 0.00083 -0.00313
Pt3 -0.00133 -0.01449 0.01775
Pt4 0.00126 -0.00082 -0.00163
Pt5 -0.00117 -0.00226 -0.00002
Pt6 -0.00069 0.00070 -0.00263
Pt7 0.00110 -0.00117 0.00318
Pt8 -0.00081 -0.00022 -0.00218

Ir2 moved by -0.00208 -0.00265 0.01462
Ti1 0.00398 0.00198 0.00023
Ti2 0.00010 -0.00003 -0.00126
Ti3 0.00262 -0.00259 -0.00044
Ti4 0.00477 -0.00518 0.00400
Ti5 -0.00395 0.00300 0.00098
Ti6 -0.00809 -0.00510 0.00319
Ti7 -0.00298 -0.00302 -0.00383
Ti8 -0.00767 0.00041 0.00118
Fe1 0.01866 -0.00207 0.01718
Fe2 -0.00032 0.00115 0.00066
Fe3 0.00254 -0.00128 0.00080
Fe4 0.00363 -0.00051 0.00080
Fe5 -0.03237 -0.00118 0.03498
Fe6 0.00047 0.01249 0.00854
Fe7 -0.00262 -0.00032 0.00161
Fe8 -0.00121 -0.01058 0.01077
Lu1 0.00479 0.00000 0.00020
Lu2 0.00139 0.00033 -0.00185
Lu3 0.00056 -0.00026 0.00107
Lu4 0.00252 -0.00023 -0.00096
Lu5 0.00036 -0.00102 -0.00031
Lu6 0.00130 -0.00051 0.00438
Lu7 -0.00060 0.00049 -0.00054
Lu8 -0.00268 0.00150 -0.00082
Ir1 0.00392 0.00097 0.00824
Ir2 0.01572 0.02717 -0.12061
Ir3 0.00144 -0.00038 0.00399
Ir4 0.00052 -0.00111 0.00211
Ir5 -0.00392 0.00132 0.00985
Ir6 -0.00003 0.00353 -0.00790
Ir7 -0.00158 -0.00156 0.00081
Ir8 -0.00128 -0.00336 -0.00919
Pt1 0.00132 0.00226 0.00803
Pt2 0.00241 0.00105 -0.00195
Pt3 -0.00222 -0.01612 0.02167
Pt4 0.00102 -0.00104 -0.00023
Pt5 -0.00082 0.00051 0.00266
Pt6 -0.00217 0.00122 -0.00120
Pt7 0.00124 -0.00108 0.00357
Pt8 -0.00080 -0.00091 -0.00036

Ir2 moved by 0.00208 0.00265 -0.01462
Ti1 0.00206 0.00475 0.00084
Ti2 -0.00067 0.00006 -0.00114
Ti3 0.00110 -0.00468 0.00111
Ti4 0.00128 0.00124 -0.00187
Ti5 -0.00078 0.00551 0.00134
Ti6 0.00384 0.00558 0.00070
Ti7 -0.00061 -0.00552 -0.00110
Ti8 0.00172 -0.00054 0.00074
Fe1 -0.01529 0.00320 -0.02059
Fe2 -0.00040 -0.00110 0.00133
Fe3 0.00163 -0.00235 0.00103
Fe4 0.00408 0.00147 -0.00011
Fe5 0.02597 0.00021 -0.04064
Fe6 -0.00132 -0.01178 -0.00856
Fe7 -0.00092 0.00010 0.00188
Fe8 -0.00265 0.00977 -0.00731
Lu1 -0.00256 0.00260 0.00163
Lu2 0.00000 -0.00083 -0.00105
Lu3 0.00047 -0.00016 0.00138
Lu4 -0.00119 0.00112 -0.00167
Lu5 0.00046 0.00139 0.00119
Lu6 -0.00173 -0.00180 -0.00423
Lu7 -0.00064 -0.00140 0.00037
Lu8 0.00103 0.00179 -0.00086
Ir1 0.00345 -0.00111 0.00040
Ir2 -0.01612 -0.02831 0.11984
Ir3 0.00164 0.00036 -0.00007
Ir4 -0.00083 0.00275 -0.00782
Ir5 -0.00615 0.00023 -0.00396
Ir6 0.00211 -0.00152 0.00535
Ir7 -0.00279 -0.00081 0.00043
Ir8 0.00237 0.00351 -0.00134
Pt1 0.00031 -0.00332 -0.00484
Pt2 0.00003 0.00130 -0.00376
Pt3 0.00116 0.01824 -0.01918
Pt4 0.00123 -0.00129 -0.00318
Pt5 -0.00114 -0.00100 0.00093
Pt6 0.00059 0.00073 -0.00373
Pt7 0.00024 0.00172 0.00048
Pt8 -0.00100 -0.00017 -0.00391

Ir3 moved by 0.01500 0.00000 0.00000
Ti1 0.01201 0.01976 -0.00340
Ti2 -0.00046 0.00012 -0.00165
Ti3 0.00953 -0.01885 -0.00290
Ti4 0.00251 -0.00146 0.00063
Ti5 0.00491 -0.00541 0.00586
Ti6 -0.00086 -0.00055 0.00361
Ti7 0.00525 0.00594 0.00255
Ti8 -0.00178 0.00109 0.00161
Fe1 0.00261 0.00084 -0.00258
Fe2 -0.00407 0.00017 0.00215
Fe3 0.01648 -0.00214 0.02192
Fe4 0.00146 0.00200 -0.00125
Fe5 -0.00058 -0.00041 -0.00244
Fe6 0.00374 0.00032 -0.00051
Fe7 0.01824 -0.00011 -0.02588
Fe8 0.00259 0.00039 0.00072
Lu1 0.00114 0.00082 0.00101
Lu2 0.00052 -0.00033 -0.00163
Lu3 0.00286 -0.00022 0.00020
Lu4 0.00071 0.00047 -0.00139
Lu5 0.00148 0.00027 0.00041
Lu6 -0.00091 -0.00161 0.00088
Lu7 0.00373 -0.00051 0.00321
Lu8 -0.00155 0.00204 -0.00048
Ir1 0.00591 0.00005 0.00370
Ir2 -0.00130 -0.00015 -0.00037
Ir3 -0.09866 -0.00399 0.01105
Ir4 0.00115 0.00080 -0.00576
Ir5 0.00467 0.00044 0.00215
Ir6 -0.00058 0.00052 -0.00148
Ir7 0.00690 -0.00097 -0.00033
Ir8 -0.00144 0.00002 -0.00388
Pt1 0.00012 -0.00013 0.00282
Pt2 0.00274 0.00049 -0.00378
Pt3 -0.00133 0.00040 0.00135
Pt4 0.00309 -0.00041 -0.00267
Pt5 -0.00136 -0.00044 0.00022
Pt6 0.00015 0.00130 -0.00297
Pt7 0.00050 0.00034 0.00207
Pt8 -0.00012 -0.00096 -0.00272

Ir3 moved by -0.01500 0.00000 0.00000
Ti1 -0.00693 -0.01351 0.00423
Ti2 -0.00030 -0.00009 -0.00086
Ti3 -0.00672 0.01207 0.00345
Ti4 0.00299 -0.00254 0.00173
Ti5 -0.00881 0.01362 -0.00368
Ti6 -0.00289 0.00106 0.00055
Ti7 -0.00807 -0.01419 -0.00753
Ti8 -0.00370 -0.00119 0.00062
Fe1 -0.00045 0.00038 -0.00153
Fe2 0.00338 0.00005 0.00021
Fe3 -0.01319 -0.00152 -0.02082
Fe4 0.00624 -0.00122 0.00223
Fe5 -0.00381 -0.00056 -0.00528
Fe6 -0.00461 0.00012 0.00059
Fe7 -0.02079 -0.00013 0.02832
Fe8 -0.00663 -0.00059 0.00241
Lu1 0.00089 0.00154 0.00099
Lu2 0.00052 -0.00016 -0.00087
Lu3 -0.00211 -0.00020 0.00236
Lu4 0.00045 0.00044 -0.00127
Lu5 -0.00052 0.00017 0.00047
Lu6 0.00088 -0.00076 -0.00015
Lu7 -0.00467 -0.00047 -0.00314
Lu8 0.00007 0.00131 -0.00117
Ir1 0.00165 -0.00022 0.00472
Ir2 0.00017 -0.00004 0.00007
Ir3 0.10152 0.00406 -0.00576
Ir4 -0.00152 0.00082 -0.00044
Ir5 -0.01480 0.00098 0.00366
Ir6 0.00258 0.00134 -0.00100
Ir7 -0.01080 -0.00133 0.00158
Ir8 0.00247 0.00017 -0.00654
Pt1 0.00150 -0.00047 0.00065
Pt2 -0.00032 0.00189 -0.00197
Pt3 0.00015 0.00033 0.00224
Pt4 -0.00084 -0.00193 -0.00076
Pt5 -0.00062 -0.00005 0.00328
Pt6 -0.00169 0.00056 -0.00193
Pt7 0.00100 0.00025 0.00185
Pt8 -0.00168 -0.00004 -0.00148

Ir3 moved by 0.00000 0.01500 0.00000
Ti1 0.01076 0.01650 -0.00264
Ti2 -0.00031 -0.00393 -0.00106
Ti3 -0.00463 0.00874 0.00232
Ti4 0.00213 -0.00196 -0.00059
Ti5 -0.00632 0.01409 -0.00260
Ti6 -0.00287 0.00006 0.00466
Ti7 0.00375 0.00684 0.00108
Ti8 -0.00245 -0.00011 -0.00098
Fe1 0.00110 -0.00106 -0.00217
Fe2 -0.00016 0.01523 0.01908
Fe3 0.00258 0.00046 0.00071
Fe4 0.00659 0.01825 -0.01757
Fe5 -0.00261 -0.00274 -0.00369
Fe6 -0.00064 0.00122 0.00402
Fe7 -0.00207 0.00316 0.00221
Fe8 -0.00152 0.00076 -0.00300
Lu1 0.00170 0.00095 0.00239
Lu2 0.00074 -0.00021 -0.00124
Lu3 0.00058 0.00112 0.00103
Lu4 0.00045 0.00050 -0.00126
Lu5 0.00034 -0.00119 0.00039
Lu6 -0.00019 0.00035 -0.00160
Lu7 -0.00083 0.00051 -0.00006
Lu8 -0.00062 0.00310 0.00126
Ir1 0.00368 0.00920 0.00430
Ir2 -0.00053 0.00206 -0.00013
Ir3 -0.00233 -0.12582 0.00236
Ir4 -0.00044 -0.00122 -0.00310
Ir5 -0.00538 0.01655 0.00321
Ir6 0.00053 0.00197 -0.00109
Ir7 -0.00243 -0.01522 0.00079
Ir8 0.00068 -0.00081 -0.00476
Pt1 0.00090 -0.00055 0.00139
Pt2 0.00205 0.01480 -0.01499
Pt3 -0.00052 0.00040 0.00207
Pt4 0.00014 0.01283 0.01070
Pt5 -0.00093 -0.00043 0.00146
Pt6 -0.00122 0.00329 -0.00353
Pt7 0.00075 0.00046 0.00188
Pt8 -0.00046 0.00178 -0.00117

Ir3 moved by 0.00000 -0.01500 0.00000
Ti1 -0.00593 -0.01027 0.00377
Ti2 -0.00045 0.00396 -0.00137
Ti3 0.00726 -0.01552 -0.00154
Ti4 0.00338 -0.00206 0.00289
Ti5 0.00265 -0.00601 0.00503
Ti6 -0.00092 0.00049 -0.00051
Ti7 -0.00632 -0.01493 -0.00586
Ti8 -0.00303 -0.00002 0.00311
Fe1 0.00108 0.00223 -0.00189
Fe2 -0.00054 -0.01557 -0.01778
Fe3 0.00119 -0.00403 0.00130
Fe4 0.00109 -0.01674 0.01749
Fe5 -0.00177 0.00177 -0.00399
Fe6 -0.00027 -0.00063 -0.00399
Fe7 -0.00108 -0.00339 0.00154
Fe8 -0.00251 -0.00110 0.00609
Lu1 0.00036 0.00142 -0.00036
Lu2 0.00030 -0.00026 -0.00129
Lu3 0.00023 -0.00153 0.00154
Lu4 0.00071 0.00040 -0.00143
Lu5 0.00057 0.00162 0.00058
Lu6 0.00016 -0.00270 0.00222
Lu7 -0.00017 -0.00149 0.00010
Lu8 -0.00087 0.00023 -0.00299
Ir1 0.00385 -0.00935 0.00393
Ir2 -0.00056 -0.00226 -0.00015
Ir3 0.00569 0.12566 0.00091
Ir4 0.00010 0.00285 -0.00272
Ir5 -0.00473 -0.01512 0.00244
Ir6 0.00143 -0.00011 -0.00131
Ir7 -0.00184 0.01294 0.00009
Ir8 0.00034 0.00094 -0.00571
Pt1 0.00072 -0.00006 0.00206
Pt2 0.00034 -0.01308 0.00998
Pt3 -0.00065 0.00033 0.00160
Pt4 0.00207 -0.01452 -0.01341
Pt5 -0.00106 -0.00006 0.00203
Pt6 -0.00029 -0.00129 -0.00139
Pt7 0.00073 0.00012 0.00212
Pt8 -0.00130 -0.00290 -0.00305

Ir3 moved by -0.00208 -0.00265 0.01462
Ti1 0.00376 -0.00075 0.00489
Ti2 0.00447 0.00071 -0.00032
Ti3 0.00508 -0.00395 0.00395
Ti4 0.00218 -0.00234 0.00069
Ti5 -0.00569 0.00452 0.00518
Ti6 -0.00130 0.00143 0.00013
Ti7 -0.00708 -0.00908 0.00026
Ti8 -0.00275 -0.00100 0.00023
Fe1 0.00050 0.00106 -0.00182
Fe2 -0.00037 0.00993 0.00791
Fe3 0.01795 -0.00287 0.02058
Fe4 0.00241 -0.01599 0.01250
Fe5 -0.00128 -0.00028 -0.00350
Fe6 -0.00078 0.00157 -0.00121
Fe7 -0.02811 -0.00038 0.03715
Fe8 -0.00319 -0.00162 0.00178
Lu1 0.00070 0.00147 0.00027
Lu2 0.00042 -0.00002 -0.00114
Lu3 -0.00295 -0.00050 0.00767
Lu4 0.00076 0.00024 -0.00162
Lu5 -0.00202 0.00055 0.00060
Lu6 0.00017 -0.00009 0.00015
Lu7 0.00466 -0.00077 0.00980
Lu8 -0.00078 0.00007 -0.00215
Ir1 0.00391 -0.00175 0.00789
Ir2 -0.00049 -0.00037 0.00191
Ir3 0.02392 0.02358 -0.13738
Ir4 -0.00244 0.00160 0.00018
Ir5 -0.00642 -0.00230 -0.00115
Ir6 0.00159 0.00114 -0.00068
Ir7 -0.00239 0.00173 -0.00682
Ir8 -0.00012 0.00008 0.00185
Pt1 0.00054 -0.00024 0.00296
Pt2 -0.00078 -0.01477 0.01325
Pt3 0.00035 0.00050 0.00248
Pt4 -0.00084 0.00904 0.00967
Pt5 -0.00045 -0.00049 0.00384
Pt6 -0.00121 -0.00040 -0.00145
Pt7 -0.00037 0.00061 0.00300
Pt8 -0.00160 0.00003 -0.00149

Ir3 moved by 0.00208 0.00265 -0.01462
Ti1 0.00171 0.00767 -0.00381
Ti2 -0.00526 -0.00068 -0.00211
Ti3 -0.00183 -0.00361 -0.00321
Ti4 0.00332 -0.00165 0.00151
Ti5 0.00141 0.00420 -0.00277
Ti6 -0.00252 -0.00098 0.00393
Ti7 0.00396 0.00039 -0.00514
Ti8 -0.00272 0.00093 0.00185
Fe1 0.00166 0.00014 -0.00231
Fe2 -0.00037 -0.01015 -0.00572
Fe3 -0.01489 -0.00071 -0.01936
Fe4 0.00530 0.01779 -0.01208
Fe5 -0.00306 -0.00068 -0.00421
Fe6 -0.00012 -0.00116 0.00153
Fe7 0.02663 0.00014 -0.03542
Fe8 -0.00082 0.00141 0.00155
Lu1 0.00138 0.00090 0.00170
Lu2 0.00063 -0.00046 -0.00138
Lu3 0.00345 0.00007 -0.00460
Lu4 0.00041 0.00067 -0.00105
Lu5 0.00297 -0.00011 0.00033
Lu6 -0.00021 -0.00227 0.00051
Lu7 -0.00540 -0.00022 -0.00931
Lu8 -0.00072 0.00327 0.00045
Ir1 0.00358 0.00159 0.00047
Ir2 -0.00064 0.00023 -0.00223
Ir3 -0.02167 -0.02339 0.14175
Ir4 0.00215 -0.00004 -0.00634
Ir5 -0.00359 0.00374 0.00687
Ir6 0.00041 0.00075 -0.00174
Ir7 -0.00191 -0.00408 0.00819
Ir8 0.00120 0.00003 -0.01259
Pt1 0.00107 -0.00037 0.00051
Pt2 0.00317 0.01598 -0.01818
Pt3 -0.00153 0.00022 0.00113
Pt4 0.00307 -0.01077 -0.01284
Pt5 -0.00154 -0.00001 -0.00032
Pt6 -0.00033 0.00222 -0.00361
Pt7 0.00186 -0.00004 0.00095
Pt8 -0.00019 -0.00103 -0.00287

Ir4 moved by 0.01500 0.00000 0.00000
Ti1 0.00298 0.00359 -0.00007
Ti2 -0.00036 0.00017 -0.00142
Ti3 0.00236 -0.00349 0.00103
Ti4 0.01390 -0.01690 -0.00208
Ti5 -0.00205 0.00376 0.00176
Ti6 0.00739 -0.01330 0.00509
Ti7 -0.00166 -0.00368 -0.00097
Ti8 0.01203 0.01991 0.00389
Fe1 0.00212 0.00054 -0.00305
Fe2 0.00370 -0.00050 -0.00031
Fe3 0.01760 0.00008 0.02127
Fe4 0.00712 0.00067 -0.00018
Fe5 -0.00131 -0.00083 -0.00281
Fe6 -0.00359 -0.00092 0.00264
Fe7 0.01730 -0.00025 -0.02442
Fe8 -0.00196 -0.00084 -0.00142
Lu1 0.01931 0.02907 -0.00160
Lu2 -0.00020 -0.00024 -0.00195
Lu3 0.00092 -0.00013 0.00163
Lu4 0.00090 0.00111 0.00210
Lu5 -0.00072 0.00022 0.00112
Lu6 -0.00005 -0.00133 0.00027
Lu7 -0.00142 -0.00036 0.00045
Lu8 0.00142 0.00200 -0.00300
Ir1 0.00317 0.00013 0.00423
Ir2 -0.00104 0.00144 0.00076
Ir3 0.00292 -0.00026 -0.00009
Ir4 -0.12053 -0.02118 0.00418
Ir5 -0.00644 0.00051 0.00270
Ir6 0.01139 0.00116 -0.00070
Ir7 -0.00426 -0.00109 0.00162
Ir8 0.01287 0.00210 -0.00649
Pt1 0.00290 -0.00062 0.00249
Pt2 0.00076 0.00125 -0.00227
Pt3 0.00163 -0.00004 0.00034
Pt4 0.00027 -0.00108 -0.00271
Pt5 0.00042 -0.00109 0.00159
Pt6 -0.00081 0.00075 -0.00360
Pt7 0.00234 0.00009 0.00214
Pt8 -0.00131 -0.00048 -0.00211

Ir4 moved by -0.01500 0.00000 0.00000
Ti1 0.00291 0.00338 0.00082
Ti2 -0.00022 -0.00012 -0.00105
Ti3 0.00129 -0.00397 -0.00047
Ti4 -0.00766 0.01215 0.00445
Ti5 -0.00252 0.00496 0.00037
Ti6 -0.01187 0.01456 -0.00089
Ti7 -0.00184 -0.00506 -0.00411
Ti8 -0.01839 -0.02114 -0.00166
Fe1 0.00013 0.00067 -0.00114
Fe2 -0.00439 0.00047 0.00256
Fe3 -0.01297 -0.00373 -0.01854
Fe4 0.00058 0.00042 0.00104
Fe5 -0.00313 -0.00013 -0.00495
Fe6 0.00268 0.00164 -0.00263
Fe7 -0.02144 0.00000 0.02913
Fe8 -0.00204 0.00045 0.00453
Lu1 -0.01646 -0.02562 0.00358
Lu2 0.00134 -0.00022 -0.00047
Lu3 0.00010 -0.00029 0.00077
Lu4 0.00046 -0.00022 -0.00477
Lu5 0.00155 0.00027 -0.00023
Lu6 -0.00009 -0.00098 0.00046
Lu7 0.00020 -0.00067 -0.00070
Lu8 -0.00315 0.00128 0.00115
Ir1 0.00431 -0.00030 0.00413
Ir2 -0.00007 -0.00165 -0.00105
Ir3 0.00024 0.00028 0.00434
Ir4 0.12112 0.02270 -0.01183
Ir5 -0.00358 0.00089 0.00314
Ir6 -0.00938 0.00061 -0.00176
Ir7 -0.00007 -0.00117 -0.00049
Ir8 -0.01276 -0.00185 -0.00403
Pt1 -0.00126 0.00007 0.00095
Pt2 0.00166 0.00110 -0.00343
Pt3 -0.00276 0.00074 0.00324
Pt4 0.00199 -0.00124 -0.00063
Pt5 -0.00242 0.00067 0.00185
Pt6 -0.00073 0.00122 -0.00135
Pt7 -0.00086 0.00039 0.00177
Pt8 -0.00051 -0.00063 -0.00206

Ir4 moved by 0.00000 0.01500 0.00000
Ti1 0.00277 0.00327 0.00206
Ti2 -0.00040 0.00006 -0.00101
Ti3 0.00111 -0.00429 -0.00192
Ti4 -0.00466 0.00740 0.00580
Ti5 -0.00250 0.00435 0.00248
Ti6 -0.00543 0.01001 -0.00174
Ti7 -0.00151 -0.00499 -0.00422
Ti8 0.01380 0.02083 0.00483
Fe1 0.00083 -0.00080 -0.00190
Fe2 0.00066 0.00032 -0.00330
Fe3 -0.00100 0.00213 0.00008
Fe4 0.00270 0.00166 0.00504
Fe5 -0.00187 -0.00145 -0.00425
Fe6 0.00015 0.01494 -0.01863
Fe7 -0.00165 0.00290 0.00157
Fe8 -0.00013 0.00880 0.01217
Lu1 0.02245 0.02979 -0.00012
Lu2 -0.00012 -0.00222 -0.00109
Lu3 0.00071 -0.00001 0.00157
Lu4 -0.00052 0.00164 0.00049
Lu5 0.00051 0.00158 -0.00149
Lu6 0.00037 -0.00288 0.00044
Lu7 -0.00045 0.00100 0.00185
Lu8 0.00026 0.00325 -0.00022
Ir1 0.00395 0.00165 0.00391
Ir2 -0.00222 0.01119 -0.00023
Ir3 0.00157 -0.00203 0.00242
Ir4 -0.02219 -0.14126 -0.00845
Ir5 -0.00470 0.00231 0.00299
Ir6 0.00093 0.01551 -0.00207
Ir7 -0.00187 -0.00171 0.00106
Ir8 -0.00173 -0.00818 -0.00524
Pt1 0.00080 0.00578 -0.00405
Pt2 0.00115 0.00083 -0.00332
Pt3 -0.00117 0.01515 0.01759
Pt4 0.00100 -0.00098 -0.00146
Pt5 -0.00106 0.00180 0.00007
Pt6 -0.00068 0.00087 -0.00279
Pt7 0.00098 0.00187 0.00309
Pt8 -0.00085 -0.00021 -0.00199

Ir4 moved by 0.00000 -0.01500 0.00000
Ti1 0.00321 0.00365 -0.00120
Ti2 -0.00015 -0.00004 -0.00139
Ti3 0.00254 -0.00313 0.00248
Ti4 0.01138 -0.01205 -0.00354
Ti5 -0.00218 0.00435 -0.00029
Ti6 0.00071 -0.00869 0.00585
Ti7 -0.00200 -0.00375 -0.00084
Ti8 -0.02089 -0.02205 -0.00273
Fe1 0.00151 0.00195 -0.00230
Fe2 -0.00136 -0.00026 0.00556
Fe3 0.00520 -0.00565 0.00166
Fe4 0.00497 -0.00065 -0.00415
Fe5 -0.00265 0.00051 -0.00353
Fe6 -0.00111 -0.01475 0.01937
Fe7 -0.00190 -0.00316 0.00179
Fe8 -0.00376 -0.00871 -0.00842
Lu1 -0.01894 -0.02625 0.00208
Lu2 0.00128 0.00174 -0.00137
Lu3 0.00034 -0.00041 0.00087
Lu4 0.00190 -0.00072 -0.00331
Lu5 0.00031 -0.00113 0.00241
Lu6 -0.00052 0.00055 0.00024
Lu7 -0.00078 -0.00201 -0.00204
Lu8 -0.00197 0.00009 -0.00167
Ir1 0.00357 -0.00180 0.00443
Ir2 0.00116 -0.01148 0.00009
Ir3 0.00159 0.00204 0.00147
Ir4 0.02167 0.14307 0.00358
Ir5 -0.00543 -0.00082 0.00274
Ir6 0.00094 -0.01381 -0.00033
Ir7 -0.00255 -0.00069 0.00008
Ir8 0.00277 0.00823 -0.00514
Pt1 0.00081 -0.00601 0.00706
Pt2 0.00128 0.00152 -0.00241
Pt3 0.00005 -0.01502 -0.01483
Pt4 0.00126 -0.00134 -0.00194
Pt5 -0.00093 -0.00237 0.00332
Pt6 -0.00088 0.00109 -0.00215
Pt7 0.00050 -0.00123 0.00080
Pt8 -0.00096 -0.00088 -0.00226

Ir4 moved by -0.00208 -0.00265 0.01462
Ti1 0.00387 0.00430 -0.00059
Ti2 -0.00001 0.00003 -0.00111
Ti3 0.00281 -0.00411 0.00026
Ti4 0.00734 -0.00208 0.00257
Ti5 -0.00385 0.00561 0.00028
Ti6 -0.00728 0.00218 0.00406
Ti7 -0.00293 -0.00534 -0.00334
Ti8 -0.01417 -0.00813 -0.00010
Fe1 0.00117 0.00068 -0.00221
Fe2 -0.00071 -0.00114 0.00209
Fe3 0.02080 -0.00065 0.02022
Fe4 0.00413 0.00127 -0.00088
Fe5 -0.00387 0.00029 -0.00406
Fe6 0.00036 -0.01764 0.01568
Fe7 -0.03199 -0.00052 0.04106
Fe8 -0.00162 0.00624 0.00663
Lu1 -0.00235 -0.00724 0.00075
Lu2 0.00274 0.00114 -0.00076
Lu3 0.00060 -0.00023 0.00059
Lu4 0.00169 -0.00051 -0.00224
Lu5 0.00045 0.00098 0.00052
Lu6 -0.00203 -0.00048 0.00049
Lu7 -0.00045 -0.00198 -0.00136
Lu8 -0.00001 0.00047 0.00239
Ir1 0.00412 -0.00047 0.00682
Ir2 0.00097 -0.00213 0.00502
Ir3 -0.00125 0.00023 0.00516
Ir4 0.02869 0.02325 -0.12078
Ir5 -0.00505 0.00028 0.00298
Ir6 -0.00012 -0.00079 -0.00487
Ir7 -0.00305 -0.00119 0.00817
Ir8 0.00082 0.00048 -0.01203
Pt1 0.00127 -0.00461 0.00969
Pt2 0.00105 0.00124 -0.00146
Pt3 -0.00196 0.01177 0.01605
Pt4 0.00248 -0.00121 -0.00056
Pt5 -0.00084 -0.00162 0.00321
Pt6 -0.00072 0.00071 -0.00068
Pt7 0.00091 0.00114 0.00331
Pt8 -0.00203 -0.00029 -0.00095

Ir4 moved by 0.00208 0.00265 -0.01462
Ti1 0.00217 0.00274 0.00159
Ti2 -0.00055 0.00001 -0.00129
Ti3 0.00090 -0.00339 0.00044
Ti4 -0.00133 -0.00197 -0.00050
Ti5 -0.00091 0.00315 0.00211
Ti6 0.00307 -0.00158 -0.00018
Ti7 -0.00068 -0.00342 -0.00153
Ti8 0.00812 0.00781 0.00190
Fe1 0.00129 0.00052 -0.00202
Fe2 -0.00005 0.00114 -0.00006
Fe3 -0.01571 -0.00297 -0.01759
Fe4 0.00359 -0.00011 0.00152
Fe5 -0.00076 -0.00128 -0.00370
Fe6 -0.00124 0.01743 -0.01526
Fe7 0.02659 0.00033 -0.03551
Fe8 -0.00226 -0.00631 -0.00348
Lu1 0.00473 0.00965 0.00116
Lu2 -0.00152 -0.00161 -0.00170
Lu3 0.00043 -0.00020 0.00182
Lu4 -0.00018 0.00146 -0.00083
Lu5 0.00037 -0.00050 0.00041
Lu6 0.00182 -0.00185 0.00020
Lu7 -0.00078 0.00094 0.00113
Lu8 -0.00186 0.00284 -0.00458
Ir1 0.00337 0.00032 0.00156
Ir2 -0.00209 0.00201 -0.00511
Ir3 0.00430 -0.00020 -0.00100
Ir4 -0.02823 -0.02136 0.11406
Ir5 -0.00504 0.00116 0.00268
Ir6 0.00218 0.00274 0.00249
Ir7 -0.00132 -0.00116 -0.00676
Ir8 0.00037 -0.00035 0.00131
Pt1 0.00035 0.00476 -0.00682
Pt2 0.00139 0.00111 -0.00430
Pt3 0.00086 -0.01183 -0.01285
Pt4 -0.00022 -0.00112 -0.00281
Pt5 -0.00113 0.00119 0.00038
Pt6 -0.00085 0.00125 -0.00432
Pt7 0.00057 -0.00062 0.00075
Pt8 0.00021 -0.00080 -0.00329

Ir5 moved by 0.01500 0.00000 0.00000
Ti1 0.01440 0.02076 0.00357
Ti2 0.00034 0.00002 -0.01088
Ti3 0.01227 -0.01976 0.00272
Ti4 0.00301 -0.00268 0.00273
Ti5 0.00431 -0.01026 -0.00285
Ti6 -0.00152 0.00039 0.00184
Ti7 0.00510 0.01111 -0.00693
Ti8 -0.00194 0.00006 0.00131
Fe1 0.01832 0.00071 -0.02943
Fe2 0.00329 -0.00002 0.00138
Fe3 0.00368 -0.00185 0.00206
Fe4 0.00779 0.00116 0.00098
Fe5 0.01355 -0.00047 0.01905
Fe6 -0.00384 -0.00147 0.00021
Fe7 -0.00003 -0.00035 0.00093
Fe8 -0.00552 0.00359 0.00501
Lu1 0.00137 0.00178 0.00101
Lu2 -0.00069 -0.00022 -0.00089
Lu3 0.00032 -0.00016 0.00091
Lu4 -0.00075 0.00027 -0.00079
Lu5 0.00164 0.00024 0.00058
Lu6 0.00041 -0.00128 0.00055
Lu7 -0.00039 -0.00039 -0.00060
Lu8 -0.00043 0.00181 -0.00095
Ir1 0.02029 0.00032 0.00426
Ir2 -0.00240 -0.00063 0.00069
Ir3 0.01126 -0.00032 0.00184
Ir4 -0.00157 0.00120 -0.00311
Ir5 -0.10483 -0.00386 0.01244
Ir6 0.00220 0.00087 -0.00224
Ir7 -0.00008 -0.00100 0.00031
Ir8 0.00006 0.00026 -0.00596
Pt1 0.00035 -0.00035 0.00189
Pt2 0.00257 0.00250 -0.00204
Pt3 -0.00091 0.00025 0.00042
Pt4 0.00228 -0.00260 -0.00098
Pt5 -0.00189 -0.00003 0.00134
Pt6 -0.00111 0.00210 -0.00198
Pt7 -0.00003 0.00022 0.00285
Pt8 -0.00087 -0.00201 -0.00121

Ir5 moved by -0.01500 0.00000 0.00000
Ti1 -0.00800 -0.01314 -0.00284
Ti2 -0.00061 0.00003 0.00844
Ti3 -0.00806 0.01162 -0.00229
Ti4 0.00260 -0.00149 -0.00036
Ti5 -0.00958 0.01979 0.00501
Ti6 -0.00237 0.00023 0.00236
Ti7 -0.00923 -0.02063 0.00193
Ti8 -0.00363 -0.00028 0.00095
Fe1 -0.01531 0.00056 0.02424
Fe2 -0.00402 0.00007 0.00068
Fe3 0.00025 -0.00178 -0.00013
Fe4 -0.00008 -0.00020 -0.00026
Fe5 -0.01863 -0.00050 -0.02765
Fe6 0.00305 0.00179 0.00018
Fe7 -0.00345 0.00007 0.00269
Fe8 0.00155 -0.00361 -0.00166
Lu1 0.00075 0.00071 0.00100
Lu2 0.00173 -0.00023 -0.00154
Lu3 0.00081 -0.00025 0.00141
Lu4 0.00191 0.00059 -0.00182
Lu5 -0.00096 0.00019 0.00042
Lu6 -0.00044 -0.00107 0.00013
Lu7 -0.00094 -0.00060 0.00040
Lu8 -0.00105 0.00150 -0.00074
Ir1 -0.01131 -0.00049 0.00409
Ir2 0.00126 0.00039 -0.00089
Ir3 -0.00821 0.00033 0.00209
Ir4 0.00129 0.00047 -0.00283
Ir5 0.09326 0.00523 -0.00463
Ir6 -0.00011 0.00099 -0.00053
Ir7 -0.00434 -0.00130 0.00104
Ir8 0.00102 -0.00006 -0.00463
Pt1 0.00131 -0.00024 0.00151
Pt2 -0.00015 -0.00006 -0.00362
Pt3 -0.00024 0.00046 0.00319
Pt4 -0.00003 0.00018 -0.00237
Pt5 -0.00015 -0.00046 0.00209
Pt6 -0.00045 -0.00018 -0.00306
Pt7 0.00148 0.00034 0.00113
Pt8 -0.00093 0.00095 -0.00311

Ir5 moved by 0.00000 0.01500 0.00000
Ti1 0.01512 0.02033 0.00382
Ti2 0.00006 0.00182 -0.00078
Ti3 -0.00585 0.00995 -0.00067
Ti4 0.00222 -0.00199 0.00259
Ti5 -0.00749 0.01292 0.00507
Ti6 -0.00268 0.00017 -0.00058
Ti7 0.00310 0.00429 -0.00530
Ti8 -0.00296 -0.00011 0.00201
Fe1 0.00227 0.00253 -0.00205
Fe2 -0.00023 0.00103 -0.00323
Fe3 0.00229 -0.00343 0.00096
Fe4 0.00410 0.00104 0.00513
Fe5 -0.00292 0.00328 -0.00414
Fe6 -0.00214 0.01598 -0.01996
Fe7 -0.00260 -0.00218 0.00178
Fe8 0.00231 0.01664 0.01880
Lu1 0.00162 0.00115 -0.00081
Lu2 0.00037 0.00106 -0.00017
Lu3 0.00067 -0.00199 0.00121
Lu4 0.00075 0.00174 -0.00262
Lu5 0.00014 0.00098 0.00069
Lu6 0.00026 -0.00092 0.00035
Lu7 -0.00081 -0.00186 0.00014
Lu8 -0.00097 0.00206 -0.00117
Ir1 0.00351 -0.01552 0.00353
Ir2 -0.00056 -0.00136 0.00029
Ir3 0.00132 0.01583 0.00168
Ir4 -0.00034 0.00235 -0.00310
Ir5 -0.00973 -0.13549 0.00227
Ir6 0.00088 -0.00046 -0.00052
Ir7 -0.00231 0.00744 0.00053
Ir8 0.00047 0.00141 -0.00547
Pt1 0.00086 -0.00020 0.00210
Pt2 0.00160 0.00320 -0.00200
Pt3 -0.00050 -0.00003 0.00185
Pt4 0.00064 0.00100 -0.00277
Pt5 -0.00109 -0.00003 0.00215
Pt6 -0.00080 0.01978 0.01761
Pt7 0.00076 -0.00001 0.00203
Pt8 -0.00134 0.01754 -0.02121

Ir5 moved by 0.00000 -0.01500 0.00000
Ti1 -0.00808 -0.01240 -0.00272
Ti2 -0.00031 -0.00178 -0.00133
Ti3 0.01054 -0.01839 0.00134
Ti4 0.00346 -0.00214 -0.00028
Ti5 0.00193 -0.00341 -0.00265
Ti6 -0.00126 0.00039 0.00464
Ti7 -0.00753 -0.01383 0.00049
Ti8 -0.00275 -0.00008 0.00008
Fe1 0.00030 -0.00139 -0.00206
Fe2 -0.00051 -0.00109 0.00521
Fe3 0.00181 -0.00016 0.00101
Fe4 0.00360 0.00008 -0.00448
Fe5 -0.00183 -0.00429 -0.00368
Fe6 0.00111 -0.01507 0.01923
Fe7 -0.00091 0.00190 0.00184
Fe8 -0.00642 -0.01735 -0.01644
Lu1 0.00051 0.00133 0.00281
Lu2 0.00068 -0.00155 -0.00231
Lu3 0.00046 0.00158 0.00122
Lu4 0.00043 -0.00084 -0.00004
Lu5 0.00048 -0.00055 0.00051
Lu6 -0.00031 -0.00146 0.00028
Lu7 -0.00052 0.00088 -0.00026
Lu8 -0.00054 0.00130 -0.00059
Ir1 0.00430 0.01536 0.00465
Ir2 -0.00058 0.00123 -0.00036
Ir3 0.00187 -0.01583 0.00220
Ir4 0.00004 -0.00078 -0.00271
Ir5 -0.00066 0.13708 0.00234
Ir6 0.00117 0.00234 -0.00190
Ir7 -0.00207 -0.00975 0.00063
Ir8 0.00056 -0.00124 -0.00510
Pt1 0.00079 -0.00039 0.00136
Pt2 0.00081 -0.00091 -0.00372
Pt3 -0.00065 0.00074 0.00178
Pt4 0.00161 -0.00326 -0.00062
Pt5 -0.00092 -0.00044 0.00136
Pt6 -0.00081 -0.01707 -0.02161
Pt7 0.00069 0.00056 0.00196
Pt8 -0.00050 -0.01940 0.01793

Ir5 moved by -0.00208 -0.00265 0.01462
Ti1 -0.00435 -0.00455 0.00047
Ti2 -0.00327 -0.00031 -0.00159
Ti3 -0.00119 -0.00178 0.00154
Ti4 0.00200 -0.00159 0.00017
Ti5 0.00150 0.00323 0.00343
Ti6 -0.00116 -0.00040 0.00140
Ti7 -0.00006 -0.00554 0.00094
Ti8 -0.00167 0.00031 0.00010
Fe1 -0.02644 0.00050 0.03448
Fe2 -0.00150 -0.00150 0.00134
Fe3 0.00229 -0.00181 0.00060
Fe4 0.00318 0.00157 -0.00120
Fe5 0.01366 -0.00161 0.01485
Fe6 0.00181 -0.01525 0.01405
Fe7 -0.00152 0.00071 0.00234
Fe8 -0.00088 0.00988 0.00795
Lu1 0.00019 0.00095 0.00100
Lu2 0.00094 -0.00102 -0.00174
Lu3 -0.00046 0.00005 0.00114
Lu4 0.00096 0.00081 -0.00126
Lu5 -0.00256 0.00011 0.00496
Lu6 -0.00042 -0.00102 0.00025
Lu7 0.00103 -0.00028 0.00001
Lu8 -0.00105 0.00145 -0.00029
Ir1 0.00164 0.00212 -0.00494
Ir2 0.00033 -0.00020 0.00655
Ir3 -0.00047 -0.00238 -0.00208
Ir4 -0.00013 0.00061 -0.00271
Ir5 0.01750 0.02557 -0.13256
Ir6 0.00064 0.00085 0.00206
Ir7 -0.00209 -0.00255 0.00424
Ir8 0.00020 -0.00026 -0.00204
Pt1 -0.00037 0.00005 0.00268
Pt2 0.00147 0.00199 -0.00184
Pt3 -0.00037 -0.00001 0.00334
Pt4 0.00181 -0.00272 -0.00048
Pt5 -0.00004 -0.00032 0.00209
Pt6 -0.00097 0.01854 0.01499
Pt7 0.00038 0.00028 0.00330
Pt8 -0.00059 -0.02456 0.02247

Ir5 moved by 0.00208 0.00265 -0.01462
Ti1 0.01060 0.01155 0.00064
Ti2 0.00296 0.00034 -0.00043
Ti3 0.00506 -0.00569 -0.00076
Ti4 0.00369 -0.00260 0.00202
Ti5 -0.00648 0.00559 -0.00102
Ti6 -0.00279 0.00103 0.00255
Ti7 -0.00379 -0.00336 -0.00570
Ti8 -0.00402 -0.00055 0.00197
Fe1 0.03071 0.00073 -0.04069
Fe2 0.00079 0.00156 0.00095
Fe3 0.00182 -0.00181 0.00137
Fe4 0.00451 -0.00064 0.00219
Fe5 -0.01915 0.00070 -0.02340
Fe6 -0.00286 0.01639 -0.01426
Fe7 -0.00207 -0.00096 0.00129
Fe8 -0.00312 -0.01028 -0.00466
Lu1 0.00197 0.00154 0.00091
Lu2 0.00011 0.00058 -0.00073
Lu3 0.00165 -0.00047 0.00126
Lu4 0.00022 0.00006 -0.00143
Lu5 0.00292 0.00032 -0.00346
Lu6 0.00038 -0.00132 0.00039
Lu7 -0.00240 -0.00071 -0.00017
Lu8 -0.00045 0.00188 -0.00146
Ir1 0.00608 -0.00227 0.01332
Ir2 -0.00148 0.00002 -0.00696
Ir3 0.00362 0.00237 0.00589
Ir4 -0.00017 0.00102 -0.00310
Ir5 -0.02823 -0.02379 0.13881
Ir6 0.00153 0.00102 -0.00473
Ir7 -0.00238 0.00019 -0.00300
Ir8 0.00088 0.00046 -0.00861
Pt1 0.00204 -0.00064 0.00075
Pt2 0.00092 0.00041 -0.00402
Pt3 -0.00076 0.00073 0.00031
Pt4 0.00042 0.00030 -0.00301
Pt5 -0.00199 -0.00016 0.00138
Pt6 -0.00062 -0.01572 -0.01954
Pt7 0.00106 0.00027 0.00071
Pt8 -0.00121 0.02184 -0.02553

Ir6 moved by 0.01500 0.00000 0.00000
Ti1 0.00283 0.00353 0.00124
Ti2 -0.00150 -0.00006 -0.00119
Ti3 0.00256 -0.00363 0.00030
Ti4 0.01321 -0.01683 0.00372
Ti5 -0.00168 0.00390 0.00093
Ti6 0.00828 -0.01379 -0.00113
Ti7 -0.00126 -0.00367 -0.00357
Ti8 0.01354 0.02281 -0.00207
Fe1 0.01539 0.00252 -0.02212
Fe2 -0.00333 -0.00187 -0.00179
Fe3 0.00292 -0.00170 0.00178
Fe4 0.00405 0.00026 0.00315
Fe5 0.01522 -0.00075 0.02131
Fe6 0.00356 -0.00038 0.00130
Fe7 -0.00078 -0.00011 0.00057
Fe8 0.00101 -0.00027 0.00191
Lu1 0.01767 0.02656 0.00281
Lu2 0.00186 0.00062 -0.00453
Lu3 -0.00054 0.00011 0.00111
Lu4 -0.00021 0.00044 -0.00077
Lu5 0.00066 0.00018 0.00050
Lu6 0.00322 -0.00083 0.00125
Lu7 -0.00015 -0.00032 -0.00073
Lu8 -0.00088 0.00127 -0.00077
Ir1 0.00211 0.00015 0.00382
Ir2 0.01446 0.00213 0.00127
Ir3 -0.00002 -0.00044 0.00227
Ir4 0.01022 0.00086 -0.00264
Ir5 -0.00387 0.00056 0.00272
Ir6 -0.12232 -0.02098 -0.00464
Ir7 -0.00291 -0.00090 0.00046
Ir8 0.00023 0.00155 -0.00632
Pt1 0.00236 -0.00122 0.00191
Pt2 0.00062 0.00126 -0.00211
Pt3 0.00170 0.00027 0.00168
Pt4 0.00069 -0.00108 -0.00258
Pt5 0.00115 -0.00059 0.00118
Pt6 -0.00142 0.00092 -0.00287
Pt7 0.00286 0.00018 0.00362
Pt8 -0.00153 -0.00074 -0.00091

Ir6 moved by -0.01500 0.00000 0.00000
Ti1 0.00294 0.00324 -0.00046
Ti2 0.00091 0.00005 -0.00135
Ti3 0.00099 -0.00369 0.00030
Ti4 -0.00837 0.01348 -0.00137
Ti5 -0.00280 0.00470 0.00119
Ti6 -0.01147 0.01366 0.00536
Ti7 -0.00212 -0.00496 -0.00150
Ti8 -0.01826 -0.02188 0.00433
Fe1 -0.01390 -0.00128 0.01879
Fe2 0.00266 0.00165 0.00379
Fe3 0.00102 -0.00193 0.00007
Fe4 0.00363 0.00090 -0.00246
Fe5 -0.01903 -0.00022 -0.02799
Fe6 -0.00444 0.00086 -0.00103
Fe7 -0.00258 -0.00015 0.00296
Fe8 -0.00501 -0.00002 0.00136
Lu1 -0.01637 -0.02512 -0.00083
Lu2 -0.00101 -0.00110 0.00200
Lu3 0.00156 -0.00049 0.00123
Lu4 0.00129 0.00044 -0.00184
Lu5 0.00019 0.00025 0.00041
Lu6 -0.00303 -0.00147 -0.00077
Lu7 -0.00105 -0.00065 0.00057
Lu8 -0.00052 0.00202 -0.00088
Ir1 0.00536 -0.00033 0.00443
Ir2 -0.01446 -0.00237 -0.00148
Ir3 0.00314 0.00045 0.00168
Ir4 -0.01055 0.00086 -0.00324
Ir5 -0.00618 0.00086 0.00335
Ir6 0.12334 0.02281 0.00058
Ir7 -0.00141 -0.00139 0.00080
Ir8 0.00078 -0.00138 -0.00429
Pt1 -0.00073 0.00055 0.00150
Pt2 0.00178 0.00107 -0.00356
Pt3 -0.00288 0.00053 0.00187
Pt4 0.00153 -0.00122 -0.00081
Pt5 -0.00317 0.00006 0.00230
Pt6 -0.00010 0.00104 -0.00201
Pt7 -0.00143 0.00046 0.00035
Pt8 -0.00024 -0.00035 -0.00331

Ir6 moved by 0.00000 0.01500 0.00000
Ti1 0.00372 0.00319 -0.00168
Ti2 -0.00031 0.00194 0.00184
Ti3 0.00110 -0.00380 0.00220
Ti4 -0.00631 0.00918 -0.00326
Ti5 -0.00312 0.00444 -0.00081
Ti6 -0.00391 0.00912 0.00567
Ti7 -0.00159 -0.00437 -0.00120
Ti8 0.01596 0.02408 -0.00219
Fe1 -0.00141 0.00478 -0.00175
Fe2 -0.00037 0.01452 0.02024
Fe3 0.00214 -0.00289 0.00029
Fe4 0.00539 0.00918 -0.00869
Fe5 -0.00251 0.00147 -0.00412
Fe6 0.00043 0.00065 0.00424
Fe7 -0.00161 -0.00199 0.00171
Fe8 -0.00300 0.00124 -0.00258
Lu1 0.01991 0.02750 0.00196
Lu2 -0.00047 0.00116 -0.00287
Lu3 0.00056 0.00132 -0.00100
Lu4 -0.00046 -0.00133 -0.00094
Lu5 0.00052 0.00026 0.00051
Lu6 0.00087 0.00056 0.00000
Lu7 -0.00029 -0.00047 -0.00034
Lu8 0.00006 0.00031 -0.00017
Ir1 0.00419 -0.00161 0.00432
Ir2 -0.00234 -0.00896 0.00073
Ir3 0.00113 0.00103 0.00231
Ir4 0.00019 0.01558 -0.00202
Ir5 -0.00507 -0.00067 0.00253
Ir6 -0.02081 -0.14142 0.00006
Ir7 -0.00176 0.00087 0.00081
Ir8 -0.00098 0.01307 -0.00446
Pt1 0.00067 0.00179 0.00323
Pt2 0.00103 0.00146 -0.00263
Pt3 -0.00039 0.00196 -0.00017
Pt4 0.00105 -0.00142 -0.00163
Pt5 -0.00108 0.00694 0.00822
Pt6 -0.00073 0.00134 -0.00215
Pt7 0.00027 0.01078 -0.01382
Pt8 -0.00067 -0.00088 -0.00236

Ir6 moved by 0.00000 -0.01500 0.00000
Ti1 0.00207 0.00362 0.00248
Ti2 -0.00029 -0.00191 -0.00431
Ti3 0.00249 -0.00355 -0.00169
Ti4 0.01084 -0.01262 0.00556
Ti5 -0.00139 0.00418 0.00291
Ti6 0.00087 -0.00932 -0.00151
Ti7 -0.00185 -0.00428 -0.00393
Ti8 -0.02005 -0.02307 0.00438
Fe1 0.00345 -0.00367 -0.00259
Fe2 -0.00035 -0.01419 -0.01741
Fe3 0.00177 -0.00074 0.00157
Fe4 0.00222 -0.00848 0.01002
Fe5 -0.00179 -0.00243 -0.00374
Fe6 -0.00133 -0.00023 -0.00395
Fe7 -0.00173 0.00169 0.00179
Fe8 -0.00099 -0.00145 0.00589
Lu1 -0.01918 -0.02610 0.00004
Lu2 0.00133 -0.00166 0.00023
Lu3 0.00045 -0.00171 0.00339
Lu4 0.00153 0.00222 -0.00168
Lu5 0.00033 0.00019 0.00042
Lu6 -0.00071 -0.00291 0.00048
Lu7 -0.00091 -0.00052 0.00021
Lu8 -0.00146 0.00298 -0.00151
Ir1 0.00332 0.00147 0.00398
Ir2 0.00134 0.00867 -0.00073
Ir3 0.00195 -0.00105 0.00164
Ir4 -0.00036 -0.01374 -0.00379
Ir5 -0.00496 0.00213 0.00323
Ir6 0.02295 0.14316 -0.00186
Ir7 -0.00255 -0.00317 0.00043
Ir8 0.00195 -0.01280 -0.00606
Pt1 0.00095 -0.00232 0.00015
Pt2 0.00137 0.00089 -0.00307
Pt3 -0.00078 -0.00133 0.00368
Pt4 0.00118 -0.00088 -0.00174
Pt5 -0.00092 -0.00786 -0.00525
Pt6 -0.00079 0.00061 -0.00279
Pt7 0.00114 -0.00973 0.01703
Pt8 -0.00111 -0.00020 -0.00185

Ir6 moved by -0.00208 -0.00265 0.01462
Ti1 0.00273 0.00251 -0.00091
Ti2 -0.00028 -0.00153 -0.00301
Ti3 0.00135 -0.00315 -0.00094
Ti4 -0.00086 -0.00081 0.00502
Ti5 -0.00138 0.00379 0.00048
Ti6 0.00020 -0.00140 0.00530
Ti7 -0.00136 -0.00405 -0.00411
Ti8 -0.00342 -0.00508 0.00425
Fe1 -0.01877 -0.00206 0.02321
Fe2 -0.00063 0.01275 0.01113
Fe3 0.00213 -0.00154 0.00117
Fe4 0.00396 -0.00889 0.00876
Fe5 0.02014 -0.00116 0.02599
Fe6 -0.00152 0.00163 -0.00084
Fe7 -0.00204 -0.00041 0.00196
Fe8 -0.00263 -0.00089 0.00188
Lu1 -0.00689 -0.00783 0.00051
Lu2 -0.00016 -0.00050 -0.00078
Lu3 0.00087 0.00035 0.00090
Lu4 -0.00110 0.00041 -0.00140
Lu5 0.00039 0.00030 0.00009
Lu6 -0.00229 -0.00129 0.00440
Lu7 -0.00081 -0.00054 -0.00014
Lu8 0.00116 0.00235 -0.00098
Ir1 0.00322 0.00014 0.01153
Ir2 -0.00330 0.00101 -0.00732
Ir3 0.00160 -0.00004 0.00236
Ir4 -0.00114 -0.00263 -0.00685
Ir5 -0.00603 0.00168 0.00652
Ir6 0.01952 0.02974 -0.12137
Ir7 -0.00203 -0.00154 0.00292
Ir8 -0.00005 -0.00317 -0.00258
Pt1 0.00030 0.00098 0.00268
Pt2 0.00041 0.00142 -0.00155
Pt3 -0.00145 -0.00151 0.00332
Pt4 0.00162 -0.00134 0.00042
Pt5 -0.00225 0.00445 0.00974
Pt6 0.00048 0.00083 -0.00145
Pt7 0.00150 -0.01276 0.02042
Pt8 -0.00121 -0.00029 -0.00070

Ir6 moved by 0.00208 0.00265 -0.01462
Ti1 0.00300 0.00422 0.00187
Ti2 -0.00033 0.00152 0.00047
Ti3 0.00218 -0.00413 0.00158
Ti4 0.00608 -0.00330 -0.00290
Ti5 -0.00308 0.00477 0.00176
Ti6 -0.00375 0.00198 -0.00132
Ti7 -0.00203 -0.00455 -0.00089
Ti8 -0.00176 0.00495 -0.00220
Fe1 0.01948 0.00319 -0.02604
Fe2 -0.00008 -0.01238 -0.00904
Fe3 0.00173 -0.00210 0.00068
Fe4 0.00369 0.00937 -0.00765
Fe5 -0.02329 0.00017 -0.03258
Fe6 0.00062 -0.00112 0.00089
Fe7 -0.00121 0.00018 0.00156
Fe8 -0.00144 0.00059 0.00125
Lu1 0.00878 0.01034 0.00128
Lu2 0.00095 0.00005 -0.00208
Lu3 0.00013 -0.00072 0.00146
Lu4 0.00214 0.00044 -0.00125
Lu5 0.00046 0.00013 0.00083
Lu6 0.00272 -0.00099 -0.00437
Lu7 -0.00039 -0.00044 0.00001
Lu8 -0.00255 0.00091 -0.00068
Ir1 0.00423 -0.00021 -0.00299
Ir2 0.00209 -0.00114 0.00694
Ir3 0.00148 -0.00001 0.00153
Ir4 0.00081 0.00424 0.00107
Ir5 -0.00406 -0.00021 -0.00049
Ir6 -0.01722 -0.02851 0.11857
Ir7 -0.00230 -0.00078 -0.00163
Ir8 0.00110 0.00336 -0.00790
Pt1 0.00131 -0.00158 0.00087
Pt2 0.00198 0.00093 -0.00413
Pt3 0.00033 0.00229 0.00037
Pt4 0.00060 -0.00098 -0.00383
Pt5 0.00028 -0.00543 -0.00652
Pt6 -0.00200 0.00113 -0.00347
Pt7 -0.00012 0.01456 -0.01746
Pt8 -0.00056 -0.00081 -0.00353

Ir7 moved by 0.01500 0.00000 0.00000
Ti1 0.01291 -0.01388 0.00447
Ti2 -0.00024 -0.00003 -0.00089
Ti3 0.01037 0.01225 0.00376
Ti4 0.00236 -0.00276 0.00191
Ti5 0.00472 0.01377 -0.00388
Ti6 -0.00106 0.00096 0.00072
Ti7 0.00468 -0.01422 -0.00771
Ti8 -0.00185 -0.00112 0.00055
Fe1 0.00261 0.00044 -0.00151
Fe2 0.00372 -0.00002 0.00155
Fe3 0.01656 -0.00157 -0.02037
Fe4 0.00821 -0.00007 0.00099
Fe5 -0.00039 -0.00053 -0.00546
Fe6 -0.00422 0.00021 -0.00105
Fe7 0.01716 -0.00019 0.02790
Fe8 -0.00482 -0.00170 0.00355
Lu1 0.00127 0.00150 0.00096
Lu2 -0.00041 0.00020 -0.00117
Lu3 0.00271 -0.00018 0.00204
Lu4 -0.00024 0.00023 -0.00148
Lu5 0.00125 0.00019 0.00050
Lu6 0.00019 -0.00108 0.00028
Lu7 0.00287 -0.00052 -0.00282
Lu8 -0.00043 0.00150 -0.00098
Ir1 0.01353 0.00017 0.00503
Ir2 -0.00217 0.00004 0.00024
Ir3 0.01017 -0.00031 0.00290
Ir4 -0.00224 0.00118 -0.00399
Ir5 -0.00293 0.00059 0.00335
Ir6 0.00025 0.00133 -0.00112
Ir7 -0.09973 0.00315 -0.00726
Ir8 0.00131 -0.00005 -0.00284
Pt1 0.00041 -0.00015 0.00054
Pt2 0.00205 0.00069 -0.00246
Pt3 -0.00106 0.00028 0.00240
Pt4 0.00181 -0.00063 -0.00118
Pt5 -0.00137 -0.00039 0.00334
Pt6 0.00077 0.00178 -0.00144
Pt7 0.00007 0.00025 0.00169
Pt8 0.00118 -0.00135 -0.00101

Ir7 moved by -0.01500 0.00000 0.00000
Ti1 -0.00638 0.02012 -0.00368
Ti2 -0.00018 0.00007 -0.00163
Ti3 -0.00604 -0.01902 -0.00323
Ti4 0.00323 -0.00124 0.00051
Ti5 -0.00988 -0.00555 0.00603
Ti6 -0.00283 -0.00045 0.00348
Ti7 -0.00870 0.00596 0.00270
Ti8 -0.00371 0.00101 0.00172
Fe1 -0.00032 0.00079 -0.00259
Fe2 -0.00445 -0.00003 0.00051
Fe3 -0.01193 -0.00209 0.02150
Fe4 -0.00050 0.00118 -0.00026
Fe5 -0.00405 -0.00044 -0.00225
Fe6 0.00332 0.00049 0.00143
Fe7 -0.02132 -0.00006 -0.02544
Fe8 0.00076 0.00117 -0.00014
Lu1 0.00085 0.00088 0.00105
Lu2 0.00145 -0.00072 -0.00126
Lu3 -0.00143 -0.00025 0.00049
Lu4 0.00140 0.00072 -0.00112
Lu5 -0.00052 0.00024 0.00038
Lu6 -0.00022 -0.00126 0.00040
Lu7 -0.00435 -0.00045 0.00287
Lu8 -0.00107 0.00181 -0.00072
Ir1 -0.00595 -0.00033 0.00338
Ir2 0.00102 -0.00026 -0.00060
Ir3 -0.00753 0.00028 0.00098
Ir4 0.00195 0.00049 -0.00174
Ir5 -0.00718 0.00083 0.00250
Ir6 0.00175 0.00054 -0.00133
Ir7 0.09565 -0.00533 0.00991
Ir8 -0.00020 0.00021 -0.00811
Pt1 0.00121 -0.00047 0.00291
Pt2 0.00036 0.00157 -0.00319
Pt3 -0.00008 0.00046 0.00116
Pt4 0.00044 -0.00161 -0.00218
Pt5 -0.00064 -0.00009 0.00015
Pt6 -0.00233 0.00021 -0.00355
Pt7 0.00137 0.00031 0.00223
Pt8 -0.00298 0.00024 -0.00325

Ir7 moved by 0.00000 0.01500 0.00000
Ti1 -0.00535 0.01659 -0.00321
Ti2 -0.00029 -0.00386 -0.00138
Ti3 0.00837 0.00863 0.00247
Ti4 0.00290 -0.00186 -0.00001
Ti5 0.00214 0.01413 -0.00309
Ti6 -0.00114 -0.00018 0.00479
Ti7 -0.00742 0.00655 0.00107
Ti8 -0.00270 -0.00017 -0.00043
Fe1 0.00112 -0.00089 -0.00213
Fe2 -0.00009 0.00090 0.00514
Fe3 0.00119 0.00030 0.00062
Fe4 0.00345 0.00149 -0.00413
Fe5 -0.00177 -0.00245 -0.00382
Fe6 -0.00067 0.01540 0.01842
Fe7 -0.00118 0.00304 0.00221
Fe8 -0.00455 0.01784 -0.01650
Lu1 0.00053 0.00121 0.00252
Lu2 0.00067 0.00120 -0.00326
Lu3 0.00048 0.00112 0.00122
Lu4 0.00048 0.00188 0.00083
Lu5 0.00049 -0.00117 0.00049
Lu6 -0.00021 -0.00106 0.00031
Lu7 -0.00041 0.00054 -0.00031
Lu8 -0.00064 0.00165 -0.00069
Ir1 0.00409 0.01563 0.00448
Ir2 -0.00048 0.00082 -0.00031
Ir3 0.00168 -0.01409 0.00220
Ir4 -0.00010 0.00026 -0.00292
Ir5 -0.00490 0.00932 0.00296
Ir6 0.00122 0.00295 -0.00119
Ir7 0.00195 -0.12656 0.00105
Ir8 0.00056 -0.00163 -0.00535
Pt1 0.00072 -0.00062 0.00137
Pt2 0.00163 0.00343 -0.00373
Pt3 -0.00059 0.00054 0.00186
Pt4 0.00073 0.00108 -0.00073
Pt5 -0.00103 -0.00060 0.00141
Pt6 -0.00168 0.01458 -0.01478
Pt7 0.00072 0.00064 0.00199
Pt8 0.00007 0.01338 0.01061

Ir7 moved by 0.00000 -0.01500 0.00000
Ti1 0.01230 -0.01036 0.00443
Ti2 -0.00010 0.00389 -0.00105
Ti3 -0.00378 -0.01542 -0.00163
Ti4 0.00283 -0.00217 0.00226
Ti5 -0.00768 -0.00606 0.00559
Ti6 -0.00282 0.00073 -0.00068
Ti7 0.00304 -0.01464 -0.00578
Ti8 -0.00302 0.00005 0.00248
Fe1 0.00128 0.00203 -0.00194
Fe2 -0.00060 -0.00079 -0.00314
Fe3 0.00310 -0.00386 0.00138
Fe4 0.00428 -0.00053 0.00479
Fe5 -0.00278 0.00148 -0.00385
Fe6 -0.00024 -0.01524 -0.01910
Fe7 -0.00254 -0.00325 0.00155
Fe8 0.00062 -0.01763 0.01881
Lu1 0.00164 0.00116 -0.00053
Lu2 0.00039 -0.00171 0.00072
Lu3 0.00077 -0.00154 0.00134
Lu4 0.00070 -0.00094 -0.00353
Lu5 0.00025 0.00160 0.00048
Lu6 0.00015 -0.00127 0.00029
Lu7 -0.00104 -0.00151 0.00038
Lu8 -0.00087 0.00166 -0.00106
Ir1 0.00346 -0.01579 0.00377
Ir2 -0.00061 -0.00097 0.00012
Ir3 0.00132 0.01407 0.00130
Ir4 -0.00018 0.00128 -0.00273
Ir5 -0.00520 -0.00786 0.00262
Ir6 0.00073 -0.00108 -0.00121
Ir7 -0.00657 0.12412 -0.00049
Ir8 0.00052 0.00179 -0.00527
Pt1 0.00091 0.00000 0.00208
Pt2 0.00075 -0.00102 -0.00199
Pt3 -0.00058 0.00019 0.00181
Pt4 0.00148 -0.00344 -0.00266
Pt5 -0.00097 0.00012 0.00209
Pt6 0.00016 -0.01325 0.01054
Pt7 0.00073 -0.00007 0.00202
Pt8 -0.00182 -0.01383 -0.01417

Ir7 moved by -0.00208 -0.00265 0.01462
Ti1 -0.00142 0.00407 0.00349
Ti2 -0.00532 0.00082 -0.00046
Ti3 -0.00446 -0.00794 0.00258
Ti4 0.00295 -0.00203 0.00081
Ti5 -0.00015 0.00177 0.00640
Ti6 -0.00198 0.00109 0.00086
Ti7 0.00247 -0.00636 0.00130
Ti8 -0.00225 -0.00055 0.00050
Fe1 0.00079 0.00098 -0.00167
Fe2 -0.00095 0.00132 -0.00060
Fe3 -0.01810 -0.00300 0.02589
Fe4 0.00380 -0.00083 0.00032
Fe5 -0.00301 -0.00035 -0.00320
Fe6 0.00054 0.01022 0.00696
Fe7 0.01987 -0.00034 0.02950
Fe8 -0.00036 -0.01618 0.01343
Lu1 0.00083 0.00134 0.00002
Lu2 0.00082 0.00066 -0.00151
Lu3 0.00310 -0.00050 0.00686
Lu4 0.00073 -0.00104 -0.00271
Lu5 0.00263 0.00053 0.00094
Lu6 -0.00016 -0.00101 0.00057
Lu7 -0.00662 -0.00077 0.01032
Lu8 -0.00097 0.00146 -0.00099
Ir1 0.00252 -0.00312 0.00004
Ir2 -0.00065 -0.00040 -0.00002
Ir3 -0.00069 0.00281 -0.00576
Ir4 0.00114 0.00130 0.00485
Ir5 -0.00570 -0.00084 0.00634
Ir6 0.00088 0.00072 0.00104
Ir7 0.00231 0.02130 -0.13461
Ir8 0.00241 0.00070 -0.00345
Pt1 0.00128 -0.00063 0.00398
Pt2 0.00144 0.00010 -0.00204
Pt3 -0.00156 0.00065 0.00260
Pt4 0.00149 -0.00085 -0.00125
Pt5 -0.00159 -0.00010 0.00292
Pt6 0.00098 -0.01535 0.01385
Pt7 0.00223 0.00029 0.00261
Pt8 0.00071 0.00997 0.00931

Ir7 moved by 0.00208 0.00265 -0.01462
Ti1 0.00763 0.00285 -0.00238
Ti2 0.00497 -0.00078 -0.00196
Ti3 0.00849 0.00052 -0.00181
Ti4 0.00271 -0.00194 0.00140
Ti5 -0.00480 0.00691 -0.00399
Ti6 -0.00191 -0.00061 0.00319
Ti7 -0.00623 -0.00243 -0.00619
Ti8 -0.00338 0.00047 0.00159
Fe1 0.00156 0.00023 -0.00245
Fe2 0.00028 -0.00141 0.00292
Fe3 0.02346 -0.00060 -0.02526
Fe4 0.00395 0.00192 0.00063
Fe5 -0.00155 -0.00062 -0.00452
Fe6 -0.00146 -0.00996 -0.00677
Fe7 -0.02448 0.00010 -0.02684
Fe8 -0.00376 0.01664 -0.01056
Lu1 0.00130 0.00102 0.00194
Lu2 0.00023 -0.00119 -0.00099
Lu3 -0.00168 0.00008 -0.00398
Lu4 0.00043 0.00199 0.00006
Lu5 -0.00190 -0.00010 -0.00004
Lu6 0.00013 -0.00132 0.00006
Lu7 0.00477 -0.00021 -0.00967
Lu8 -0.00053 0.00185 -0.00072
Ir1 0.00492 0.00297 0.00829
Ir2 -0.00046 0.00026 -0.00022
Ir3 0.00369 -0.00293 0.00982
Ir4 -0.00147 0.00026 -0.01089
Ir5 -0.00435 0.00227 -0.00060
Ir6 0.00110 0.00117 -0.00350
Ir7 -0.00657 -0.02331 0.13588
Ir8 -0.00125 -0.00059 -0.00746
Pt1 0.00035 0.00000 -0.00048
Pt2 0.00093 0.00212 -0.00380
Pt3 0.00043 0.00008 0.00100
Pt4 0.00070 -0.00140 -0.00228
Pt5 -0.00041 -0.00037 0.00058
Pt6 -0.00251 0.01617 -0.01799
Pt7 -0.00079 0.00028 0.00133
Pt8 -0.00251 -0.01047 -0.01332

Ir8 moved by 0.01500 0.00000 0.00000
Ti1 0.00286 0.00352 0.00084
Ti2 -0.00149 -0.00007 -0.00137
Ti3 0.00237 -0.00414 -0.00053
Ti4 0.01434 0.01387 0.00423
Ti5 -0.00188 0.00497 0.00073
Ti6 0.00750 0.01381 -0.00088
Ti7 -0.00157 -0.00514 -0.00392
Ti8 0.01309 -0.02238 -0.00192
Fe1 0.00205 0.00056 -0.00111
Fe2 -0.00333 0.00143 -0.00152
Fe3 0.01588 -0.00389 -0.01753
Fe4 0.00407 0.00129 0.00328
Fe5 -0.00131 -0.00041 -0.00487
Fe6 0.00354 0.00082 0.00146
Fe7 0.01698 0.00004 0.02781
Fe8 0.00106 -0.00023 0.00227
Lu1 0.01837 -0.02492 0.00324
Lu2 -0.00018 -0.00037 -0.00070
Lu3 -0.00039 -0.00037 0.00092
Lu4 0.00205 -0.00031 -0.00441
Lu5 0.00035 0.00016 0.00017
Lu6 -0.00035 -0.00085 0.00043
Lu7 -0.00001 -0.00048 -0.00068
Lu8 0.00223 0.00139 0.00056
Ir1 0.00245 0.00013 0.00479
Ir2 0.00979 -0.00015 -0.00054
Ir3 -0.00042 0.00018 0.00094
Ir4 0.01313 -0.00142 -0.00124
Ir5 -0.00550 0.00066 0.00244
Ir6 0.00071 -0.00053 -0.00212
Ir7 -0.00146 -0.00111 0.00280
Ir8 -0.12163 0.02181 -0.01388
Pt1 0.00235 0.00046 0.00179
Pt2 0.00088 0.00134 -0.00361
Pt3 0.00172 0.00057 0.00171
Pt4 0.00066 -0.00145 -0.00070
Pt5 0.00121 0.00007 0.00105
Pt6 -0.00145 0.00099 -0.00136
Pt7 0.00292 0.00048 0.00354
Pt8 -0.00162 -0.00039 -0.00210

Ir8 moved by -0.01500 0.00000 0.00000
Ti1 0.00288 0.00346 -0.00006
Ti2 0.00090 0.00017 -0.00118
Ti3 0.00115 -0.00334 0.00108
Ti4 -0.00949 -0.01869 -0.00187
Ti5 -0.00263 0.00375 0.00142
Ti6 -0.01069 -0.01256 0.00508
Ti7 -0.00180 -0.00360 -0.00111
Ti8 -0.01780 0.02111 0.00414
Fe1 0.00016 0.00065 -0.00307
Fe2 0.00266 -0.00119 0.00350
Fe3 -0.01251 0.00026 0.02019
Fe4 0.00360 -0.00036 -0.00257
Fe5 -0.00309 -0.00054 -0.00287
Fe6 -0.00445 -0.00036 -0.00119
Fe7 -0.01963 -0.00029 -0.02318
Fe8 -0.00508 0.00002 0.00099
Lu1 -0.01706 0.02836 -0.00126
Lu2 0.00114 -0.00009 -0.00174
Lu3 0.00141 -0.00010 0.00141
Lu4 -0.00108 0.00121 0.00170
Lu5 0.00049 0.00028 0.00077
Lu6 0.00041 -0.00145 0.00028
Lu7 -0.00118 -0.00050 0.00050
Lu8 -0.00350 0.00188 -0.00244
Ir1 0.00503 -0.00032 0.00365
Ir2 -0.01092 -0.00014 0.00025
Ir3 0.00349 -0.00016 0.00279
Ir4 -0.01250 0.00309 -0.00453
Ir5 -0.00454 0.00075 0.00330
Ir6 0.00126 0.00240 -0.00033
Ir7 -0.00298 -0.00115 -0.00118
Ir8 0.12183 -0.02158 0.00166
Pt1 -0.00072 -0.00101 0.00162
Pt2 0.00153 0.00104 -0.00211
Pt3 -0.00291 0.00009 0.00183
Pt4 0.00155 -0.00089 -0.00265
Pt5 -0.00322 -0.00051 0.00244
Pt6 -0.00009 0.00096 -0.00359
Pt7 -0.00148 0.00000 0.00044
Pt8 -0.00015 -0.00069 -0.00208

Ir8 moved by 0.00000 0.01500 0.00000
Ti1 0.00214 0.00359 0.00247
Ti2 -0.00017 0.00188 -0.00412
Ti3 0.00239 -0.00420 -0.00149
Ti4 0.01178 0.00950 0.00538
Ti5 -0.00110 0.00410 0.00316
Ti6 0.00100 0.00941 -0.00148
Ti7 -0.00183 -0.00498 -0.00388
Ti8 -0.02033 0.02250 0.00445
Fe1 0.00095 -0.00088 -0.00161
Fe2 -0.00070 0.01484 -0.01773
Fe3 0.00436 0.00178 0.00041
Fe4 0.00226 0.00930 0.01000
Fe5 -0.00220 -0.00164 -0.00394
Fe6 -0.00137 0.00053 -0.00399
Fe7 -0.00143 0.00289 0.00225
Fe8 -0.00106 0.00101 0.00566
Lu1 -0.01980 0.02924 0.00005
Lu2 0.00147 -0.00196 -0.00178
Lu3 0.00051 0.00129 0.00326
Lu4 0.00134 0.00180 0.00029
Lu5 0.00027 0.00034 0.00046
Lu6 -0.00066 -0.00257 -0.00011
Lu7 -0.00090 -0.00040 0.00010
Lu8 -0.00145 0.00342 -0.00085
Ir1 0.00327 0.00175 0.00370
Ir2 -0.00060 0.01448 -0.00099
Ir3 0.00150 -0.00089 0.00176
Ir4 0.00183 -0.00732 -0.00354
Ir5 -0.00488 0.00205 0.00275
Ir6 0.00243 0.01382 -0.00197
Ir7 -0.00235 -0.00286 0.00097
Ir8 0.02237 -0.14378 -0.00587
Pt1 0.00087 0.00173 0.00025
Pt2 0.00122 0.00112 -0.00296
Pt3 -0.00068 0.00212 0.00363
Pt4 0.00130 -0.00075 -0.00190
Pt5 -0.00092 0.00717 -0.00511
Pt6 -0.00080 0.00073 -0.00288
Pt7 0.00106 0.01011 0.01707
Pt8 -0.00109 -0.00034 -0.00182

Ir8 moved by 0.00000 -0.01500 0.00000
Ti1 0.00363 0.00333 -0.00168
Ti2 -0.00042 -0.00183 0.00166
Ti3 0.00119 -0.00322 0.00201
Ti4 -0.00731 -0.01425 -0.00308
Ti5 -0.00341 0.00461 -0.00105
Ti6 -0.00404 -0.00813 0.00564
Ti7 -0.00161 -0.00376 -0.00120
Ti8 0.01623 -0.02379 -0.00228
Fe1 0.00124 0.00207 -0.00258
Fe2 0.00001 -0.01515 0.02055
Fe3 -0.00057 -0.00532 0.00133
Fe4 0.00537 -0.00792 -0.00867
Fe5 -0.00218 0.00072 -0.00384
Fe6 0.00045 0.00000 0.00426
Fe7 -0.00180 -0.00317 0.00112
Fe8 -0.00294 -0.00132 -0.00235
Lu1 0.02051 -0.02574 0.00194
Lu2 -0.00052 0.00149 -0.00067
Lu3 0.00050 -0.00175 -0.00088
Lu4 -0.00036 -0.00089 -0.00310
Lu5 0.00057 0.00008 0.00049
Lu6 0.00072 0.00025 0.00080
Lu7 -0.00031 -0.00057 -0.00024
Lu8 0.00015 -0.00010 -0.00103
Ir1 0.00429 -0.00191 0.00472
Ir2 -0.00039 -0.01487 0.00076
Ir3 0.00165 0.00087 0.00205
Ir4 -0.00211 0.00909 -0.00198
Ir5 -0.00519 -0.00060 0.00297
Ir6 -0.00050 -0.01205 -0.00038
Ir7 -0.00208 0.00055 0.00030
Ir8 -0.02107 0.14405 -0.00409
Pt1 0.00075 -0.00242 0.00313
Pt2 0.00119 0.00123 -0.00273
Pt3 -0.00049 -0.00131 -0.00012
Pt4 0.00093 -0.00157 -0.00150
Pt5 -0.00107 -0.00722 0.00808
Pt6 -0.00074 0.00122 -0.00205
Pt7 0.00037 -0.01004 -0.01385
Pt8 -0.00069 -0.00073 -0.00241

Ir8 moved by -0.00208 -0.00265 0.01462
Ti1 0.00305 0.00382 -0.00181
Ti2 -0.00023 0.00100 -0.00180
Ti3 0.00112 -0.00370 -0.00016
Ti4 -0.00453 -0.00762 0.00359
Ti5 -0.00180 0.00533 -0.00063
Ti6 -0.00001 -0.00103 0.00607
Ti7 -0.00129 -0.00486 -0.00363
Ti8 0.00350 -0.00317 0.00274
Fe1 0.00182 0.00099 -0.00181
Fe2 -0.00074 -0.01862 0.01833
Fe3 -0.01929 -0.00058 0.02571
Fe4 0.00411 0.00652 0.00474
Fe5 -0.00187 0.00038 -0.00420
Fe6 -0.00114 -0.00104 0.00045
Fe7 0.02083 -0.00072 0.03235
Fe8 -0.00300 0.00050 0.00021
Lu1 -0.00003 0.00093 0.00080
Lu2 -0.00144 0.00034 -0.00123
Lu3 0.00060 -0.00138 -0.00004
Lu4 -0.00028 0.00028 -0.00144
Lu5 0.00049 0.00017 0.00022
Lu6 0.00202 -0.00140 0.00069
Lu7 -0.00079 -0.00062 -0.00029
Lu8 -0.00244 0.00111 0.00264
Ir1 0.00427 -0.00118 0.00536
Ir2 -0.00227 -0.00181 -0.00371
Ir3 0.00314 0.00060 0.00968
Ir4 -0.00353 0.00251 -0.00992
Ir5 -0.00563 0.00030 0.00614
Ir6 -0.00020 -0.00035 0.00177
Ir7 0.00027 -0.00086 0.00279
Ir8 0.00612 0.02175 -0.12342
Pt1 0.00029 -0.00216 0.00314
Pt2 0.00163 0.00073 -0.00068
Pt3 -0.00131 0.00159 0.00266
Pt4 -0.00002 -0.00089 -0.00043
Pt5 -0.00220 -0.00712 0.01180
Pt6 -0.00098 0.00094 -0.00085
Pt7 0.00143 0.00979 0.01523
Pt8 0.00031 -0.00053 -0.00104

Ir8 moved by 0.00208 0.00265 -0.01462
Ti1 0.00269 0.00322 0.00269
Ti2 -0.00038 -0.00089 -0.00072
Ti3 0.00237 -0.00380 0.00081
Ti4 0.00968 0.00354 -0.00149
Ti5 -0.00268 0.00342 0.00290
Ti6 -0.00347 0.00167 -0.00212
Ti7 -0.00206 -0.00389 -0.00129
Ti8 -0.00874 0.00304 -0.00079
Fe1 0.00032 0.00026 -0.00239
Fe2 0.00010 0.01777 -0.01576
Fe3 0.02178 -0.00304 -0.02249
Fe4 0.00352 -0.00525 -0.00397
Fe5 -0.00241 -0.00136 -0.00355
Fe6 0.00025 0.00149 -0.00037
Fe7 -0.02291 0.00049 -0.02770
Fe8 -0.00108 -0.00067 0.00285
Lu1 0.00196 0.00134 0.00108
Lu2 0.00235 -0.00080 -0.00125
Lu3 0.00039 0.00088 0.00237
Lu4 0.00117 0.00063 -0.00160
Lu5 0.00036 0.00026 0.00074
Lu6 -0.00194 -0.00090 0.00003
Lu7 -0.00041 -0.00036 0.00012
Lu8 0.00139 0.00216 -0.00494
Ir1 0.00322 0.00096 0.00299
Ir2 0.00108 0.00171 0.00349
Ir3 -0.00003 -0.00060 -0.00561
Ir4 0.00311 -0.00092 0.00397
Ir5 -0.00441 0.00112 -0.00034
Ir6 0.00221 0.00226 -0.00408
Ir7 -0.00470 -0.00138 -0.00126
Ir8 -0.00486 -0.02134 0.11219
Pt1 0.00134 0.00160 0.00038
Pt2 0.00077 0.00166 -0.00505
Pt3 0.00017 -0.00088 0.00104
Pt4 0.00223 -0.00145 -0.00293
Pt5 0.00023 0.00749 -0.00898
Pt6 -0.00056 0.00101 -0.00411
Pt7 -0.00001 -0.00999 -0.01166
Pt8 -0.00207 -0.00055 -0.00315

Pt1 moved by 0.01500 0.00000 0.00000
Ti1 0.00247 0.00342 0.00051
Ti2 -0.00058 -0.00003 -0.00123
Ti3 0.00116 -0.00373 0.00025
Ti4 0.00279 -0.00200 0.00152
Ti5 -0.00237 0.00436 0.00095
Ti6 0.01292 0.00036 -0.01972
Ti7 -0.00164 -0.00439 -0.00240
Ti8 -0.00328 -0.00004 0.00092
Fe1 0.00154 0.00054 -0.00160
Fe2 -0.00027 -0.00018 0.00124
Fe3 0.00225 -0.00165 0.00134
Fe4 0.00500 0.00057 -0.00142
Fe5 -0.00210 0.00001 -0.00446
Fe6 -0.00073 0.00043 -0.00011
Fe7 -0.00130 -0.00053 0.00117
Fe8 -0.00264 -0.00032 0.00159
Lu1 0.02418 0.00125 0.03362
Lu2 0.01972 0.02400 -0.01018
Lu3 -0.00314 -0.00018 0.00060
Lu4 0.01988 -0.02394 -0.01023
Lu5 0.00091 0.00012 0.00044
Lu6 0.01904 -0.02935 0.01080
Lu7 0.00739 -0.00039 0.00053
Lu8 0.01805 0.02963 0.00959
Ir1 0.00302 -0.00007 0.00548
Ir2 0.00144 -0.00013 0.00067
Ir3 0.00087 0.00008 0.00159
Ir4 0.00192 0.00080 -0.00215
Ir5 -0.00550 0.00075 0.00158
Ir6 0.00256 0.00082 -0.00153
Ir7 -0.00260 -0.00124 0.00105
Ir8 0.00207 0.00013 -0.00559
Pt1 -0.14588 -0.00006 -0.01166
Pt2 0.00251 0.00266 0.00038
Pt3 -0.00265 0.00038 0.00165
Pt4 0.00238 -0.00260 0.00155
Pt5 0.01102 -0.00028 0.00285
Pt6 0.00042 -0.00043 -0.00574
Pt7 0.00878 0.00030 0.00153
Pt8 0.00037 0.00085 -0.00535

Pt1 moved by -0.01500 0.00000 0.00000
Ti1 0.00335 0.00345 0.00034
Ti2 -0.00001 0.00007 -0.00125
Ti3 0.00242 -0.00367 0.00033
Ti4 0.00280 -0.00209 0.00077
Ti5 -0.00219 0.00431 0.00117
Ti6 -0.01719 0.00023 0.02469
Ti7 -0.00180 -0.00431 -0.00269
Ti8 -0.00229 -0.00014 0.00129
Fe1 0.00072 0.00066 -0.00252
Fe2 -0.00045 0.00018 0.00095
Fe3 0.00174 -0.00195 0.00058
Fe4 0.00268 0.00047 0.00224
Fe5 -0.00234 -0.00099 -0.00326
Fe6 -0.00014 0.00005 0.00031
Fe7 -0.00209 0.00028 0.00240
Fe8 -0.00136 0.00007 0.00168
Lu1 -0.02152 0.00120 -0.03043
Lu2 -0.01777 -0.02324 0.00741
Lu3 0.00416 -0.00023 0.00190
Lu4 -0.01781 0.02360 0.00729
Lu5 -0.00006 0.00031 0.00052
Lu6 -0.01978 0.02824 -0.01037
Lu7 -0.00857 -0.00058 -0.00091
Lu8 -0.02024 -0.02753 -0.01154
Ir1 0.00448 -0.00009 0.00289
Ir2 -0.00261 -0.00007 -0.00094
Ir3 0.00225 -0.00009 0.00231
Ir4 -0.00224 0.00081 -0.00369
Ir5 -0.00454 0.00067 0.00417
Ir6 -0.00053 0.00110 -0.00089
Ir7 -0.00180 -0.00105 0.00025
Ir8 -0.00101 0.00001 -0.00498
Pt1 0.14773 -0.00055 0.01394
Pt2 -0.00005 -0.00033 -0.00608
Pt3 0.00148 0.00035 0.00201
Pt4 -0.00009 0.00029 -0.00492
Pt5 -0.01389 -0.00019 0.00067
Pt6 -0.00200 0.00237 0.00079
Pt7 -0.00727 0.00026 0.00246
Pt8 -0.00220 -0.00192 0.00112

Pt1 moved by 0.00000 0.01500 0.00000
Ti1 0.00291 0.00321 0.00003
Ti2 -0.00035 0.00028 -0.00129
Ti3 0.00174 -0.00377 0.00062
Ti4 0.00283 -0.00394 0.00115
Ti5 -0.00226 0.00429 0.00089
Ti6 -0.00201 0.00221 0.00213
Ti7 -0.00167 -0.00440 -0.00224
Ti8 -0.00281 -0.00217 0.00104
Fe1 0.00045 0.00073 -0.00252
Fe2 -0.00040 0.00027 0.00106
Fe3 0.00262 -0.00177 0.00144
Fe4 0.00390 0.00024 0.00036
Fe5 -0.00136 -0.00055 -0.00432
Fe6 -0.00051 0.00070 0.00006
Fe7 -0.00257 -0.00023 0.00220
Fe8 -0.00196 0.00002 0.00157
Lu1 0.00099 0.00045 0.00092
Lu2 0.02059 0.02533 -0.00942
Lu3 0.00053 -0.00055 0.00127
Lu4 -0.01822 0.02510 0.00640
Lu5 0.00047 -0.00004 0.00050
Lu6 -0.02377 0.03204 -0.01143
Lu7 -0.00065 0.00328 -0.00018
Lu8 0.02133 0.03336 0.01020
Ir1 0.00355 -0.00002 0.00426
Ir2 -0.00011 0.00611 0.00411
Ir3 0.00172 -0.00024 0.00198
Ir4 -0.00050 0.00654 -0.00649
Ir5 -0.00507 0.00081 0.00325
Ir6 0.00013 0.00299 0.00038
Ir7 -0.00204 -0.00145 0.00028
Ir8 0.00125 0.00217 -0.00670
Pt1 0.00128 -0.14486 0.00199
Pt2 0.00249 0.00139 -0.00028
Pt3 -0.00061 0.01113 0.00185
Pt4 -0.00006 -0.00094 -0.00424
Pt5 -0.00094 -0.00737 0.00174
Pt6 -0.00182 0.00105 -0.00014
Pt7 0.00073 0.00906 0.00209
Pt8 0.00014 -0.00054 -0.00448

Pt1 moved by 0.00000 -0.01500 0.00000
Ti1 0.00290 0.00365 0.00081
Ti2 -0.00024 -0.00023 -0.00117
Ti3 0.00183 -0.00361 0.00000
Ti4 0.00275 -0.00016 0.00115
Ti5 -0.00228 0.00437 0.00122
Ti6 -0.00184 -0.00163 0.00203
Ti7 -0.00177 -0.00428 -0.00283
Ti8 -0.00274 0.00199 0.00117
Fe1 0.00180 0.00048 -0.00162
Fe2 -0.00032 -0.00026 0.00113
Fe3 0.00138 -0.00185 0.00047
Fe4 0.00383 0.00079 0.00037
Fe5 -0.00307 -0.00041 -0.00342
Fe6 -0.00036 -0.00021 0.00017
Fe7 -0.00081 -0.00004 0.00135
Fe8 -0.00205 -0.00028 0.00163
Lu1 0.00100 0.00200 0.00088
Lu2 -0.01821 -0.02460 0.00649
Lu3 0.00050 0.00012 0.00117
Lu4 0.02072 -0.02543 -0.00949
Lu5 0.00037 0.00048 0.00046
Lu6 0.02225 -0.03285 0.01154
Lu7 -0.00056 -0.00427 -0.00029
Lu8 -0.02431 -0.03157 -0.01246
Ir1 0.00393 -0.00014 0.00411
Ir2 -0.00105 -0.00597 -0.00394
Ir3 0.00138 0.00025 0.00189
Ir4 0.00019 -0.00525 0.00108
Ir5 -0.00497 0.00061 0.00252
Ir6 0.00189 -0.00112 -0.00274
Ir7 -0.00235 -0.00083 0.00100
Ir8 -0.00021 -0.00199 -0.00381
Pt1 0.00074 0.14426 0.00292
Pt2 -0.00001 0.00095 -0.00546
Pt3 -0.00055 -0.01041 0.00180
Pt4 0.00236 -0.00138 0.00082
Pt5 -0.00108 0.00689 0.00182
Pt6 0.00022 0.00090 -0.00484
Pt7 0.00072 -0.00851 0.00190
Pt8 -0.00198 -0.00054 0.00022

Pt1 moved by -0.00208 -0.00265 0.01462
Ti1 0.00270 0.00329 -0.00054
Ti2 -0.00030 -0.00015 -0.00217
Ti3 0.00226 -0.00344 -0.00148
Ti4 0.00120 -0.00180 0.00012
Ti5 -0.00200 0.00397 -0.00002
Ti6 -0.02059 -0.00011 0.02717
Ti7 -0.00160 -0.00395 -0.00444
Ti8 -0.00121 0.00028 0.00041
Fe1 0.00114 0.00102 -0.00163
Fe2 -0.00021 0.00017 0.00121
Fe3 0.00180 -0.00229 0.00080
Fe4 0.00149 0.00040 0.00507
Fe5 -0.00223 -0.00055 -0.00407
Fe6 -0.00073 0.00028 0.00090
Fe7 -0.00140 -0.00011 0.00099
Fe8 -0.00164 -0.00030 0.00484
Lu1 0.02824 0.00144 0.03172
Lu2 -0.00950 -0.01264 0.00616
Lu3 0.00031 -0.00012 -0.00049
Lu4 -0.00285 0.00422 0.00324
Lu5 0.00037 0.00019 0.00038
Lu6 0.00659 -0.01030 0.00438
Lu7 -0.00247 -0.00113 0.01480
Lu8 -0.00206 -0.00047 -0.00098
Ir1 0.00335 0.00030 0.00438
Ir2 -0.00037 0.00474 0.00670
Ir3 0.00265 -0.00029 0.00328
Ir4 0.00038 -0.00594 0.00526
Ir5 -0.00476 0.00106 0.00405
Ir6 0.00115 0.00212 -0.00024
Ir7 -0.00330 -0.00143 0.00263
Ir8 0.00025 -0.00172 -0.00385
Pt1 0.00857 0.02451 -0.11221
Pt2 0.00386 0.00311 -0.00023
Pt3 -0.00036 -0.00154 0.00164
Pt4 0.00417 -0.00307 0.00179
Pt5 -0.00407 0.00099 -0.00238
Pt6 -0.00374 0.00311 0.00047
Pt7 -0.00086 -0.00124 0.00046
Pt8 -0.00425 -0.00266 0.00189

Pt1 moved by 0.00208 0.00265 -0.01462
Ti1 0.00313 0.00358 0.00142
Ti2 -0.00029 0.00018 -0.00026
Ti3 0.00134 -0.00395 0.00208
Ti4 0.00436 -0.00227 0.00219
Ti5 -0.00257 0.00470 0.00214
Ti6 0.01554 0.00072 -0.02153
Ti7 -0.00183 -0.00474 -0.00068
Ti8 -0.00434 -0.00044 0.00178
Fe1 0.00111 0.00018 -0.00249
Fe2 -0.00051 -0.00017 0.00096
Fe3 0.00219 -0.00132 0.00113
Fe4 0.00613 0.00064 -0.00421
Fe5 -0.00220 -0.00042 -0.00366
Fe6 -0.00015 0.00017 -0.00068
Fe7 -0.00197 -0.00015 0.00257
Fe8 -0.00234 0.00004 -0.00150
Lu1 -0.02502 0.00107 -0.02868
Lu2 0.01102 0.01264 -0.00868
Lu3 0.00068 -0.00028 0.00295
Lu4 0.00421 -0.00346 -0.00587
Lu5 0.00047 0.00024 0.00056
Lu6 -0.00688 0.00817 -0.00367
Lu7 0.00133 0.00019 -0.01694
Lu8 0.00045 0.00376 -0.00072
Ir1 0.00415 -0.00044 0.00401
Ir2 -0.00078 -0.00460 -0.00676
Ir3 0.00041 0.00029 0.00056
Ir4 -0.00067 0.00697 -0.01062
Ir5 -0.00529 0.00039 0.00171
Ir6 0.00088 -0.00019 -0.00219
Ir7 -0.00105 -0.00088 -0.00139
Ir8 0.00078 0.00184 -0.00672
Pt1 -0.00716 -0.02560 0.11405
Pt2 -0.00144 -0.00079 -0.00547
Pt3 -0.00082 0.00227 0.00199
Pt4 -0.00194 0.00080 -0.00518
Pt5 0.00205 -0.00147 0.00588
Pt6 0.00220 -0.00120 -0.00543
Pt7 0.00233 0.00184 0.00354
Pt8 0.00250 0.00164 -0.00615

Pt2 moved by 0.01500 0.00000 0.00000
Ti1 0.02139 0.00162 0.02825
Ti2 0.01341 0.01970 -0.01156
Ti3 0.00194 -0.00412 0.00040
Ti4 0.00210 -0.00204 0.00061
Ti5 0.01508 0.00436 -0.02059
Ti6 -0.00203 0.00028 0.00198
Ti7 -0.00204 -0.00405 -0.00218
Ti8 -0.00294 -0.00009 0.00125
Fe1 0.00151 0.00020 -0.00140
Fe2 -0.00059 -0.00009 0.00118
Fe3 0.00215 -0.00158 0.00187
Fe4 0.00299 0.00046 0.00021
Fe5 -0.00205 -0.00042 -0.00446
Fe6 0.00311 0.00054 0.00062
Fe7 -0.00117 -0.00036 0.00110
Fe8 -0.00169 -0.00020 0.00163
Lu1 0.00056 0.00118 0.00099
Lu2 0.00007 -0.00031 -0.00114
Lu3 0.01859 -0.02871 -0.00907
Lu4 -0.00274 0.00038 -0.00114
Lu5 0.01949 -0.02737 0.01236
Lu6 0.00054 -0.00119 0.00040
Lu7 0.01284 0.01933 0.00788
Lu8 0.00801 0.00063 -0.00167
Ir1 0.00331 -0.00005 0.00467
Ir2 -0.00149 0.00017 0.00100
Ir3 0.00306 0.00085 0.00029
Ir4 -0.00061 0.00075 -0.00319
Ir5 -0.00365 0.00108 0.00341
Ir6 0.00043 0.00076 -0.00214
Ir7 -0.00133 -0.00067 0.00108
Ir8 0.00020 0.00011 -0.00489
Pt1 0.00207 0.00095 0.00486
Pt2 -0.13268 0.02041 -0.00925
Pt3 0.00064 -0.00061 0.00536
Pt4 -0.00065 -0.00233 -0.00182
Pt5 -0.00001 -0.00113 -0.00130
Pt6 0.00995 -0.00077 -0.00198
Pt7 0.00171 0.00133 -0.00105
Pt8 0.01048 0.00093 -0.00251

Pt2 moved by -0.01500 0.00000 0.00000
Ti1 -0.01610 0.00533 -0.02838
Ti2 -0.01492 -0.02085 0.00938
Ti3 0.00162 -0.00328 0.00018
Ti4 0.00345 -0.00206 0.00171
Ti5 -0.01905 0.00432 0.02186
Ti6 -0.00180 0.00029 0.00212
Ti7 -0.00137 -0.00465 -0.00291
Ti8 -0.00261 -0.00008 0.00097
Fe1 0.00070 0.00103 -0.00275
Fe2 -0.00015 0.00010 0.00097
Fe3 0.00181 -0.00204 0.00004
Fe4 0.00469 0.00060 0.00066
Fe5 -0.00236 -0.00054 -0.00330
Fe6 -0.00398 -0.00006 -0.00045
Fe7 -0.00217 0.00009 0.00245
Fe8 -0.00232 -0.00006 0.00160
Lu1 0.00153 0.00127 0.00101
Lu2 0.00097 -0.00017 -0.00137
Lu3 -0.01826 0.02947 0.01171
Lu4 0.00389 0.00052 -0.00164
Lu5 -0.01773 0.02654 -0.01106
Lu6 -0.00058 -0.00114 0.00024
Lu7 -0.01337 -0.01938 -0.00787
Lu8 -0.00945 0.00266 0.00015
Ir1 0.00419 0.00005 0.00385
Ir2 0.00034 -0.00038 -0.00128
Ir3 0.00000 -0.00086 0.00360
Ir4 0.00029 0.00089 -0.00268
Ir5 -0.00637 0.00028 0.00231
Ir6 0.00158 0.00110 -0.00030
Ir7 -0.00302 -0.00155 0.00016
Ir8 0.00086 0.00008 -0.00569
Pt1 -0.00049 -0.00155 -0.00140
Pt2 0.13577 -0.01801 0.00446
Pt3 -0.00183 0.00132 -0.00171
Pt4 0.00292 0.00005 -0.00162
Pt5 -0.00194 0.00066 0.00478
Pt6 -0.01228 0.00276 -0.00302
Pt7 -0.00019 -0.00078 0.00502
Pt8 -0.01230 -0.00205 -0.00176

Pt2 moved by 0.00000 0.01500 0.00000
Ti1 0.00263 0.00494 0.00115
Ti2 0.00951 0.01957 -0.01067
Ti3 0.00232 -0.00668 -0.00017
Ti4 0.00275 -0.00236 0.00151
Ti5 -0.00321 0.00805 0.00153
Ti6 -0.00180 0.00030 0.00199
Ti7 -0.00198 -0.00654 -0.00227
Ti8 -0.00275 -0.00013 0.00146
Fe1 0.00050 0.00052 -0.00305
Fe2 -0.00032 0.00045 0.00093
Fe3 0.00303 -0.00201 0.00195
Fe4 0.00367 0.00190 0.00042
Fe5 -0.00163 -0.00068 -0.00462
Fe6 -0.00092 -0.00033 -0.00020
Fe7 -0.00251 -0.00022 0.00263
Fe8 -0.00198 0.00011 0.00146
Lu1 0.00096 0.00124 0.00024
Lu2 0.00066 -0.00048 -0.00107
Lu3 -0.02152 0.03102 0.01298
Lu4 0.00097 0.00004 -0.00095
Lu5 -0.02273 0.02866 -0.00986
Lu6 0.00005 -0.00126 0.00020
Lu7 0.01239 0.01973 0.00729
Lu8 -0.00130 0.00565 -0.00236
Ir1 0.00250 0.01814 0.02510
Ir2 -0.00064 0.00024 -0.00023
Ir3 0.00085 0.01426 -0.01181
Ir4 -0.00009 0.00047 -0.00292
Ir5 -0.00373 0.00276 0.00420
Ir6 0.00109 0.00122 -0.00090
Ir7 -0.00262 0.00109 -0.00011
Ir8 0.00068 0.00003 -0.00576
Pt1 0.00227 -0.00009 0.00399
Pt2 0.02050 -0.15103 -0.01071
Pt3 -0.00102 0.00041 -0.00033
Pt4 0.00238 0.00979 -0.00217
Pt5 -0.00224 -0.00007 0.00433
Pt6 0.00097 -0.00806 -0.00182
Pt7 0.00176 0.00006 -0.00001
Pt8 0.00051 0.00922 -0.00135

Pt2 moved by 0.00000 -0.01500 0.00000
Ti1 0.00316 0.00199 -0.00024
Ti2 -0.01142 -0.02080 0.00873
Ti3 0.00126 -0.00073 0.00075
Ti4 0.00281 -0.00175 0.00076
Ti5 -0.00120 0.00064 0.00056
Ti6 -0.00203 0.00028 0.00213
Ti7 -0.00144 -0.00219 -0.00281
Ti8 -0.00278 -0.00005 0.00072
Fe1 0.00170 0.00068 -0.00106
Fe2 -0.00041 -0.00043 0.00130
Fe3 0.00093 -0.00160 0.00000
Fe4 0.00403 -0.00086 0.00039
Fe5 -0.00277 -0.00030 -0.00310
Fe6 0.00003 0.00081 0.00055
Fe7 -0.00083 -0.00004 0.00094
Fe8 -0.00204 -0.00037 0.00178
Lu1 0.00112 0.00122 0.00175
Lu2 0.00038 -0.00001 -0.00144
Lu3 0.02111 -0.02999 -0.01009
Lu4 0.00020 0.00085 -0.00179
Lu5 0.02505 -0.02944 0.01134
Lu6 -0.00009 -0.00108 0.00045
Lu7 -0.01251 -0.01961 -0.00713
Lu8 -0.00019 -0.00238 0.00098
Ir1 0.00503 -0.01901 -0.01783
Ir2 -0.00049 -0.00045 -0.00007
Ir3 0.00225 -0.01362 0.01488
Ir4 -0.00023 0.00116 -0.00295
Ir5 -0.00629 -0.00134 0.00147
Ir6 0.00091 0.00065 -0.00153
Ir7 -0.00174 -0.00336 0.00128
Ir8 0.00038 0.00015 -0.00483
Pt1 -0.00071 -0.00052 -0.00051
Pt2 -0.01796 0.15358 0.00487
Pt3 -0.00019 0.00031 0.00400
Pt4 -0.00015 -0.01218 -0.00126
Pt5 0.00030 -0.00041 -0.00082
Pt6 -0.00259 0.00999 -0.00320
Pt7 -0.00023 0.00050 0.00402
Pt8 -0.00231 -0.01034 -0.00296

Pt2 moved by -0.00208 -0.00265 0.01462
Ti1 0.02299 0.00188 0.02472
Ti2 -0.00684 -0.01023 0.00898
Ti3 -0.00062 -0.00339 -0.00065
Ti4 0.00266 -0.00164 -0.00066
Ti5 -0.02046 0.00296 0.02342
Ti6 -0.00097 0.00016 0.00112
Ti7 0.00075 -0.00376 -0.00322
Ti8 -0.00272 0.00011 -0.00045
Fe1 0.00045 0.00094 -0.00252
Fe2 -0.00051 -0.00009 0.00424
Fe3 0.00123 -0.00214 0.00042
Fe4 0.00339 0.00059 0.00213
Fe5 -0.00183 -0.00005 -0.00350
Fe6 -0.00027 0.00014 0.00648
Fe7 -0.00108 -0.00020 0.00133
Fe8 -0.00240 -0.00014 0.00164
Lu1 0.00063 0.00104 -0.00063
Lu2 0.00050 -0.00014 -0.00208
Lu3 -0.00155 0.00480 0.00464
Lu4 0.00051 0.00051 -0.00300
Lu5 0.00606 -0.00670 0.00515
Lu6 0.00008 -0.00155 0.00055
Lu7 -0.00280 -0.00320 0.00158
Lu8 -0.00010 0.00178 0.02106
Ir1 0.00369 0.01625 0.02159
Ir2 -0.00112 0.00006 0.00057
Ir3 0.00059 -0.01424 0.01758
Ir4 0.00047 0.00044 -0.00145
Ir5 -0.00464 0.00110 0.00390
Ir6 0.00179 0.00111 0.00028
Ir7 -0.00186 -0.00241 0.00145
Ir8 -0.00019 -0.00001 -0.00319
Pt1 0.00351 0.00203 0.00442
Pt2 0.00974 0.01802 -0.13740
Pt3 0.00247 -0.00186 0.00512
Pt4 0.00117 -0.00246 -0.00260
Pt5 -0.00400 0.00220 0.00506
Pt6 -0.00313 0.00342 -0.00927
Pt7 -0.00315 -0.00225 0.00664
Pt8 -0.00244 -0.00316 -0.00339

Pt2 moved by 0.00208 0.00265 -0.01462
Ti1 -0.01820 0.00503 -0.02491
Ti2 0.00560 0.00965 -0.01130
Ti3 0.00421 -0.00402 0.00123
Ti4 0.00293 -0.00244 0.00295
Ti5 0.01713 0.00573 -0.02257
Ti6 -0.00287 0.00041 0.00299
Ti7 -0.00418 -0.00497 -0.00183
Ti8 -0.00285 -0.00029 0.00266
Fe1 0.00181 0.00026 -0.00161
Fe2 -0.00022 0.00009 -0.00217
Fe3 0.00278 -0.00148 0.00149
Fe4 0.00428 0.00048 -0.00136
Fe5 -0.00262 -0.00090 -0.00425
Fe6 -0.00060 0.00035 -0.00636
Fe7 -0.00230 -0.00008 0.00223
Fe8 -0.00161 -0.00012 0.00159
Lu1 0.00146 0.00141 0.00261
Lu2 0.00055 -0.00034 -0.00043
Lu3 0.00235 -0.00509 -0.00226
Lu4 0.00067 0.00037 0.00026
Lu5 -0.00491 0.00696 -0.00422
Lu6 -0.00012 -0.00078 0.00009
Lu7 0.00181 0.00235 -0.00172
Lu8 -0.00132 0.00152 -0.02068
Ir1 0.00378 -0.01718 -0.01353
Ir2 -0.00003 -0.00026 -0.00085
Ir3 0.00252 0.01525 -0.01436
Ir4 -0.00076 0.00119 -0.00437
Ir5 -0.00535 0.00026 0.00183
Ir6 0.00024 0.00073 -0.00273
Ir7 -0.00250 0.00020 -0.00022
Ir8 0.00123 0.00021 -0.00737
Pt1 -0.00189 -0.00259 -0.00097
Pt2 -0.00738 -0.01529 0.13321
Pt3 -0.00360 0.00253 -0.00147
Pt4 0.00111 0.00014 -0.00081
Pt5 0.00198 -0.00262 -0.00156
Pt6 0.00164 -0.00149 0.00431
Pt7 0.00456 0.00274 -0.00262
Pt8 0.00067 0.00202 -0.00089

Pt3 moved by 0.01500 0.00000 0.00000
Ti1 0.00213 0.00338 -0.00003
Ti2 -0.00095 -0.00007 -0.00105
Ti3 0.00118 -0.00363 0.00028
Ti4 0.02350 -0.00207 0.02781
Ti5 -0.00242 0.00429 0.00109
Ti6 -0.00267 0.00026 0.00125
Ti7 -0.00183 -0.00432 -0.00266
Ti8 0.01512 -0.00021 -0.02107
Fe1 0.00170 0.00116 -0.00108
Fe2 0.00264 0.00020 0.00187
Fe3 0.00241 -0.00242 0.00186
Fe4 0.00391 0.00038 0.00046
Fe5 -0.00207 -0.00091 -0.00422
Fe6 -0.00118 0.00014 0.00046
Fe7 -0.00160 0.00017 0.00134
Fe8 -0.00269 -0.00001 0.00166
Lu1 0.00049 0.00120 0.00176
Lu2 0.01964 -0.02728 -0.01197
Lu3 0.00019 -0.00018 0.00125
Lu4 0.01985 0.02764 -0.01204
Lu5 0.00932 0.00015 -0.00047
Lu6 0.02100 0.02665 0.01196
Lu7 -0.00036 -0.00053 0.00004
Lu8 0.02008 -0.02596 0.01080
Ir1 0.00312 -0.00011 0.00390
Ir2 0.00154 0.00073 -0.00149
Ir3 0.00081 0.00007 0.00280
Ir4 0.00203 0.00016 -0.00423
Ir5 -0.00535 0.00078 0.00305
Ir6 0.00331 0.00109 -0.00174
Ir7 -0.00267 -0.00115 -0.00045
Ir8 0.00284 0.00003 -0.00571
Pt1 -0.00124 -0.00033 0.00170
Pt2 0.00246 0.00076 0.00036
Pt3 -0.15353 0.00008 -0.00300
Pt4 0.00240 -0.00072 0.00146
Pt5 0.00787 -0.00026 0.00232
Pt6 0.00057 0.00139 -0.00543
Pt7 0.00817 0.00028 0.00224
Pt8 0.00030 -0.00092 -0.00503

Pt3 moved by -0.01500 0.00000 0.00000
Ti1 0.00368 0.00349 0.00084
Ti2 0.00036 0.00010 -0.00134
Ti3 0.00241 -0.00377 0.00031
Ti4 -0.01728 -0.00203 -0.02445
Ti5 -0.00211 0.00437 0.00101
Ti6 -0.00120 0.00032 0.00288
Ti7 -0.00162 -0.00437 -0.00241
Ti8 -0.02129 0.00003 0.02426
Fe1 0.00054 0.00006 -0.00303
Fe2 -0.00336 -0.00019 0.00033
Fe3 0.00158 -0.00120 0.00007
Fe4 0.00378 0.00066 0.00039
Fe5 -0.00236 -0.00004 -0.00350
Fe6 0.00033 0.00034 -0.00020
Fe7 -0.00178 -0.00045 0.00224
Fe8 -0.00132 -0.00025 0.00156
Lu1 0.00163 0.00126 0.00022
Lu2 -0.01786 0.02563 0.00918
Lu3 0.00083 -0.00024 0.00117
Lu4 -0.01796 -0.02557 0.00909
Lu5 -0.00851 0.00028 0.00114
Lu6 -0.02190 -0.03029 -0.01166
Lu7 -0.00085 -0.00045 -0.00017
Lu8 -0.02243 0.03057 -0.01287
Ir1 0.00438 -0.00005 0.00449
Ir2 -0.00273 -0.00085 0.00109
Ir3 0.00229 -0.00006 0.00107
Ir4 -0.00237 0.00139 -0.00174
Ir5 -0.00468 0.00063 0.00272
Ir6 -0.00128 0.00070 -0.00064
Ir7 -0.00169 -0.00113 0.00173
Ir8 -0.00179 0.00023 -0.00481
Pt1 0.00289 -0.00027 0.00183
Pt2 -0.00001 0.00159 -0.00607
Pt3 0.15236 0.00064 0.00592
Pt4 -0.00012 -0.00160 -0.00487
Pt5 -0.00991 -0.00022 0.00119
Pt6 -0.00216 0.00057 0.00049
Pt7 -0.00634 0.00028 0.00177
Pt8 -0.00214 -0.00017 0.00082

Pt3 moved by 0.00000 0.01500 0.00000
Ti1 0.00296 0.00335 0.00102
Ti2 -0.00025 -0.00058 -0.00115
Ti3 0.00184 -0.00386 -0.00016
Ti4 0.00290 0.00069 0.00109
Ti5 -0.00226 0.00420 0.00123
Ti6 -0.00195 -0.00235 0.00205
Ti7 -0.00177 -0.00451 -0.00272
Ti8 -0.00278 0.00162 0.00113
Fe1 0.00189 0.00055 -0.00137
Fe2 -0.00050 -0.00044 0.00112
Fe3 0.00124 -0.00188 0.00024
Fe4 0.00393 0.00061 0.00039
Fe5 -0.00280 -0.00043 -0.00337
Fe6 -0.00038 0.00125 0.00013
Fe7 -0.00112 -0.00009 0.00136
Fe8 -0.00199 0.00044 0.00156
Lu1 0.00106 -0.00051 0.00100
Lu2 -0.01959 0.02766 0.00941
Lu3 0.00045 -0.00058 0.00119
Lu4 0.02205 0.02996 -0.01254
Lu5 0.00035 0.00491 0.00030
Lu6 0.02291 0.02800 0.01230
Lu7 -0.00057 -0.00062 -0.00018
Lu8 -0.02495 0.03211 -0.01318
Ir1 0.00376 -0.00055 0.00398
Ir2 -0.00022 0.01477 -0.01454
Ir3 0.00157 0.00003 0.00209
Ir4 -0.00056 0.01618 0.01229
Ir5 -0.00512 0.00033 0.00241
Ir6 0.00088 0.00259 -0.00285
Ir7 -0.00227 -0.00097 0.00095
Ir8 0.00077 0.00180 -0.00364
Pt1 0.00082 0.01047 0.00173
Pt2 0.00027 0.00122 -0.00525
Pt3 -0.00072 -0.16529 0.00242
Pt4 0.00210 -0.00106 0.00055
Pt5 -0.00100 0.00805 0.00175
Pt6 0.00035 0.00087 -0.00509
Pt7 0.00074 -0.00749 0.00196
Pt8 -0.00207 -0.00051 0.00045

Pt3 moved by 0.00000 -0.01500 0.00000
Ti1 0.00284 0.00351 -0.00016
Ti2 -0.00033 0.00061 -0.00126
Ti3 0.00175 -0.00353 0.00075
Ti4 0.00275 -0.00479 0.00121
Ti5 -0.00228 0.00447 0.00091
Ti6 -0.00191 0.00293 0.00210
Ti7 -0.00167 -0.00418 -0.00235
Ti8 -0.00288 -0.00179 0.00115
Fe1 0.00036 0.00065 -0.00275
Fe2 -0.00021 0.00044 0.00091
Fe3 0.00276 -0.00173 0.00167
Fe4 0.00377 0.00043 0.00044
Fe5 -0.00166 -0.00054 -0.00436
Fe6 -0.00049 -0.00077 0.00005
Fe7 -0.00228 -0.00017 0.00220
Fe8 -0.00203 -0.00070 0.00169
Lu1 0.00104 0.00297 0.00099
Lu2 0.02201 -0.02945 -0.01246
Lu3 0.00057 0.00016 0.00124
Lu4 -0.01950 -0.02772 0.00932
Lu5 0.00048 -0.00449 0.00029
Lu6 -0.02439 -0.03161 -0.01222
Lu7 -0.00065 -0.00035 0.00004
Lu8 0.02202 -0.02752 0.01089
Ir1 0.00374 0.00040 0.00439
Ir2 -0.00098 -0.01553 0.01511
Ir3 0.00150 -0.00004 0.00178
Ir4 0.00021 -0.01399 -0.01729
Ir5 -0.00492 0.00110 0.00334
Ir6 0.00115 -0.00070 0.00049
Ir7 -0.00208 -0.00132 0.00033
Ir8 0.00028 -0.00163 -0.00687
Pt1 0.00079 -0.01107 0.00174
Pt2 0.00221 0.00112 -0.00049
Pt3 -0.00021 0.16599 0.00191
Pt4 0.00020 -0.00125 -0.00397
Pt5 -0.00098 -0.00853 0.00178
Pt6 -0.00195 0.00107 0.00011
Pt7 0.00076 0.00804 0.00209
Pt8 0.00022 -0.00056 -0.00471

Pt3 moved by -0.00208 -0.00265 0.01462
Ti1 0.00368 0.00381 -0.00204
Ti2 0.00001 0.00025 -0.00105
Ti3 0.00174 -0.00402 -0.00104
Ti4 0.02439 -0.00255 0.02480
Ti5 -0.00281 0.00466 -0.00033
Ti6 -0.00031 0.00073 0.00150
Ti7 -0.00164 -0.00473 -0.00315
Ti8 -0.02617 -0.00025 0.02736
Fe1 0.00082 0.00008 -0.00283
Fe2 -0.00024 0.00008 0.00656
Fe3 0.00201 -0.00133 0.00073
Fe4 0.00417 0.00060 0.00048
Fe5 -0.00226 -0.00086 -0.00452
Fe6 -0.00074 0.00000 0.00313
Fe7 -0.00185 0.00013 0.00167
Fe8 -0.00166 -0.00020 0.00223
Lu1 0.00023 0.00155 0.00070
Lu2 -0.00141 0.00416 0.00287
Lu3 0.00052 -0.00024 0.00102
Lu4 -0.00862 -0.01392 0.00644
Lu5 -0.00059 -0.00050 0.01524
Lu6 -0.00314 -0.00380 0.00081
Lu7 -0.00068 -0.00050 0.00006
Lu8 0.00451 -0.00619 0.00408
Ir1 0.00496 -0.00022 0.00516
Ir2 -0.00242 -0.01946 0.02044
Ir3 0.00121 0.00022 0.00245
Ir4 -0.00181 0.01435 0.01188
Ir5 -0.00630 0.00079 0.00426
Ir6 0.00061 -0.00130 0.00029
Ir7 -0.00150 -0.00114 0.00163
Ir8 0.00009 0.00167 -0.00437
Pt1 0.00092 -0.00218 0.00155
Pt2 0.00464 -0.00086 0.00051
Pt3 0.01645 0.02981 -0.12918
Pt4 0.00416 0.00082 0.00082
Pt5 -0.00178 -0.00161 0.00036
Pt6 -0.00461 -0.00113 0.00223
Pt7 -0.00039 0.00159 -0.00391
Pt8 -0.00421 0.00161 0.00120

Pt3 moved by 0.00208 0.00265 -0.01462
Ti1 0.00214 0.00304 0.00287
Ti2 -0.00061 -0.00021 -0.00131
Ti3 0.00187 -0.00336 0.00167
Ti4 -0.01777 -0.00151 -0.02150
Ti5 -0.00175 0.00400 0.00242
Ti6 -0.00356 -0.00012 0.00265
Ti7 -0.00182 -0.00394 -0.00191
Ti8 0.01922 0.00012 -0.02368
Fe1 0.00142 0.00113 -0.00128
Fe2 -0.00048 -0.00007 -0.00434
Fe3 0.00198 -0.00229 0.00120
Fe4 0.00353 0.00043 0.00034
Fe5 -0.00218 -0.00010 -0.00320
Fe6 -0.00013 0.00047 -0.00281
Fe7 -0.00154 -0.00041 0.00191
Fe8 -0.00233 -0.00009 0.00102
Lu1 0.00189 0.00093 0.00129
Lu2 0.00270 -0.00482 -0.00535
Lu3 0.00050 -0.00018 0.00140
Lu4 0.01036 0.01543 -0.00918
Lu5 0.00140 0.00095 -0.01621
Lu6 0.00294 0.00144 -0.00016
Lu7 -0.00054 -0.00048 -0.00022
Lu8 -0.00634 0.00972 -0.00579
Ir1 0.00252 0.00004 0.00319
Ir2 0.00120 0.01805 -0.01980
Ir3 0.00189 -0.00021 0.00144
Ir4 0.00148 -0.01208 -0.01745
Ir5 -0.00373 0.00061 0.00149
Ir6 0.00139 0.00309 -0.00269
Ir7 -0.00288 -0.00113 -0.00035
Ir8 0.00094 -0.00140 -0.00619
Pt1 0.00070 0.00158 0.00193
Pt2 -0.00225 0.00327 -0.00624
Pt3 -0.01741 -0.02932 0.13071
Pt4 -0.00192 -0.00319 -0.00422
Pt5 -0.00022 0.00117 0.00316
Pt6 0.00310 0.00314 -0.00721
Pt7 0.00186 -0.00105 0.00792
Pt8 0.00243 -0.00274 -0.00545

Pt4 moved by 0.01500 0.00000 0.00000
Ti1 0.00308 0.00380 0.00064
Ti2 0.01393 -0.02014 -0.01184
Ti3 0.01831 -0.00201 0.02531
Ti4 0.00226 -0.00199 0.00100
Ti5 -0.00278 0.00405 0.00120
Ti6 -0.00225 0.00024 0.00215
Ti7 0.01645 -0.00420 -0.02476
Ti8 -0.00281 0.00000 0.00099
Fe1 0.00149 0.00109 -0.00155
Fe2 -0.00092 0.00013 0.00099
Fe3 0.00219 -0.00186 0.00181
Fe4 0.00346 0.00042 0.00031
Fe5 -0.00209 -0.00072 -0.00431
Fe6 -0.00024 0.00009 0.00029
Fe7 -0.00122 0.00031 0.00117
Fe8 0.00146 -0.00033 0.00129
Lu1 0.00048 0.00122 0.00076
Lu2 -0.00268 -0.00029 -0.00074
Lu3 0.01857 0.02836 -0.00919
Lu4 0.00016 0.00055 -0.00126
Lu5 0.01980 0.02760 0.01242
Lu6 0.00846 -0.00015 -0.00056
Lu7 0.01308 -0.02015 0.00816
Lu8 -0.00017 0.00159 -0.00079
Ir1 0.00368 0.00033 0.00414
Ir2 -0.00093 -0.00023 -0.00033
Ir3 0.00350 -0.00096 0.00004
Ir4 -0.00101 0.00068 -0.00168
Ir5 -0.00386 0.00025 0.00366
Ir6 0.00060 0.00087 -0.00077
Ir7 -0.00149 -0.00155 0.00106
Ir8 0.00008 0.00027 -0.00648
Pt1 0.00203 -0.00152 0.00483
Pt2 -0.00057 0.00242 -0.00287
Pt3 0.00066 0.00132 0.00530
Pt4 -0.13679 -0.02038 -0.00394
Pt5 -0.00004 0.00058 -0.00110
Pt6 0.01059 -0.00050 -0.00268
Pt7 0.00152 -0.00062 -0.00097
Pt8 0.01402 0.00137 -0.00164

Pt4 moved by -0.01500 0.00000 0.00000
Ti1 0.00271 0.00307 0.00017
Ti2 -0.01540 0.02136 0.00968
Ti3 -0.01515 -0.00546 -0.02559
Ti4 0.00328 -0.00211 0.00128
Ti5 -0.00173 0.00463 0.00089
Ti6 -0.00160 0.00035 0.00199
Ti7 -0.01926 -0.00450 0.01877
Ti8 -0.00272 -0.00018 0.00119
Fe1 0.00072 0.00010 -0.00259
Fe2 0.00019 -0.00014 0.00123
Fe3 0.00176 -0.00175 0.00010
Fe4 0.00421 0.00061 0.00049
Fe5 -0.00232 -0.00025 -0.00344
Fe6 -0.00063 0.00039 -0.00009
Fe7 -0.00213 -0.00056 0.00238
Fe8 -0.00546 0.00007 0.00191
Lu1 0.00161 0.00124 0.00126
Lu2 0.00371 -0.00018 -0.00186
Lu3 -0.01818 -0.02993 0.01183
Lu4 0.00100 0.00035 -0.00141
Lu5 -0.01799 -0.02586 -0.01109
Lu6 -0.00842 -0.00217 0.00142
Lu7 -0.01357 0.01821 -0.00813
Lu8 -0.00132 0.00172 -0.00094
Ir1 0.00384 -0.00066 0.00436
Ir2 -0.00024 0.00004 0.00003
Ir3 -0.00042 0.00097 0.00384
Ir4 0.00071 0.00094 -0.00416
Ir5 -0.00617 0.00122 0.00208
Ir6 0.00144 0.00100 -0.00167
Ir7 -0.00287 -0.00080 0.00019
Ir8 0.00096 -0.00010 -0.00410
Pt1 -0.00045 0.00090 -0.00136
Pt2 0.00300 -0.00011 -0.00289
Pt3 -0.00186 -0.00058 -0.00164
Pt4 0.13977 0.01798 0.00136
Pt5 -0.00191 -0.00107 0.00457
Pt6 -0.01212 0.00248 -0.00232
Pt7 0.00000 0.00119 0.00493
Pt8 -0.01704 -0.00250 -0.00263

Pt4 moved by 0.00000 0.01500 0.00000
Ti1 0.00240 0.00054 0.00085
Ti2 -0.01231 0.02234 0.00935
Ti3 0.00228 -0.00258 -0.00038
Ti4 0.00288 -0.00212 0.00104
Ti5 -0.00205 0.00217 0.00087
Ti6 -0.00201 0.00025 0.00189
Ti7 -0.00070 -0.00097 -0.00293
Ti8 -0.00297 -0.00019 0.00088
Fe1 0.00177 0.00065 -0.00128
Fe2 -0.00041 0.00123 0.00095
Fe3 0.00103 -0.00198 0.00025
Fe4 0.00388 0.00077 0.00061
Fe5 -0.00272 -0.00060 -0.00317
Fe6 -0.00044 0.00072 0.00014
Fe7 -0.00086 -0.00023 0.00098
Fe8 -0.00191 -0.00056 0.00197
Lu1 0.00114 0.00111 0.00153
Lu2 0.00030 -0.00049 -0.00160
Lu3 0.02148 0.03068 -0.01053
Lu4 0.00039 0.00015 -0.00156
Lu5 0.02504 0.02878 0.01115
Lu6 0.00039 0.00301 0.00229
Lu7 -0.01239 0.01766 -0.00695
Lu8 -0.00078 0.00153 -0.00085
Ir1 0.00534 0.01878 -0.01747
Ir2 -0.00049 -0.00044 -0.00006
Ir3 0.00232 0.01336 0.01429
Ir4 -0.00006 0.00101 -0.00293
Ir5 -0.00640 0.00284 0.00148
Ir6 0.00109 0.00066 -0.00144
Ir7 -0.00169 0.00111 0.00135
Ir8 0.00023 0.00051 -0.00497
Pt1 -0.00066 -0.00008 -0.00041
Pt2 0.00002 0.01219 -0.00239
Pt3 -0.00016 0.00045 0.00396
Pt4 -0.01796 -0.15395 0.00597
Pt5 0.00027 -0.00021 -0.00085
Pt6 -0.00216 0.01076 -0.00327
Pt7 -0.00016 0.00025 0.00410
Pt8 -0.00295 -0.00919 -0.00281

Pt4 moved by 0.00000 -0.01500 0.00000
Ti1 0.00341 0.00633 -0.00001
Ti2 0.01038 -0.02097 -0.01125
Ti3 0.00128 -0.00488 0.00099
Ti4 0.00267 -0.00198 0.00125
Ti5 -0.00248 0.00654 0.00124
Ti6 -0.00183 0.00034 0.00221
Ti7 -0.00259 -0.00773 -0.00219
Ti8 -0.00256 0.00002 0.00132
Fe1 0.00044 0.00057 -0.00284
Fe2 -0.00031 -0.00122 0.00122
Fe3 0.00293 -0.00164 0.00170
Fe4 0.00382 0.00026 0.00027
Fe5 -0.00168 -0.00035 -0.00456
Fe6 -0.00044 -0.00024 0.00008
Fe7 -0.00248 -0.00004 0.00261
Fe8 -0.00216 0.00029 0.00142
Lu1 0.00095 0.00135 0.00046
Lu2 0.00075 0.00003 -0.00096
Lu3 -0.02190 -0.03260 0.01345
Lu4 0.00077 0.00074 -0.00112
Lu5 -0.02274 -0.02719 -0.00967
Lu6 -0.00042 -0.00528 -0.00129
Lu7 0.01227 -0.01971 0.00711
Lu8 -0.00072 0.00178 -0.00088
Ir1 0.00222 -0.01822 0.02474
Ir2 -0.00067 0.00022 -0.00023
Ir3 0.00080 -0.01399 -0.01122
Ir4 -0.00022 0.00064 -0.00292
Ir5 -0.00362 -0.00142 0.00420
Ir6 0.00094 0.00120 -0.00099
Ir7 -0.00267 -0.00341 -0.00017
Ir8 0.00079 -0.00031 -0.00561
Pt1 0.00223 -0.00052 0.00389
Pt2 0.00240 -0.00978 -0.00336
Pt3 -0.00105 0.00027 -0.00030
Pt4 0.02036 0.15143 -0.00956
Pt5 -0.00221 -0.00027 0.00436
Pt6 0.00060 -0.00876 -0.00176
Pt7 0.00168 0.00031 -0.00008
Pt8 0.00105 0.00813 -0.00149

Pt4 moved by -0.00208 -0.00265 0.01462
Ti1 0.00091 0.00428 -0.00081
Ti2 -0.00299 0.00347 0.00555
Ti3 0.01937 -0.00275 0.02313
Ti4 0.00209 -0.00219 -0.00059
Ti5 -0.00011 0.00451 0.00012
Ti6 -0.00215 0.00044 0.00049
Ti7 -0.02180 -0.00422 0.01954
Ti8 -0.00208 -0.00028 -0.00005
Fe1 0.00042 0.00058 -0.00315
Fe2 -0.00050 -0.00059 0.00318
Fe3 0.00168 -0.00138 0.00107
Fe4 0.00475 0.00028 0.00375
Fe5 -0.00200 -0.00044 -0.00393
Fe6 -0.00027 0.00016 -0.00005
Fe7 -0.00165 -0.00011 0.00172
Fe8 -0.00255 -0.00018 0.00841
Lu1 0.00096 0.00136 -0.00070
Lu2 0.00087 0.00002 -0.00282
Lu3 -0.00947 -0.01696 0.00885
Lu4 0.00066 0.00016 -0.00205
Lu5 -0.00243 -0.00313 0.00144
Lu6 0.00074 -0.00254 0.01985
Lu7 0.00173 -0.00444 0.00416
Lu8 -0.00066 0.00187 -0.00070
Ir1 0.00280 -0.02247 0.02852
Ir2 -0.00004 -0.00008 0.00142
Ir3 0.00022 0.00921 0.01314
Ir4 -0.00106 0.00103 -0.00208
Ir5 -0.00424 -0.00062 0.00417
Ir6 0.00019 0.00106 0.00079
Ir7 -0.00188 -0.00059 0.00121
Ir8 0.00158 -0.00021 -0.00384
Pt1 0.00406 -0.00266 0.00517
Pt2 0.00158 -0.00139 -0.00394
Pt3 0.00226 0.00244 0.00432
Pt4 0.02107 0.03591 -0.13534
Pt5 -0.00444 -0.00268 0.00629
Pt6 -0.00164 0.00014 -0.00345
Pt7 -0.00278 0.00282 0.00572
Pt8 -0.00320 0.00013 -0.00848

Pt4 moved by 0.00208 0.00265 -0.01462
Ti1 0.00487 0.00254 0.00165
Ti2 0.00198 -0.00310 -0.00799
Ti3 -0.01672 -0.00474 -0.02358
Ti4 0.00344 -0.00193 0.00285
Ti5 -0.00442 0.00415 0.00201
Ti6 -0.00169 0.00015 0.00366
Ti7 0.01967 -0.00454 -0.02583
Ti8 -0.00342 0.00009 0.00224
Fe1 0.00181 0.00061 -0.00098
Fe2 -0.00021 0.00065 -0.00107
Fe3 0.00228 -0.00221 0.00084
Fe4 0.00290 0.00077 -0.00305
Fe5 -0.00243 -0.00054 -0.00382
Fe6 -0.00061 0.00033 0.00025
Fe7 -0.00169 -0.00014 0.00183
Fe8 -0.00146 -0.00007 -0.00523
Lu1 0.00113 0.00110 0.00268
Lu2 0.00019 -0.00051 0.00023
Lu3 0.00994 0.01597 -0.00641
Lu4 0.00051 0.00076 -0.00064
Lu5 0.00341 0.00354 -0.00050
Lu6 -0.00067 0.00020 -0.01716
Lu7 -0.00263 0.00325 -0.00429
Lu8 -0.00083 0.00145 -0.00102
Ir1 0.00471 0.02377 -0.02121
Ir2 -0.00109 -0.00012 -0.00168
Ir3 0.00289 -0.00970 -0.00938
Ir4 0.00076 0.00059 -0.00378
Ir5 -0.00576 0.00210 0.00157
Ir6 0.00183 0.00083 -0.00319
Ir7 -0.00249 -0.00178 0.00009
Ir8 -0.00054 0.00038 -0.00676
Pt1 -0.00242 0.00200 -0.00171
Pt2 0.00086 0.00373 -0.00178
Pt3 -0.00340 -0.00166 -0.00068
Pt4 -0.01893 -0.03852 0.13369
Pt5 0.00241 0.00213 -0.00277
Pt6 0.00014 0.00179 -0.00153
Pt7 0.00422 -0.00221 -0.00173
Pt8 0.00146 -0.00117 0.00422

Pt5 moved by 0.01500 0.00000 0.00000
Ti1 0.00302 0.00348 0.00041
Ti2 0.00024 0.00003 -0.00112
Ti3 0.00171 -0.00372 0.00033
Ti4 0.00220 -0.00213 0.00068
Ti5 -0.00270 0.00431 0.00098
Ti6 0.01510 0.00022 0.02663
Ti7 -0.00200 -0.00433 -0.00286
Ti8 -0.00321 -0.00013 0.00147
Fe1 0.00131 0.00068 -0.00258
Fe2 -0.00064 0.00006 0.00129
Fe3 0.00226 -0.00195 0.00055
Fe4 0.00309 0.00045 0.00054
Fe5 -0.00179 -0.00096 -0.00324
Fe6 -0.00035 0.00017 0.00000
Fe7 -0.00124 0.00027 0.00247
Fe8 -0.00086 0.00011 0.00361
Lu1 0.02478 0.00118 -0.03177
Lu2 0.01931 -0.02394 0.00820
Lu3 0.00826 -0.00032 0.00030
Lu4 0.01966 0.02437 0.00808
Lu5 -0.00019 0.00030 0.00044
Lu6 0.02009 0.02891 -0.01106
Lu7 -0.00362 -0.00057 0.00039
Lu8 0.01940 -0.02839 -0.01227
Ir1 0.00305 -0.00006 0.00330
Ir2 0.00085 0.00011 0.00027
Ir3 0.00117 0.00006 0.00246
Ir4 0.00126 0.00072 -0.00257
Ir5 -0.00590 0.00062 0.00375
Ir6 0.00318 0.00086 -0.00223
Ir7 -0.00254 -0.00117 -0.00001
Ir8 0.00274 0.00017 -0.00623
Pt1 0.01370 -0.00023 0.00037
Pt2 0.00215 -0.00010 -0.00601
Pt3 0.00828 0.00035 0.00228
Pt4 0.00203 0.00008 -0.00484
Pt5 -0.15231 -0.00035 0.01370
Pt6 0.00014 0.00224 0.00090
Pt7 -0.00155 0.00025 0.00219
Pt8 -0.00009 -0.00173 0.00123

Pt5 moved by -0.01500 0.00000 0.00000
Ti1 0.00279 0.00339 0.00044
Ti2 -0.00083 0.00002 -0.00130
Ti3 0.00188 -0.00369 0.00026
Ti4 0.00333 -0.00197 0.00162
Ti5 -0.00183 0.00437 0.00114
Ti6 -0.01847 0.00036 -0.02158
Ti7 -0.00144 -0.00437 -0.00223
Ti8 -0.00231 -0.00004 0.00074
Fe1 0.00091 0.00051 -0.00154
Fe2 -0.00008 -0.00006 0.00088
Fe3 0.00170 -0.00165 0.00137
Fe4 0.00459 0.00059 0.00031
Fe5 -0.00261 -0.00002 -0.00449
Fe6 -0.00052 0.00031 0.00022
Fe7 -0.00211 -0.00052 0.00110
Fe8 -0.00315 -0.00037 -0.00039
Lu1 -0.02330 0.00128 0.03502
Lu2 -0.01915 0.02470 -0.01099
Lu3 -0.00728 -0.00011 0.00190
Lu4 -0.01939 -0.02472 -0.01104
Lu5 0.00103 0.00013 0.00051
Lu6 -0.01944 -0.03003 0.01146
Lu7 0.00240 -0.00041 -0.00046
Lu8 -0.02020 0.03048 0.01030
Ir1 0.00446 -0.00010 0.00507
Ir2 -0.00201 -0.00026 -0.00053
Ir3 0.00191 -0.00007 0.00143
Ir4 -0.00158 0.00086 -0.00325
Ir5 -0.00416 0.00080 0.00202
Ir6 -0.00114 0.00101 -0.00023
Ir7 -0.00181 -0.00111 0.00131
Ir8 -0.00169 0.00002 -0.00439
Pt1 -0.01121 -0.00037 0.00308
Pt2 0.00022 0.00244 0.00031
Pt3 -0.00949 0.00037 0.00136
Pt4 0.00016 -0.00239 0.00147
Pt5 0.15009 -0.00012 -0.01142
Pt6 -0.00164 -0.00030 -0.00585
Pt7 0.00303 0.00031 0.00187
Pt8 -0.00165 0.00066 -0.00546

Pt5 moved by 0.00000 0.01500 0.00000
Ti1 0.00299 0.00327 0.00018
Ti2 -0.00027 0.00035 -0.00128
Ti3 0.00178 -0.00369 0.00057
Ti4 0.00276 -0.00424 0.00109
Ti5 -0.00234 0.00413 0.00090
Ti6 -0.00187 0.00231 0.00201
Ti7 -0.00166 -0.00456 -0.00231
Ti8 -0.00276 -0.00232 0.00102
Fe1 0.00187 0.00054 -0.00257
Fe2 -0.00035 0.00059 0.00103
Fe3 0.00131 -0.00177 0.00148
Fe4 0.00382 0.00060 0.00045
Fe5 -0.00319 -0.00056 -0.00438
Fe6 -0.00036 0.00054 0.00007
Fe7 -0.00073 -0.00020 0.00223
Fe8 -0.00214 -0.00040 0.00164
Lu1 0.00107 0.00038 0.00096
Lu2 -0.02045 0.02613 -0.01035
Lu3 0.00045 0.00355 0.00109
Lu4 0.02045 0.02577 0.00734
Lu5 0.00038 -0.00004 0.00051
Lu6 0.02435 0.03295 -0.01235
Lu7 -0.00054 -0.00084 -0.00003
Lu8 -0.02374 0.03409 0.01105
Ir1 0.00375 -0.00003 0.00447
Ir2 0.00046 0.00196 0.00119
Ir3 0.00135 -0.00018 0.00163
Ir4 -0.00104 0.00290 -0.00408
Ir5 -0.00482 0.00091 0.00287
Ir6 0.00069 0.00854 0.00541
Ir7 -0.00233 -0.00150 0.00069
Ir8 0.00081 0.00708 -0.01119
Pt1 0.00078 -0.00744 0.00172
Pt2 0.00029 0.00135 -0.00049
Pt3 -0.00060 0.00866 0.00191
Pt4 0.00191 -0.00113 -0.00405
Pt5 -0.00129 -0.14926 0.00223
Pt6 -0.00004 0.00117 -0.00026
Pt7 0.00076 0.01076 0.00205
Pt8 -0.00151 -0.00043 -0.00440

Pt5 moved by 0.00000 -0.01500 0.00000
Ti1 0.00283 0.00359 0.00066
Ti2 -0.00032 -0.00031 -0.00116
Ti3 0.00181 -0.00370 0.00005
Ti4 0.00278 0.00014 0.00122
Ti5 -0.00220 0.00454 0.00122
Ti6 -0.00195 -0.00173 0.00214
Ti7 -0.00177 -0.00413 -0.00275
Ti8 -0.00276 0.00214 0.00121
Fe1 0.00035 0.00067 -0.00158
Fe2 -0.00038 -0.00058 0.00118
Fe3 0.00265 -0.00185 0.00042
Fe4 0.00386 0.00044 0.00034
Fe5 -0.00123 -0.00040 -0.00337
Fe6 -0.00051 -0.00006 0.00015
Fe7 -0.00263 -0.00008 0.00133
Fe8 -0.00191 0.00015 0.00149
Lu1 0.00112 0.00208 0.00083
Lu2 0.02015 -0.02538 0.00738
Lu3 0.00057 -0.00397 0.00100
Lu4 -0.02064 -0.02610 -0.01047
Lu5 0.00046 0.00048 0.00046
Lu6 -0.02288 -0.03374 0.01242
Lu7 -0.00068 -0.00014 -0.00009
Lu8 0.02376 -0.03232 -0.01335
Ir1 0.00377 -0.00014 0.00390
Ir2 -0.00161 -0.00216 -0.00140
Ir3 0.00174 0.00019 0.00225
Ir4 0.00073 -0.00127 -0.00170
Ir5 -0.00525 0.00050 0.00290
Ir6 0.00134 -0.00626 -0.00732
Ir7 -0.00203 -0.00078 0.00059
Ir8 0.00024 -0.00731 0.00111
Pt1 0.00087 0.00683 0.00180
Pt2 0.00207 0.00100 -0.00525
Pt3 -0.00055 -0.00793 0.00175
Pt4 0.00027 -0.00120 0.00063
Pt5 -0.00110 0.14878 0.00272
Pt6 -0.00145 0.00079 -0.00472
Pt7 0.00070 -0.01020 0.00193
Pt8 -0.00023 -0.00065 0.00014

Pt5 moved by -0.00208 -0.00265 0.01462
Ti1 0.00353 0.00320 -0.00028
Ti2 -0.00009 -0.00020 -0.00102
Ti3 0.00186 -0.00350 -0.00105
Ti4 0.00493 -0.00167 0.00028
Ti5 -0.00280 0.00402 -0.00030
Ti6 0.01350 -0.00007 0.02261
Ti7 -0.00219 -0.00402 -0.00437
Ti8 -0.00473 0.00033 0.00017
Fe1 0.00124 0.00113 -0.00155
Fe2 -0.00024 -0.00001 0.00187
Fe3 0.00236 -0.00231 0.00097
Fe4 0.00344 0.00034 0.00373
Fe5 -0.00253 -0.00035 -0.00435
Fe6 -0.00044 0.00031 0.00006
Fe7 -0.00235 -0.00027 0.00080
Fe8 0.00046 -0.00021 0.00552
Lu1 -0.03396 0.00152 0.04206
Lu2 0.00530 -0.00649 0.00379
Lu3 0.00033 -0.00069 0.01967
Lu4 -0.00174 -0.00237 0.00056
Lu5 0.00030 0.00013 -0.00009
Lu6 -0.01183 -0.01840 0.00761
Lu7 0.00009 -0.00028 -0.00155
Lu8 -0.00442 0.00741 0.00220
Ir1 0.00441 0.00027 0.00525
Ir2 -0.00111 0.00121 0.00073
Ir3 0.00014 -0.00026 0.00372
Ir4 -0.00033 -0.00116 -0.00163
Ir5 -0.00531 0.00108 0.00315
Ir6 0.00022 0.00638 0.00713
Ir7 -0.00056 -0.00141 0.00205
Ir8 -0.00052 -0.00796 0.00532
Pt1 0.00016 0.00091 -0.00203
Pt2 -0.00173 0.00380 0.00051
Pt3 -0.00127 -0.00110 0.00041
Pt4 -0.00191 -0.00384 0.00282
Pt5 0.03266 0.02561 -0.12709
Pt6 0.00198 0.00330 -0.00009
Pt7 0.00111 -0.00157 0.00133
Pt8 0.00199 -0.00288 0.00113

Pt5 moved by 0.00208 0.00265 -0.01462
Ti1 0.00227 0.00366 0.00113
Ti2 -0.00050 0.00024 -0.00143
Ti3 0.00172 -0.00390 0.00162
Ti4 0.00065 -0.00240 0.00204
Ti5 -0.00173 0.00466 0.00244
Ti6 -0.01649 0.00067 -0.01745
Ti7 -0.00126 -0.00468 -0.00071
Ti8 -0.00080 -0.00049 0.00203
Fe1 0.00099 0.00007 -0.00257
Fe2 -0.00048 -0.00001 0.00033
Fe3 0.00161 -0.00130 0.00096
Fe4 0.00425 0.00070 -0.00281
Fe5 -0.00189 -0.00062 -0.00339
Fe6 -0.00043 0.00017 0.00014
Fe7 -0.00103 0.00001 0.00277
Fe8 -0.00442 -0.00004 -0.00231
Lu1 0.03426 0.00103 -0.03823
Lu2 -0.00454 0.00621 -0.00626
Lu3 0.00060 0.00028 -0.01938
Lu4 0.00274 0.00321 -0.00321
Lu5 0.00054 0.00030 0.00105
Lu6 0.01230 0.01665 -0.00695
Lu7 -0.00132 -0.00070 0.00145
Lu8 0.00310 -0.00421 -0.00386
Ir1 0.00308 -0.00041 0.00314
Ir2 -0.00008 -0.00135 -0.00100
Ir3 0.00296 0.00025 0.00013
Ir4 0.00000 0.00273 -0.00418
Ir5 -0.00473 0.00036 0.00264
Ir6 0.00181 -0.00415 -0.00937
Ir7 -0.00382 -0.00088 -0.00078
Ir8 0.00155 0.00746 -0.01536
Pt1 0.00147 -0.00152 0.00555
Pt2 0.00415 -0.00151 -0.00622
Pt3 0.00009 0.00186 0.00321
Pt4 0.00418 0.00158 -0.00624
Pt5 -0.03384 -0.02661 0.12874
Pt6 -0.00353 -0.00139 -0.00486
Pt7 0.00036 0.00213 0.00267
Pt8 -0.00380 0.00186 -0.00538

Pt6 moved by 0.01500 0.00000 0.00000
Ti1 0.02155 0.00531 -0.02834
Ti2 0.01407 -0.02091 0.00931
Ti3 0.00168 -0.00324 0.00004
Ti4 0.00224 -0.00205 0.00143
Ti5 0.01489 0.00433 0.02196
Ti6 -0.00234 0.00037 0.00216
Ti7 -0.00176 -0.00470 -0.00293
Ti8 -0.00336 -0.00007 0.00121
Fe1 0.00130 0.00106 -0.00275
Fe2 0.00316 -0.00013 0.00073
Fe3 0.00205 -0.00207 0.00001
Fe4 0.00419 0.00036 0.00059
Fe5 -0.00174 -0.00057 -0.00330
Fe6 -0.00063 0.00013 -0.00009
Fe7 -0.00108 0.00012 0.00245
Fe8 -0.00292 0.00015 0.00177
Lu1 0.00106 0.00124 0.00098
Lu2 0.00104 -0.00037 -0.00140
Lu3 0.01976 0.02965 0.01179
Lu4 0.00935 0.00157 -0.00052
Lu5 0.01853 0.02698 -0.01123
Lu6 -0.00048 -0.00107 0.00019
Lu7 0.01250 -0.01954 -0.00790
Lu8 -0.00395 0.00165 -0.00123
Ir1 0.00502 -0.00046 0.00350
Ir2 -0.00095 -0.00019 -0.00162
Ir3 0.00246 -0.00043 0.00151
Ir4 -0.00019 0.00092 -0.00285
Ir5 -0.00536 0.00079 0.00273
Ir6 0.00035 0.00096 -0.00004
Ir7 -0.00062 -0.00207 0.00249
Ir8 -0.00016 0.00007 -0.00562
Pt1 0.00204 -0.00132 -0.00132
Pt2 0.01272 0.00298 -0.00342
Pt3 0.00080 0.00150 -0.00173
Pt4 0.01249 -0.00256 -0.00126
Pt5 -0.00013 0.00047 0.00483
Pt6 -0.13625 -0.01857 0.00482
Pt7 0.00142 -0.00096 0.00514
Pt8 -0.00276 0.00058 -0.00204

Pt6 moved by -0.01500 0.00000 0.00000
Ti1 -0.01523 0.00164 0.02821
Ti2 -0.01376 0.01977 -0.01150
Ti3 0.00193 -0.00416 0.00053
Ti4 0.00331 -0.00204 0.00089
Ti5 -0.02001 0.00436 -0.02070
Ti6 -0.00151 0.00021 0.00195
Ti7 -0.00171 -0.00401 -0.00216
Ti8 -0.00216 -0.00011 0.00102
Fe1 0.00096 0.00016 -0.00140
Fe2 -0.00388 0.00014 0.00141
Fe3 0.00195 -0.00156 0.00190
Fe4 0.00350 0.00068 0.00023
Fe5 -0.00271 -0.00039 -0.00446
Fe6 -0.00023 0.00035 0.00027
Fe7 -0.00231 -0.00039 0.00110
Fe8 -0.00109 -0.00039 0.00151
Lu1 0.00104 0.00121 0.00101
Lu2 0.00000 -0.00012 -0.00112
Lu3 -0.01802 -0.02887 -0.00914
Lu4 -0.00825 -0.00068 -0.00196
Lu5 -0.01860 -0.02781 0.01253
Lu6 0.00045 -0.00126 0.00046
Lu7 -0.01442 0.01951 0.00791
Lu8 0.00247 0.00166 -0.00060
Ir1 0.00245 0.00024 0.00482
Ir2 -0.00020 -0.00002 0.00134
Ir3 0.00062 0.00050 0.00232
Ir4 -0.00011 0.00073 -0.00300
Ir5 -0.00470 0.00078 0.00318
Ir6 0.00167 0.00090 -0.00241
Ir7 -0.00372 -0.00024 -0.00119
Ir8 0.00120 0.00012 -0.00498
Pt1 -0.00038 0.00072 0.00480
Pt2 -0.00951 -0.00059 -0.00234
Pt3 -0.00192 -0.00079 0.00538
Pt4 -0.01022 0.00020 -0.00217
Pt5 -0.00191 -0.00094 -0.00134
Pt6 0.13404 0.02055 -0.00884
Pt7 -0.00001 0.00151 -0.00118
Pt8 0.00094 -0.00164 -0.00224

Pt6 moved by 0.00000 0.01500 0.00000
Ti1 0.00333 0.00494 0.00124
Ti2 -0.00978 0.01969 -0.01069
Ti3 0.00122 -0.00675 -0.00022
Ti4 0.00275 -0.00208 0.00147
Ti5 -0.00156 0.00799 0.00158
Ti6 -0.00199 0.00018 0.00152
Ti7 -0.00141 -0.00657 -0.00233
Ti8 -0.00274 -0.00026 0.00148
Fe1 0.00174 0.00050 -0.00300
Fe2 0.00001 -0.00051 0.00095
Fe3 0.00102 -0.00201 0.00194
Fe4 0.00385 0.00081 0.00029
Fe5 -0.00281 -0.00065 -0.00466
Fe6 -0.00035 0.00069 -0.00004
Fe7 -0.00092 -0.00020 0.00266
Fe8 -0.00194 0.00129 0.00159
Lu1 0.00110 0.00116 0.00069
Lu2 0.00045 -0.00033 -0.00144
Lu3 0.02289 0.03073 0.01301
Lu4 0.00099 0.00467 -0.00299
Lu5 0.02374 0.02961 -0.01016
Lu6 -0.00021 -0.00143 0.00057
Lu7 -0.01401 0.01976 0.00726
Lu8 -0.00105 0.00126 -0.00053
Ir1 0.00258 0.00190 0.00548
Ir2 -0.00050 0.00017 0.00017
Ir3 0.00191 0.00230 0.00101
Ir4 -0.00039 0.00070 -0.00325
Ir5 -0.00389 0.01878 0.02342
Ir6 0.00096 0.00130 -0.00132
Ir7 -0.00141 0.01309 -0.01331
Ir8 0.00054 -0.00016 -0.00537
Pt1 -0.00056 -0.00023 0.00376
Pt2 -0.00051 -0.00785 -0.00226
Pt3 -0.00014 0.00026 -0.00032
Pt4 -0.00037 0.00858 -0.00103
Pt5 0.00024 -0.00005 0.00438
Pt6 -0.02036 -0.15198 -0.00888
Pt7 -0.00036 0.00020 -0.00006
Pt8 -0.00206 0.01041 -0.00254

Pt6 moved by 0.00000 -0.01500 0.00000
Ti1 0.00252 0.00198 -0.00032
Ti2 0.01049 -0.02095 0.00875
Ti3 0.00238 -0.00066 0.00081
Ti4 0.00280 -0.00203 0.00080
Ti5 -0.00312 0.00069 0.00053
Ti6 -0.00186 0.00041 0.00258
Ti7 -0.00204 -0.00215 -0.00275
Ti8 -0.00281 0.00009 0.00071
Fe1 0.00053 0.00070 -0.00111
Fe2 -0.00072 0.00051 0.00137
Fe3 0.00299 -0.00159 0.00001
Fe4 0.00384 0.00023 0.00055
Fe5 -0.00164 -0.00033 -0.00306
Fe6 -0.00051 -0.00021 0.00029
Fe7 -0.00248 -0.00005 0.00091
Fe8 -0.00207 -0.00155 0.00164
Lu1 0.00100 0.00129 0.00130
Lu2 0.00060 -0.00017 -0.00107
Lu3 -0.02042 -0.02972 -0.01012
Lu4 0.00017 -0.00381 0.00066
Lu5 -0.02439 -0.03043 0.01164
Lu6 0.00017 -0.00091 0.00008
Lu7 0.01168 -0.01965 -0.00709
Lu8 -0.00045 0.00205 -0.00126
Ir1 0.00490 -0.00206 0.00280
Ir2 -0.00066 -0.00037 -0.00045
Ir3 0.00117 -0.00228 0.00275
Ir4 0.00008 0.00092 -0.00259
Ir5 -0.00618 -0.01807 -0.01874
Ir6 0.00108 0.00056 -0.00112
Ir7 -0.00297 -0.01474 0.01376
Ir8 0.00050 0.00033 -0.00521
Pt1 0.00224 -0.00037 -0.00029
Pt2 0.00302 0.01021 -0.00352
Pt3 -0.00096 0.00047 0.00399
Pt4 0.00262 -0.01094 -0.00245
Pt5 -0.00230 -0.00042 -0.00086
Pt6 0.01872 0.15418 0.00378
Pt7 0.00176 0.00036 0.00407
Pt8 0.00028 -0.01155 -0.00173

Pt6 moved by -0.00208 -0.00265 0.01462
Ti1 -0.02226 0.00155 0.03189
Ti2 0.00205 -0.00470 0.00586
Ti3 0.00379 -0.00351 -0.00063
Ti4 0.00266 -0.00172 -0.00055
Ti5 0.01169 0.00307 0.01782
Ti6 -0.00234 0.00012 0.00056
Ti7 -0.00374 -0.00373 -0.00310
Ti8 -0.00235 0.00022 -0.00079
Fe1 0.00130 0.00081 -0.00235
Fe2 -0.00121 -0.00008 0.00771
Fe3 0.00238 -0.00199 0.00066
Fe4 0.00411 0.00057 0.00026
Fe5 -0.00230 -0.00010 -0.00353
Fe6 -0.00024 0.00006 0.00343
Fe7 -0.00207 -0.00017 0.00100
Fe8 -0.00158 -0.00027 0.00308
Lu1 0.00124 0.00094 -0.00002
Lu2 0.00051 -0.00037 -0.00105
Lu3 -0.00262 -0.00307 0.00169
Lu4 -0.00227 0.00099 0.02093
Lu5 -0.01061 -0.01480 0.00838
Lu6 -0.00015 -0.00109 -0.00041
Lu7 -0.00211 0.00224 0.00384
Lu8 -0.00025 0.00181 -0.00232
Ir1 0.00306 0.00055 0.00523
Ir2 -0.00030 0.00000 0.00134
Ir3 0.00087 -0.00134 0.00296
Ir4 -0.00122 0.00052 -0.00126
Ir5 -0.00468 0.01619 0.01985
Ir6 0.00069 0.00117 -0.00036
Ir7 -0.00154 -0.01530 0.01626
Ir8 0.00171 -0.00026 -0.00351
Pt1 -0.00229 0.00215 0.00472
Pt2 0.00048 0.00319 -0.00948
Pt3 -0.00375 -0.00235 0.00655
Pt4 -0.00038 -0.00345 -0.00303
Pt5 0.00195 0.00182 0.00411
Pt6 0.02789 0.02480 -0.13880
Pt7 0.00433 -0.00232 0.00595
Pt8 -0.00049 -0.00221 -0.00282

Pt6 moved by 0.00208 0.00265 -0.01462
Ti1 0.02962 0.00537 -0.03277
Ti2 -0.00219 0.00438 -0.00826
Ti3 -0.00020 -0.00389 0.00121
Ti4 0.00288 -0.00237 0.00289
Ti5 -0.01702 0.00561 -0.01649
Ti6 -0.00152 0.00044 0.00351
Ti7 0.00027 -0.00501 -0.00194
Ti8 -0.00320 -0.00039 0.00300
Fe1 0.00093 0.00040 -0.00179
Fe2 0.00055 0.00009 -0.00561
Fe3 0.00159 -0.00163 0.00126
Fe4 0.00357 0.00048 0.00057
Fe5 -0.00212 -0.00086 -0.00423
Fe6 -0.00065 0.00042 -0.00334
Fe7 -0.00131 -0.00012 0.00255
Fe8 -0.00240 0.00004 0.00010
Lu1 0.00087 0.00150 0.00200
Lu2 0.00054 -0.00012 -0.00146
Lu3 0.00381 0.00268 0.00071
Lu4 0.00336 -0.00005 -0.02143
Lu5 0.01087 0.01470 -0.00738
Lu6 0.00012 -0.00125 0.00105
Lu7 0.00066 -0.00306 -0.00401
Lu8 -0.00119 0.00150 0.00052
Ir1 0.00442 -0.00079 0.00312
Ir2 -0.00085 -0.00023 -0.00162
Ir3 0.00227 0.00143 0.00090
Ir4 0.00089 0.00113 -0.00457
Ir5 -0.00541 -0.01551 -0.01437
Ir6 0.00133 0.00069 -0.00209
Ir7 -0.00288 0.01403 -0.01566
Ir8 -0.00064 0.00045 -0.00705
Pt1 0.00391 -0.00270 -0.00125
Pt2 0.00192 -0.00085 0.00379
Pt3 0.00254 0.00300 -0.00289
Pt4 0.00259 0.00110 -0.00041
Pt5 -0.00393 -0.00225 -0.00061
Pt6 -0.02985 -0.02240 0.13549
Pt7 -0.00282 0.00282 -0.00196
Pt8 -0.00132 0.00112 -0.00143

Pt7 moved by 0.01500 0.00000 0.00000
Ti1 0.00258 0.00346 0.00063
Ti2 0.01308 0.00013 0.00008
Ti3 0.00138 -0.00374 0.00028
Ti4 0.01822 -0.00204 -0.02020
Ti5 -0.00285 0.00439 0.00093
Ti6 -0.00236 0.00032 0.00264
Ti7 -0.00233 -0.00439 -0.00242
Ti8 0.01200 -0.00002 0.02034
Fe1 0.00179 0.00002 -0.00297
Fe2 -0.00092 -0.00015 0.00081
Fe3 0.00237 -0.00117 0.00012
Fe4 0.00327 0.00074 0.00023
Fe5 -0.00189 -0.00006 -0.00363
Fe6 0.00239 0.00027 -0.00045
Fe7 -0.00133 -0.00046 0.00217
Fe8 -0.00187 -0.00032 0.00173
Lu1 0.00049 0.00126 0.00029
Lu2 0.02086 0.02928 0.00977
Lu3 0.00115 -0.00025 0.00111
Lu4 0.02130 -0.02922 0.00965
Lu5 -0.00281 0.00018 0.00014
Lu6 0.02415 -0.03404 -0.01196
Lu7 -0.00129 -0.00048 -0.00017
Lu8 0.02358 0.03448 -0.01318
Ir1 0.00347 -0.00018 0.00483
Ir2 0.00092 -0.00049 0.00054
Ir3 0.00130 0.00002 0.00076
Ir4 0.00145 0.00109 -0.00245
Ir5 -0.00577 0.00074 0.00243
Ir6 0.00317 0.00052 -0.00020
Ir7 -0.00284 -0.00114 0.00211
Ir8 0.00274 0.00042 -0.00421
Pt1 0.00886 -0.00030 0.00125
Pt2 0.00214 0.00218 -0.00650
Pt3 0.00650 0.00035 0.00172
Pt4 0.00186 -0.00209 -0.00535
Pt5 -0.00330 -0.00021 0.00184
Pt6 -0.00004 -0.00008 0.00111
Pt7 -0.15133 0.00047 0.00481
Pt8 -0.00013 0.00042 0.00141

Pt7 moved by -0.01500 0.00000 0.00000
Ti1 0.00325 0.00340 0.00020
Ti2 -0.01361 -0.00010 -0.00306
Ti3 0.00220 -0.00366 0.00033
Ti4 -0.01319 -0.00206 0.02336
Ti5 -0.00171 0.00427 0.00116
Ti6 -0.00146 0.00027 0.00149
Ti7 -0.00110 -0.00429 -0.00266
Ti8 -0.01702 -0.00016 -0.01730
Fe1 0.00044 0.00120 -0.00114
Fe2 0.00019 0.00016 0.00142
Fe3 0.00160 -0.00245 0.00181
Fe4 0.00442 0.00030 0.00060
Fe5 -0.00252 -0.00089 -0.00408
Fe6 -0.00327 0.00021 0.00068
Fe7 -0.00203 0.00018 0.00140
Fe8 -0.00214 0.00006 0.00151
Lu1 0.00158 0.00120 0.00169
Lu2 -0.02053 -0.03098 -0.01254
Lu3 -0.00013 -0.00017 0.00132
Lu4 -0.02085 0.03135 -0.01259
Lu5 0.00365 0.00025 0.00089
Lu6 -0.02331 0.03033 0.01227
Lu7 0.00007 -0.00050 0.00002
Lu8 -0.02420 -0.02980 0.01112
Ir1 0.00399 0.00001 0.00354
Ir2 -0.00208 0.00023 -0.00078
Ir3 0.00180 -0.00001 0.00311
Ir4 -0.00176 0.00061 -0.00335
Ir5 -0.00425 0.00067 0.00334
Ir6 -0.00112 0.00138 -0.00231
Ir7 -0.00154 -0.00113 -0.00081
Ir8 -0.00166 -0.00028 -0.00644
Pt1 -0.00720 -0.00031 0.00223
Pt2 0.00024 0.00019 0.00078
Pt3 -0.00802 0.00037 0.00196
Pt4 0.00034 -0.00024 0.00195
Pt5 0.00128 -0.00027 0.00171
Pt6 -0.00146 0.00204 -0.00604
Pt7 0.15272 0.00007 -0.00111
Pt8 -0.00162 -0.00152 -0.00563

Pt7 moved by 0.00000 0.01500 0.00000
Ti1 0.00283 0.00346 0.00062
Ti2 -0.00036 0.00503 -0.00139
Ti3 0.00176 -0.00366 0.00014
Ti4 0.00263 0.00070 0.00114
Ti5 -0.00223 0.00395 0.00128
Ti6 -0.00192 -0.00223 0.00213
Ti7 -0.00169 -0.00460 -0.00280
Ti8 -0.00280 0.00161 0.00116
Fe1 0.00024 0.00051 -0.00134
Fe2 -0.00027 0.00064 0.00112
Fe3 0.00284 -0.00194 0.00022
Fe4 0.00371 0.00066 0.00032
Fe5 -0.00133 -0.00025 -0.00321
Fe6 -0.00044 -0.00008 0.00010
Fe7 -0.00249 0.00013 0.00120
Fe8 -0.00196 0.00000 0.00149
Lu1 0.00105 -0.00018 0.00103
Lu2 0.02308 0.03137 0.01002
Lu3 0.00058 -0.00043 0.00124
Lu4 -0.02365 0.03355 -0.01313
Lu5 0.00045 -0.00011 0.00045
Lu6 -0.02507 0.03111 0.01233
Lu7 -0.00069 -0.00052 -0.00014
Lu8 0.02595 0.03535 -0.01320
Ir1 0.00388 -0.00047 0.00373
Ir2 -0.00062 0.00130 -0.00128
Ir3 0.00160 0.00016 0.00232
Ir4 -0.00031 0.00236 -0.00171
Ir5 -0.00508 0.00043 0.00283
Ir6 0.00088 0.01094 -0.01302
Ir7 -0.00222 -0.00079 0.00071
Ir8 0.00077 0.01041 0.00710
Pt1 0.00083 0.00848 0.00176
Pt2 0.00223 0.00095 -0.00532
Pt3 -0.00060 -0.00740 0.00178
Pt4 0.00019 -0.00119 0.00074
Pt5 -0.00102 0.01024 0.00175
Pt6 -0.00198 0.00090 -0.00532
Pt7 0.00086 -0.16989 0.00244
Pt8 0.00037 -0.00060 0.00075

Pt7 moved by 0.00000 -0.01500 0.00000
Ti1 0.00300 0.00340 0.00022
Ti2 -0.00021 -0.00501 -0.00147
Ti3 0.00182 -0.00374 0.00045
Ti4 0.00294 -0.00480 0.00111
Ti5 -0.00232 0.00473 0.00085
Ti6 -0.00190 0.00282 0.00200
Ti7 -0.00174 -0.00410 -0.00228
Ti8 -0.00273 -0.00180 0.00105
Fe1 0.00198 0.00069 -0.00280
Fe2 -0.00045 -0.00064 0.00103
Fe3 0.00112 -0.00166 0.00168
Fe4 0.00398 0.00038 0.00054
Fe5 -0.00306 -0.00073 -0.00452
Fe6 -0.00044 0.00056 0.00000
Fe7 -0.00084 -0.00038 0.00235
Fe8 -0.00205 -0.00026 0.00176
Lu1 0.00104 0.00263 0.00095
Lu2 -0.02355 -0.03337 -0.01308
Lu3 0.00044 0.00001 0.00118
Lu4 0.02330 -0.03113 0.00990
Lu5 0.00039 0.00054 0.00053
Lu6 0.02661 -0.03490 -0.01224
Lu7 -0.00052 -0.00045 0.00000
Lu8 -0.02588 -0.03059 0.01093
Ir1 0.00360 0.00032 0.00464
Ir2 -0.00055 -0.00149 0.00110
Ir3 0.00150 -0.00017 0.00157
Ir4 -0.00001 -0.00074 -0.00403
Ir5 -0.00495 0.00099 0.00293
Ir6 0.00117 -0.00957 0.01134
Ir7 -0.00216 -0.00149 0.00058
Ir8 0.00029 -0.00974 -0.01693
Pt1 0.00078 -0.00909 0.00172
Pt2 0.00013 0.00140 -0.00042
Pt3 -0.00061 0.00813 0.00189
Pt4 0.00200 -0.00113 -0.00416
Pt5 -0.00096 -0.01072 0.00175
Pt6 0.00049 0.00105 0.00035
Pt7 0.00042 0.17045 0.00256
Pt8 -0.00211 -0.00048 -0.00500

Pt7 moved by -0.00208 -0.00265 0.01462
Ti1 0.00282 0.00420 -0.00109
Ti2 -0.00161 -0.00072 -0.01376
Ti3 0.00241 -0.00446 -0.00056
Ti4 -0.01784 -0.00257 0.02695
Ti5 -0.00229 0.00488 -0.00072
Ti6 -0.00398 0.00075 0.00132
Ti7 -0.00209 -0.00481 -0.00397
Ti8 0.00994 -0.00044 0.01657
Fe1 0.00158 0.00018 -0.00258
Fe2 -0.00026 -0.00022 0.00358
Fe3 0.00217 -0.00136 0.00101
Fe4 0.00374 0.00060 0.00125
Fe5 -0.00256 -0.00106 -0.00431
Fe6 -0.00096 0.00016 0.00506
Fe7 -0.00185 0.00031 0.00147
Fe8 -0.00208 0.00000 0.00191
Lu1 0.00247 0.00146 0.00091
Lu2 -0.00110 -0.00276 -0.00185
Lu3 0.00055 -0.00028 0.00110
Lu4 0.00720 -0.00834 0.00227
Lu5 0.00041 0.00033 -0.00037
Lu6 -0.00506 0.00499 0.00288
Lu7 -0.00066 -0.00052 -0.00084
Lu8 -0.01486 -0.01594 0.00604
Ir1 0.00278 0.00010 0.00628
Ir2 -0.00055 -0.00153 0.00137
Ir3 0.00167 -0.00014 0.00305
Ir4 -0.00018 0.00165 -0.00167
Ir5 -0.00408 0.00078 0.00435
Ir6 0.00239 -0.01639 0.01766
Ir7 -0.00235 -0.00122 0.00104
Ir8 0.00172 0.01364 0.00898
Pt1 -0.00076 -0.00175 0.00023
Pt2 -0.00204 -0.00085 0.00192
Pt3 -0.00137 0.00167 -0.00408
Pt4 -0.00169 0.00097 0.00205
Pt5 -0.00052 -0.00203 0.00111
Pt6 0.00241 -0.00084 0.00155
Pt7 0.02473 0.03009 -0.08718
Pt8 0.00172 0.00136 0.00113

Pt7 moved by 0.00208 0.00265 -0.01462
Ti1 0.00299 0.00265 0.00190
Ti2 0.00110 0.00082 0.01049
Ti3 0.00116 -0.00292 0.00115
Ti4 0.02212 -0.00150 -0.02320
Ti5 -0.00225 0.00377 0.00284
Ti6 0.00015 -0.00014 0.00280
Ti7 -0.00135 -0.00387 -0.00108
Ti8 -0.01474 0.00028 -0.01354
Fe1 0.00065 0.00103 -0.00153
Fe2 -0.00044 0.00022 -0.00131
Fe3 0.00181 -0.00225 0.00091
Fe4 0.00395 0.00042 -0.00039
Fe5 -0.00186 0.00010 -0.00342
Fe6 0.00005 0.00032 -0.00479
Fe7 -0.00151 -0.00057 0.00209
Fe8 -0.00193 -0.00027 0.00133
Lu1 -0.00038 0.00101 0.00107
Lu2 0.00201 0.00225 -0.00061
Lu3 0.00047 -0.00014 0.00131
Lu4 -0.00631 0.00945 -0.00485
Lu5 0.00040 0.00011 0.00135
Lu6 0.00519 -0.00741 -0.00214
Lu7 -0.00056 -0.00046 0.00072
Lu8 0.01391 0.01979 -0.00771
Ir1 0.00473 -0.00027 0.00205
Ir2 -0.00064 0.00128 -0.00159
Ir3 0.00141 0.00016 0.00082
Ir4 -0.00015 0.00003 -0.00415
Ir5 -0.00599 0.00063 0.00137
Ir6 -0.00026 0.01718 -0.01922
Ir7 -0.00202 -0.00106 0.00027
Ir8 -0.00060 -0.01284 -0.01924
Pt1 0.00239 0.00117 0.00328
Pt2 0.00451 0.00328 -0.00766
Pt3 0.00019 -0.00095 0.00766
Pt4 0.00396 -0.00337 -0.00546
Pt5 -0.00148 0.00156 0.00239
Pt6 -0.00399 0.00286 -0.00652
Pt7 -0.02319 -0.02990 0.08803
Pt8 -0.00353 -0.00250 -0.00534

Pt8 moved by 0.01500 0.00000 0.00000
Ti1 0.00279 0.00305 0.00014
Ti2 0.01444 0.02134 0.00960
Ti3 0.01846 -0.00538 -0.02538
Ti4 0.00258 -0.00214 0.00105
Ti5 -0.00239 0.00464 0.00086
Ti6 -0.00256 0.00024 0.00203
Ti7 0.01605 -0.00451 0.01874
Ti8 -0.00328 -0.00012 0.00138
Fe1 0.00146 0.00015 -0.00256
Fe2 -0.00022 -0.00006 0.00104
Fe3 0.00201 -0.00178 0.00004
Fe4 0.00728 0.00092 0.00091
Fe5 -0.00193 -0.00026 -0.00342
Fe6 -0.00093 0.00034 0.00019
Fe7 -0.00104 -0.00051 0.00237
Fe8 -0.00243 -0.00020 0.00164
Lu1 0.00103 0.00126 0.00117
Lu2 0.00906 -0.00117 -0.00034
Lu3 0.01972 -0.03010 0.01187
Lu4 0.00111 0.00043 -0.00147
Lu5 0.01881 -0.02631 -0.01126
Lu6 -0.00316 -0.00128 -0.00040
Lu7 0.01260 0.01843 -0.00811
Lu8 -0.00114 0.00162 -0.00097
Ir1 0.00480 0.00035 0.00333
Ir2 -0.00071 -0.00019 -0.00008
Ir3 0.00232 0.00038 0.00139
Ir4 -0.00056 0.00087 -0.00411
Ir5 -0.00500 0.00021 0.00319
Ir6 0.00036 0.00116 -0.00161
Ir7 -0.00009 -0.00019 0.00276
Ir8 -0.00021 -0.00012 -0.00422
Pt1 0.00212 0.00075 -0.00135
Pt2 0.01259 0.00260 -0.00259
Pt3 0.00066 -0.00077 -0.00162
Pt4 0.01727 -0.00319 -0.00226
Pt5 -0.00024 -0.00088 0.00470
Pt6 -0.00263 -0.00021 -0.00255
Pt7 0.00145 0.00152 0.00501
Pt8 -0.14048 0.01903 0.00094

Pt8 moved by -0.01500 0.00000 0.00000
Ti1 0.00304 0.00382 0.00067
Ti2 -0.01417 -0.02014 -0.01177
Ti3 -0.01446 -0.00208 0.02511
Ti4 0.00298 -0.00197 0.00123
Ti5 -0.00219 0.00403 0.00123
Ti6 -0.00127 0.00034 0.00213
Ti7 -0.02013 -0.00419 -0.02474
Ti8 -0.00226 -0.00005 0.00082
Fe1 0.00080 0.00105 -0.00157
Fe2 -0.00051 0.00006 0.00114
Fe3 0.00200 -0.00183 0.00187
Fe4 0.00040 0.00011 -0.00012
Fe5 -0.00251 -0.00071 -0.00433
Fe6 0.00007 0.00012 0.00006
Fe7 -0.00234 0.00027 0.00118
Fe8 -0.00157 -0.00006 0.00158
Lu1 0.00105 0.00120 0.00084
Lu2 -0.00810 0.00071 -0.00196
Lu3 -0.01804 0.02851 -0.00923
Lu4 0.00005 0.00047 -0.00122
Lu5 -0.01893 0.02805 0.01258
Lu6 0.00315 -0.00105 0.00096
Lu7 -0.01455 -0.02039 0.00814
Lu8 -0.00035 0.00169 -0.00075
Ir1 0.00267 -0.00045 0.00501
Ir2 -0.00044 -0.00001 -0.00021
Ir3 0.00077 -0.00045 0.00246
Ir4 0.00025 0.00075 -0.00172
Ir5 -0.00506 0.00105 0.00270
Ir6 0.00165 0.00072 -0.00084
Ir7 -0.00426 -0.00208 -0.00147
Ir8 0.00126 0.00029 -0.00637
Pt1 -0.00046 -0.00137 0.00482
Pt2 -0.01019 -0.00022 -0.00316
Pt3 -0.00179 0.00151 0.00527
Pt4 -0.01379 0.00082 -0.00118
Pt5 -0.00180 0.00040 -0.00122
Pt6 0.00107 0.00214 -0.00244
Pt7 -0.00004 -0.00096 -0.00105
Pt8 0.13797 -0.02017 -0.00436

Pt8 moved by 0.00000 0.01500 0.00000
Ti1 0.00348 0.00051 0.00095
Ti2 0.01132 0.02254 0.00930
Ti3 0.00121 -0.00256 -0.00047
Ti4 0.00274 -0.00184 0.00111
Ti5 -0.00251 0.00209 0.00097
Ti6 -0.00190 0.00027 0.00223
Ti7 -0.00255 -0.00097 -0.00291
Ti8 -0.00269 -0.00027 0.00084
Fe1 0.00042 0.00059 -0.00127
Fe2 -0.00025 0.00046 0.00108
Fe3 0.00288 -0.00199 0.00018
Fe4 0.00363 0.00019 0.00067
Fe5 -0.00168 -0.00061 -0.00317
Fe6 -0.00049 0.00139 -0.00007
Fe7 -0.00248 -0.00017 0.00094
Fe8 -0.00187 0.00020 0.00185
Lu1 0.00099 0.00113 0.00111
Lu2 0.00003 0.00410 0.00085
Lu3 -0.02085 0.03039 -0.01053
Lu4 0.00071 0.00034 -0.00128
Lu5 -0.02443 0.02971 0.01143
Lu6 0.00033 -0.00144 0.00009
Lu7 0.01157 0.01779 -0.00688
Lu8 -0.00062 0.00139 -0.00120
Ir1 0.00502 0.00201 0.00290
Ir2 -0.00058 -0.00042 -0.00057
Ir3 0.00108 0.00234 0.00279
Ir4 -0.00008 0.00115 -0.00259
Ir5 -0.00654 0.01954 -0.01832
Ir6 0.00081 0.00059 -0.00104
Ir7 -0.00300 0.01214 0.01308
Ir8 0.00068 0.00029 -0.00523
Pt1 0.00223 -0.00031 -0.00026
Pt2 0.00271 0.01098 -0.00357
Pt3 -0.00093 0.00038 0.00401
Pt4 0.00312 -0.00982 -0.00235
Pt5 -0.00222 -0.00013 -0.00082
Pt6 0.00034 0.01199 -0.00205
Pt7 0.00168 0.00022 0.00411
Pt8 0.01866 -0.15429 0.00415

Pt8 moved by 0.00000 -0.01500 0.00000
Ti1 0.00234 0.00636 -0.00012
Ti2 -0.01060 -0.02115 -0.01120
Ti3 0.00240 -0.00489 0.00110
Ti4 0.00282 -0.00226 0.00117
Ti5 -0.00204 0.00661 0.00114
Ti6 -0.00194 0.00031 0.00186
Ti7 -0.00103 -0.00772 -0.00220
Ti8 -0.00286 0.00010 0.00136
Fe1 0.00185 0.00063 -0.00285
Fe2 -0.00047 -0.00046 0.00112
Fe3 0.00112 -0.00163 0.00177
Fe4 0.00411 0.00085 0.00031
Fe5 -0.00277 -0.00034 -0.00457
Fe6 -0.00038 -0.00092 0.00026
Fe7 -0.00092 -0.00010 0.00264
Fe8 -0.00214 -0.00046 0.00144
Lu1 0.00109 0.00134 0.00087
Lu2 0.00101 -0.00453 -0.00302
Lu3 0.02333 -0.03230 0.01345
Lu4 0.00046 0.00056 -0.00140
Lu5 0.02380 -0.02808 -0.00994
Lu6 -0.00037 -0.00089 0.00051
Lu7 -0.01389 -0.01983 0.00704
Lu8 -0.00088 0.00192 -0.00053
Ir1 0.00245 -0.00218 0.00538
Ir2 -0.00057 0.00021 0.00030
Ir3 0.00200 -0.00235 0.00098
Ir4 -0.00024 0.00048 -0.00325
Ir5 -0.00357 -0.01740 0.02300
Ir6 0.00120 0.00127 -0.00139
Ir7 -0.00140 -0.01506 -0.01261
Ir8 0.00038 -0.00010 -0.00536
Pt1 -0.00054 -0.00030 0.00375
Pt2 -0.00027 -0.00858 -0.00223
Pt3 -0.00019 0.00034 -0.00035
Pt4 -0.00075 0.00749 -0.00110
Pt5 0.00016 -0.00035 0.00435
Pt6 -0.00188 -0.00997 -0.00294
Pt7 -0.00027 0.00033 -0.00010
Pt8 -0.02059 0.15296 -0.00860

Pt8 moved by -0.00208 -0.00265 0.01462
Ti1 0.00436 0.00437 -0.00085
Ti2 -0.00165 -0.00216 0.00235
Ti3 -0.02018 -0.00244 0.02931
Ti4 0.00333 -0.00222 -0.00019
Ti5 -0.00393 0.00446 0.00001
Ti6 -0.00107 0.00052 -0.00033
Ti7 0.01387 -0.00431 0.01362
Ti8 -0.00306 -0.00037 -0.00016
Fe1 0.00141 0.00072 -0.00297
Fe2 -0.00042 -0.00010 0.00096
Fe3 0.00193 -0.00151 0.00134
Fe4 0.00341 0.00035 0.00699
Fe5 -0.00207 -0.00042 -0.00418
Fe6 -0.00019 -0.00018 0.00217
Fe7 -0.00146 -0.00003 0.00148
Fe8 -0.00317 -0.00034 0.00508
Lu1 0.00081 0.00146 -0.00004
Lu2 -0.00262 -0.00209 0.01895
Lu3 0.00540 -0.00880 0.00604
Lu4 0.00044 0.00040 -0.00123
Lu5 -0.00207 0.00443 0.00466
Lu6 0.00025 -0.00098 -0.00107
Lu7 -0.00692 -0.00998 0.00639
Lu8 -0.00087 0.00141 -0.00153
Ir1 0.00267 -0.00151 0.00557
Ir2 -0.00155 0.00005 0.00160
Ir3 0.00093 0.00040 0.00263
Ir4 -0.00013 0.00086 -0.00161
Ir5 -0.00389 -0.02085 0.02666
Ir6 0.00231 0.00073 0.00036
Ir7 -0.00126 0.00815 0.01166
Ir8 0.00059 0.00036 -0.00436
Pt1 -0.00278 -0.00277 0.00568
Pt2 -0.00102 0.00001 -0.00395
Pt3 -0.00355 0.00306 0.00529
Pt4 -0.00091 0.00001 -0.00789
Pt5 0.00238 -0.00240 0.00511
Pt6 -0.00062 -0.00120 -0.00331
Pt7 0.00389 0.00294 0.00542
Pt8 0.01739 0.02992 -0.13563

Pt8 moved by 0.00208 0.00265 -0.01462
Ti1 0.00150 0.00245 0.00169
Ti2 0.00145 0.00246 -0.00478
Ti3 0.02514 -0.00509 -0.03036
Ti4 0.00227 -0.00190 0.00247
Ti5 -0.00067 0.00420 0.00214
Ti6 -0.00278 0.00008 0.00444
Ti7 -0.01816 -0.00444 -0.01940
Ti8 -0.00252 0.00017 0.00231
Fe1 0.00085 0.00046 -0.00116
Fe2 -0.00031 0.00011 0.00122
Fe3 0.00209 -0.00207 0.00057
Fe4 0.00434 0.00069 -0.00621
Fe5 -0.00237 -0.00057 -0.00358
Fe6 -0.00070 0.00071 -0.00204
Fe7 -0.00195 -0.00021 0.00208
Fe8 -0.00083 0.00010 -0.00197
Lu1 0.00129 0.00101 0.00203
Lu2 0.00357 0.00153 -0.01929
Lu3 -0.00405 0.00816 -0.00367
Lu4 0.00072 0.00051 -0.00145
Lu5 0.00269 -0.00389 -0.00373
Lu6 -0.00025 -0.00137 0.00164
Lu7 0.00524 0.00859 -0.00649
Lu8 -0.00062 0.00192 -0.00020
Ir1 0.00483 0.00143 0.00277
Ir2 0.00038 -0.00021 -0.00183
Ir3 0.00219 -0.00049 0.00126
Ir4 -0.00016 0.00073 -0.00421
Ir5 -0.00626 0.02369 -0.02191
Ir6 -0.00027 0.00116 -0.00276
Ir7 -0.00315 -0.01093 -0.01052
Ir8 0.00045 -0.00020 -0.00625
Pt1 0.00437 0.00210 -0.00219
Pt2 0.00340 0.00230 -0.00180
Pt3 0.00236 -0.00227 -0.00164
Pt4 0.00312 -0.00232 0.00453
Pt5 -0.00435 0.00187 -0.00162
Pt6 -0.00093 0.00315 -0.00166
Pt7 -0.00241 -0.00233 -0.00145
Pt8 -0.01950 -0.03135 0.13308
```

### The modes' shifts

Each relaxed mode's eigenvector was applied to the two cells' dynamical matrices, which gives its frequency in each to first order and keeps the modes paired. The bulk modulus from the two cells is 3.7113/0.02400 = 154.6 GPa. For the highest mode the slope is (299.07 − 291.09)/3.7113 = 2.15 cm⁻¹ per GPa, and its Grüneisen parameter, the modulus times the slope over the frequency, is 154.6 × 2.15/294.6 = 1.13. An error bar is half the difference between the slopes from squeezing and from stretching, so it holds both the noise and the curvature.

| cm⁻¹ | Symmetry | Squeezed | Stretched | Slope (cm⁻¹ per GPa) | Grüneisen parameter | Kinetic energy and motion |
| --- | --- | --- | --- | --- | --- | --- |
| 47.94 | A | 48.80 | 47.10 | 0.46 ± 0.02 | 1.48 | Pt 45%, Lu 38% |
| 52.20 | A | 52.93 | 51.50 | 0.38 ± 0.01 | 1.14 | Pt 49%, Lu 32% |
| 55.63 | A | 56.63 | 54.81 | 0.49 ± 0.04 | 1.36 | Pt 59%, Lu 35% |
| 59.38 | A | 60.32 | 58.49 | 0.49 ± 0.01 | 1.28 | Pt 42%, Lu 26%, Ir 23% |
| 59.64 | A | 61.51 | 57.70 | 1.03 ± 0.06 | 2.66 | Ir 42%, Lu 28%, Pt 20% |
| 60.89 | A | 63.51 | 58.48 | 1.35 ± 0.01 | 3.44 | Ir 45%, Lu 32%, Pt 16% |
| 65.12 | A | 68.31 | 61.93 | 1.72 ± 0.07 | 4.08 | Ir 43%, Pt 28% |
| 69.56 | A | 71.99 | 67.21 | 1.29 ± 0.03 | 2.87 | Pt 40%, Ir 30%, Lu 22% |
| 71.81 | A | 74.24 | 68.82 | 1.46 ± 0.21 | 3.15 | Lu 38%, Pt 29%, Ir 27% |
| 73.62 | A | 76.22 | 70.40 | 1.57 ± 0.23 | 3.30 | Ir 46%, Lu 22%, Pt 21% |
| 76.64 | A | 78.64 | 74.14 | 1.21 ± 0.18 | 2.44 | Pt 45%, Lu 34%, Ir 17% |
| 78.43 | A | 80.06 | 76.74 | 0.90 ± 0.05 | 1.77 | Lu 53%, Pt 36% |
| 82.84 | A | 84.93 | 80.55 | 1.18 ± 0.10 | 2.20 | Ir 51%, Pt 24%, Lu 20% |
| 83.55 | A | 86.04 | 81.08 | 1.33 ± 0.05 | 2.47 | Ir 64%, Pt 17% |
| 84.00 | A | 86.45 | 81.09 | 1.45 ± 0.18 | 2.66 | Ir 36%, Lu 32%, Pt 26% |
| 85.40 | A | 87.33 | 83.39 | 1.06 ± 0.07 | 1.92 | Ir 44%, Pt 34%, Lu 17% |
| 85.99 | A | 88.13 | 83.79 | 1.17 ± 0.06 | 2.10 | Ir 63%, Pt 19% |
| 87.48 | A | 89.83 | 85.03 | 1.29 ± 0.08 | 2.29 | Ir 63%, Lu 17%, Pt 15% |
| 88.03 | A | 90.25 | 85.27 | 1.34 ± 0.20 | 2.36 | Ir 48%, Lu 27%, Pt 17% |
| 91.00 | A | 93.86 | 88.14 | 1.54 ± 0.06 | 2.62 | Lu 47%, Ir 27%, Pt 21% |
| 91.96 | A | 95.17 | 88.70 | 1.74 ± 0.09 | 2.93 | Ir 55%, Pt 32% |
| 92.75 | A | 95.26 | 90.24 | 1.35 ± 0.05 | 2.25 | Ir 47%, Pt 23%, Lu 22% |
| 93.79 | A | 96.15 | 91.37 | 1.29 ± 0.07 | 2.13 | Ir 58%, Lu 18%, Pt 15% |
| 94.05 | A | 96.88 | 91.28 | 1.51 ± 0.04 | 2.48 | Ir 51%, Pt 29%, Lu 16% |
| 94.45 | A | 97.14 | 91.61 | 1.49 ± 0.10 | 2.44 | Pt 40%, Lu 28%, Ir 25% |
| 95.03 | A | 97.52 | 92.59 | 1.33 ± 0.04 | 2.17 | Pt 42%, Ir 32%, Lu 23% |
| 95.83 | A | 99.09 | 92.59 | 1.75 ± 0.06 | 2.83 | Lu 44%, Ir 34%, Pt 16% |
| 97.04 | A | 99.60 | 94.45 | 1.39 ± 0.06 | 2.21 | Ir 41%, Pt 33%, Lu 23% |
| 97.57 | A | 100.21 | 94.79 | 1.46 ± 0.10 | 2.31 | Lu 38%, Ir 36%, Pt 21% |
| 98.47 | A | 101.32 | 95.50 | 1.57 ± 0.09 | 2.46 | Ir 47%, Pt 29%, Lu 20% |
| 99.60 | A | 102.09 | 97.01 | 1.37 ± 0.08 | 2.12 | Ir 38%, Pt 33%, Lu 23% |
| 99.97 | A | 102.27 | 97.77 | 1.21 ± 0.02 | 1.88 | Ir 37%, Pt 35%, Lu 22% |
| 100.51 | A | 102.87 | 97.99 | 1.32 ± 0.10 | 2.02 | Lu 46%, Ir 35%, Pt 16% |
| 103.34 | A | 105.83 | 100.66 | 1.39 ± 0.11 | 2.09 | Lu 35%, Pt 34%, Ir 22% |
| 104.52 | A | 107.30 | 101.78 | 1.49 ± 0.05 | 2.20 | Ir 57%, Pt 23% |
| 105.48 | A | 108.18 | 102.79 | 1.45 ± 0.05 | 2.13 | Ir 41%, Lu 33%, Pt 22% |
| 108.21 | A | 110.70 | 105.67 | 1.35 ± 0.07 | 1.93 | Pt 50%, Ir 24%, Lu 20% |
| 108.53 | A | 111.74 | 105.43 | 1.70 ± 0.03 | 2.42 | Ir 57%, Pt 20%, Lu 15% |
| 110.69 | A | 113.66 | 107.70 | 1.61 ± 0.07 | 2.24 | Lu 44%, Pt 35% |
| 112.49 | A | 115.11 | 109.92 | 1.40 ± 0.04 | 1.92 | Pt 31%, Ir 30%, Lu 29% |
| 113.80 | A | 117.04 | 110.55 | 1.75 ± 0.07 | 2.38 | Ir 45%, Pt 38% |
| 114.32 | A | 117.57 | 110.97 | 1.78 ± 0.10 | 2.40 | Pt 46%, Ir 35% |
| 116.39 | A | 119.58 | 113.06 | 1.76 ± 0.10 | 2.33 | Ir 78% |
| 117.21 | A | 120.46 | 113.78 | 1.80 ± 0.12 | 2.37 | Pt 55%, Lu 20%, Ir 20% |
| 118.73 | A | 121.13 | 116.41 | 1.27 ± 0.03 | 1.65 | Pt 46%, Lu 34% |
| 120.08 | A | 123.26 | 116.99 | 1.69 ± 0.04 | 2.17 | Ir 58%, Pt 20% |
| 121.33 | A | 124.27 | 118.35 | 1.60 ± 0.07 | 2.03 | Pt 38%, Ir 37% |
| 122.87 | A | 126.03 | 119.59 | 1.73 ± 0.10 | 2.18 | Pt 53%, Ir 30% |
| 125.97 | A | 129.38 | 122.62 | 1.82 ± 0.06 | 2.24 | Pt 64%, Ir 27% |
| 127.02 | A | 130.14 | 124.09 | 1.63 ± 0.01 | 1.99 | Lu 56%, Pt 21% |
| 127.39 | A | 130.95 | 124.02 | 1.87 ± 0.02 | 2.27 | Pt 44%, Ir 34%, Lu 19% |
| 129.84 | A | 132.72 | 126.98 | 1.55 ± 0.06 | 1.84 | Lu 69%, Pt 17% |
| 132.00 | A | 135.18 | 128.05 | 1.92 ± 0.28 | 2.25 | Ir 47%, Pt 25%, Lu 20% |
| 133.27 | A | 137.08 | 129.56 | 2.03 ± 0.05 | 2.35 | Lu 31%, Fe 26%, Ir 19% |
| 134.48 | A | 138.40 | 130.59 | 2.10 ± 0.07 | 2.42 | Fe 39%, Lu 23%, Pt 19% |
| 136.40 | A | 139.42 | 133.30 | 1.65 ± 0.09 | 1.87 | Ir 62%, Lu 21% |
| 137.96 | A | 141.29 | 134.47 | 1.84 ± 0.11 | 2.06 | Pt 36%, Lu 29%, Fe 22% |
| 140.16 | A | 143.27 | 136.97 | 1.70 ± 0.09 | 1.87 | Pt 57%, Lu 19%, Ir 19% |
| 141.16 | A | 144.42 | 137.92 | 1.75 ± 0.06 | 1.92 | Lu 47%, Pt 32% |
| 141.47 | A | 144.35 | 138.49 | 1.58 ± 0.09 | 1.73 | Pt 44%, Lu 22% |
| 141.75 | A | 145.01 | 138.42 | 1.77 ± 0.09 | 1.94 | Lu 42%, Pt 26% |
| 145.37 | A | 148.78 | 141.97 | 1.84 ± 0.07 | 1.95 | Fe 35%, Pt 29%, Lu 23% |
| 147.75 | A | 151.52 | 143.82 | 2.08 ± 0.12 | 2.17 | Fe 36%, Ir 28%, Lu 16% |
| 148.86 | A | 152.71 | 145.11 | 2.05 ± 0.06 | 2.13 | Lu 43%, Pt 30% |
| 149.32 | A | 152.48 | 146.06 | 1.73 ± 0.10 | 1.79 | Lu 51%, Pt 20%, Ti 19% |
| 154.01 | A | 158.25 | 150.01 | 2.22 ± 0.02 | 2.23 | Fe 39%, Lu 24%, Pt 23% |
| 159.97 | A | 164.11 | 155.69 | 2.27 ± 0.13 | 2.19 | Ti 30%, Lu 29%, Fe 25% |
| 160.74 | A | 164.95 | 156.34 | 2.32 ± 0.14 | 2.23 | Fe 54%, Lu 27% |
| 162.70 | A | 166.76 | 158.47 | 2.23 ± 0.13 | 2.12 | Lu 34%, Pt 24%, Fe 22% |
| 163.13 | A | 167.25 | 158.89 | 2.25 ± 0.12 | 2.13 | Lu 37%, Pt 23%, Fe 21% |
| 164.08 | A | 167.53 | 159.92 | 2.05 ± 0.27 | 1.93 | Fe 80% |
| 166.08 | A | 170.16 | 162.03 | 2.19 ± 0.08 | 2.04 | Lu 52%, Pt 35% |
| 168.21 | A | 172.20 | 164.21 | 2.15 ± 0.09 | 1.98 | Lu 74% |
| 168.58 | A | 172.83 | 164.38 | 2.28 ± 0.07 | 2.09 | Lu 69%, Pt 23% |
| 170.78 | A | 175.25 | 166.38 | 2.39 ± 0.07 | 2.16 | Lu 56%, Pt 33% |
| 174.00 | A | 178.11 | 169.81 | 2.24 ± 0.11 | 1.99 | Fe 45%, Lu 21%, Ti 18% |
| 175.72 | A | 181.33 | 169.69 | 3.14 ± 0.23 | 2.76 | Fe 73% |
| 176.43 | A | 181.19 | 171.72 | 2.55 ± 0.09 | 2.24 | Lu 68%, Pt 24% |
| 178.37 | A | 183.10 | 173.00 | 2.72 ± 0.27 | 2.36 | Fe 52%, Ti 42% |
| 180.62 | A | 185.72 | 175.24 | 2.82 ± 0.18 | 2.42 | Fe 77% |
| 183.79 | A | 187.32 | 180.28 | 1.90 ± 0.07 | 1.60 | Fe 67%, Ti 23% |
| 184.93 | A | 189.58 | 180.21 | 2.52 ± 0.11 | 2.11 | Fe 47%, Ti 38% |
| 188.96 | A | 192.98 | 183.42 | 2.57 ± 0.51 | 2.11 | Fe 90% |
| 189.24 | A | 192.53 | 185.65 | 1.85 ± 0.15 | 1.51 | Fe 68%, Ti 21% |
| 192.31 | A | 195.83 | 188.52 | 1.97 ± 0.15 | 1.58 | Fe 53%, Ti 30% |
| 194.48 | A | 200.83 | 187.82 | 3.51 ± 0.21 | 2.79 | Ti 73% |
| 196.74 | A | 201.02 | 191.94 | 2.44 ± 0.23 | 1.92 | Fe 57%, Ti 34% |
| 200.92 | A | 206.80 | 194.92 | 3.20 ± 0.15 | 2.46 | Ti 59%, Fe 33% |
| 203.09 | A | 207.10 | 198.88 | 2.22 ± 0.14 | 1.69 | Fe 44%, Ti 37% |
| 206.26 | A | 211.42 | 200.71 | 2.88 ± 0.21 | 2.16 | Ti 54%, Fe 37% |
| 207.11 | A | 212.94 | 200.78 | 3.28 ± 0.26 | 2.45 | Fe 48%, Ti 46% |
| 212.39 | A | 216.99 | 207.48 | 2.56 ± 0.18 | 1.87 | Fe 59%, Ti 36% |
| 212.99 | A | 218.69 | 206.90 | 3.18 ± 0.23 | 2.31 | Fe 49%, Ti 43% |
| 217.25 | A | 222.57 | 212.02 | 2.84 ± 0.08 | 2.02 | Fe 46%, Ti 45% |
| 221.25 | A | 226.80 | 215.58 | 3.02 ± 0.15 | 2.11 | Ti 64%, Fe 26% |
| 223.76 | A | 229.91 | 217.50 | 3.34 ± 0.16 | 2.31 | Ti 55%, Fe 39% |
| 224.47 | A | 229.77 | 218.74 | 2.97 ± 0.23 | 2.05 | Ti 75%, Fe 19% |
| 225.91 | A | 231.08 | 220.73 | 2.79 ± 0.11 | 1.91 | Fe 82% |
| 231.32 | A | 236.16 | 226.33 | 2.65 ± 0.14 | 1.77 | Ti 75%, Fe 19% |
| 235.91 | A | 240.82 | 230.51 | 2.78 ± 0.24 | 1.82 | Ti 75%, Fe 21% |
| 239.13 | A | 244.24 | 233.29 | 2.95 ± 0.31 | 1.91 | Ti 53%, Fe 42% |
| 240.20 | A | 246.15 | 234.26 | 3.20 ± 0.12 | 2.06 | Ti 86% |
| 242.62 | A | 247.65 | 236.86 | 2.91 ± 0.30 | 1.85 | Ti 62%, Fe 32% |
| 244.01 | A | 249.69 | 237.72 | 3.23 ± 0.29 | 2.04 | Ti 78%, Fe 17% |
| 246.96 | A | 254.17 | 239.10 | 4.06 ± 0.32 | 2.54 | Ti 83% |
| 251.39 | A | 257.54 | 245.68 | 3.20 ± 0.01 | 1.97 | Ti 55%, Fe 41% |
| 255.61 | A | 261.74 | 249.53 | 3.29 ± 0.11 | 1.99 | Ti 60%, Fe 37% |
| 256.39 | A | 262.27 | 250.05 | 3.29 ± 0.25 | 1.99 | Ti 56%, Fe 38% |
| 260.94 | A | 268.05 | 252.89 | 4.08 ± 0.41 | 2.42 | Ti 61%, Fe 35% |
| 261.95 | A | 269.30 | 254.18 | 4.07 ± 0.26 | 2.40 | Ti 66%, Fe 29% |
| 268.71 | A | 273.43 | 263.81 | 2.59 ± 0.15 | 1.49 | Fe 63%, Ti 32% |
| 273.78 | A | 281.72 | 265.99 | 4.24 ± 0.12 | 2.39 | Ti 87% |
| 274.81 | A | 280.54 | 267.66 | 3.47 ± 0.52 | 1.95 | Ti 57%, Fe 39% |
| 276.55 | A | 281.72 | 270.64 | 2.99 ± 0.31 | 1.67 | Fe 56%, Ti 38% |
| 279.54 | A | 285.71 | 272.81 | 3.48 ± 0.28 | 1.92 | Ti 69%, Fe 28% |
| 282.50 | A | 293.76 | 263.95 | 8.03 ± 2.26 | 4.40 | Ti 90% |
| 294.56 | A | 299.07 | 291.09 | 2.15 ± 0.21 | 1.13 | Fe 54%, Ti 42% |

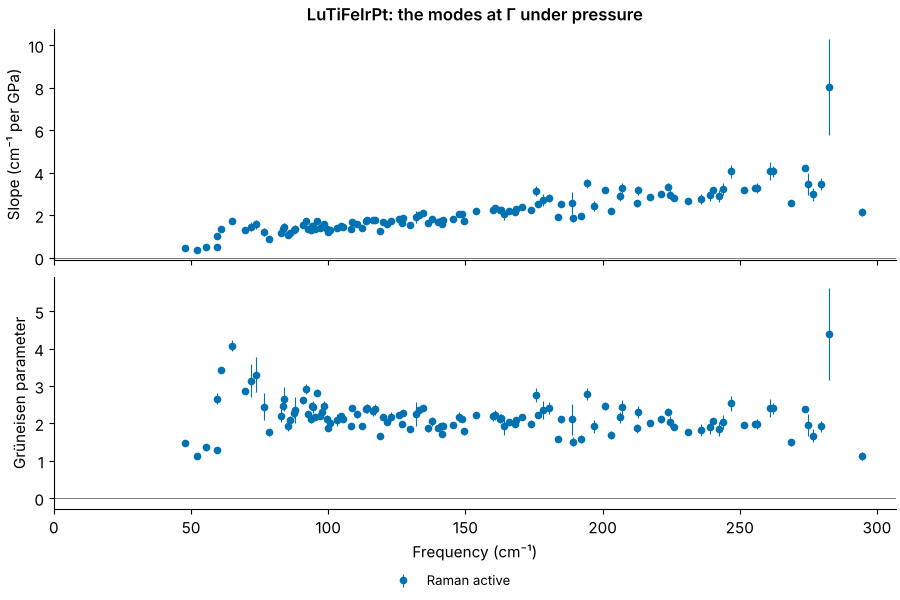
The slope with pressure (top) and the Grüneisen parameter (bottom) of each mode at Γ of polymorph F3 of LuTiFeIrPt. An error bar is half the difference between the slopes from squeezing and from stretching.

The error bars are numerical, and rounded up. They leave out the functional's own error, which is usually the larger, and all effects of temperature.

```
Our DFT code, r²SCAN+rVV10 with spin, the stress and forces of a strained cell: 40 atoms (P1 at rest), 6×5×4 k-points, 500 eV, 78 s (median of 12 runs) on one NVIDIA H100 GPU
Our DFT code, r²SCAN+rVV10 with spin, the forces in the squeezed cell: 40 atoms (P1 at rest), 6×4×3 k-points, 500 eV, 12 s (median of 241 runs) on one NVIDIA H100 GPU
Our DFT code, r²SCAN+rVV10 with spin, the forces in the stretched cell: 40 atoms (P1 at rest), 6×4×3 k-points, 500 eV, 12 s (median of 241 runs) on one NVIDIA H100 GPU
```

## Native point defects in polymorph F3 of LuTiFeIrPt

### The set-up

The host is state F1-1, which belongs to polymorph F3. Its space group is Immm, with 20 atoms in the smallest cell that holds its spin order. Only one of the polymorph's orderings was used, and it stands for orderings with under 1% of the weight at 300 K.

Each defect is put in a supercell of 120 atoms, whose edges are 9.05, 10.09 and 23.09 Å and whose angles are 90.0°, 90.0° and 68.2°. A defect lies 9.05 Å from its nearest image. The supercell's vectors are the rows (−1, −2, 0), (−3, 0, 0) and (0, 0, −1) in the small cell's. The cell is held at the perfect crystal's size and shape, as suits a dilute defect, and all the atoms move, with no symmetry imposed.

The energies are from VASP in r²SCAN+rVV10, with plane waves to 330 eV and lighter PAW datasets than the crystal's own relaxation had, as is usual for supercells. The supercell's k-mesh is 3×3×1, with a Gaussian smearing of 0.1 eV. The atoms are relaxed on it. A mesh with one more point along each axis then gives the energies that are used, and the difference measures their error. VASP's output for the small cell, with these settings, ended as follows.

```
       N       E                     dE             d eps       ncg     rms          rms(c)
...
DAV:  16    -0.687299342082E+03   -0.95246E-03   -0.42977E-02 55032   0.121E+00    0.996E-01
DAV:  17    -0.687299092019E+03    0.25006E-03   -0.15216E-02 45394   0.741E-01    0.546E-01
DAV:  18    -0.687299757121E+03   -0.66510E-03   -0.27665E-03 51736   0.373E-01    0.307E-01
DAV:  19    -0.687300205304E+03   -0.44818E-03   -0.25763E-03 53180   0.351E-01    0.108E-01
DAV:  20    -0.687300294120E+03   -0.88816E-04   -0.63085E-04 46720   0.105E-01    0.781E-02
DAV:  21    -0.687300291995E+03    0.21252E-05   -0.10155E-04 42482   0.581E-02    0.520E-02
DAV:  22    -0.687300261045E+03    0.30950E-04   -0.67109E-05 36512   0.714E-02    0.287E-02
DAV:  23    -0.687300253113E+03    0.79313E-05   -0.70201E-05 41080   0.548E-02
   1 F= -.68730025E+03 E0= -.68727388E+03  d E =-.527405E-01  mag=    -0.0000

  free  energy   TOTEN  =      -687.30025311 eV
  energy  without entropy=     -687.24751264  energy(sigma->0) =     -687.27388288
```

VASP's last iterations for it, and its energy in eV, were these.

```
       N       E                     dE             d eps       ncg     rms          rms(c)
...
DAV:   3    -0.412376457328E+04    0.41779E+00   -0.13361E+00 29532   0.488E+00    0.156E+00
DAV:   4    -0.412378373817E+04   -0.19165E-01   -0.15350E-01 25096   0.103E+00    0.103E+00
DAV:   5    -0.412375946442E+04    0.24274E-01   -0.10720E-01 26472   0.900E-01    0.711E-01
DAV:   6    -0.412375697984E+04    0.24846E-02   -0.52956E-02 24856   0.609E-01    0.338E-01
DAV:   7    -0.412375762190E+04   -0.64205E-03   -0.14534E-02 24448   0.326E-01    0.261E-01
DAV:   8    -0.412375753842E+04    0.83472E-04   -0.21656E-03 17168   0.160E-01
   1 F= -.41237575E+04 E0= -.41235809E+04  d E =-.353342E+00  mag=     0.0267

  free  energy   TOTEN  =     -4123.75753842 eV
  energy  without entropy=    -4123.40419651  energy(sigma->0) =    -4123.58086747
```

With the second sampling of k, which measures the error of the first, it gave this.

```
   1 F= -.41237350E+04 E0= -.41235568E+04  d E =-.356318E+00  mag=     0.0105
```

With these settings the largest force in the small cell was 0.319 eV/Å, so its atoms were relaxed again, which left 0.010 eV/Å on a 10×8×2 mesh. The perfect supercell's energy is −4123.5809 eV, or −34.3632 eV per atom, against −687.2739/20 = −34.3637 from the small cell on that mesh. On the denser mesh the supercell's is −4123.5568 eV, which is the one that the defects are compared with. The ions' moments start with 2 Ti + 2 Fe + 2 Ir up and 2 Ti + 2 Fe + 2 Ir down in the cell of 20 atoms, an order taken from the study of its magnetism. No Hubbard term is added.

A defect's formation energy is

E_f = E_defect − E_perfect − Σ n_i μ_i,

where n_i atoms of element i are added from a reservoir at the chemical potential μ_i. With no gap to speak of in these runs, the electrons screen any charge, so only neutral cells are needed.

### The chemical potentials

The potentials must add up to the crystal's energy, and mustn't be so high that another phase would grow instead. From the competing phases that the structure search had relaxed in its learned potential, those that bound this region were picked, with the pure elements, and calculated with the supercells' settings. Each takes the form that that potential puts lowest at 0 K, or a nearly equal one, so molecular elements are solids or lone molecules with no thermal energy. A phase whose cell had already been relaxed in DFT, for the crystal's stability, keeps that cell, and only its atoms move.

VASP's last line for each phase is this, with the cell that it's for.

```
Ti2Fe1Ir1       1 F= -.94576110E+02 E0= -.94571448E+02  d E =-.932282E-02  mag=     0.8724
Ti1Ir3          1 F= -.17259241E+03 E0= -.17258465E+03  d E =-.155195E-01
Lu4Pt4          1 F= -.36563907E+03 E0= -.36563013E+03  d E =-.178812E-01
Lu1Pt3          1 F= -.19584503E+03 E0= -.19583554E+03  d E =-.189910E-01
Ti6Pt10         1 F= -.60611479E+03 E0= -.60609269E+03  d E =-.441899E-01
Ti2Pt2          1 F= -.13213250E+03 E0= -.13212566E+03  d E =-.136606E-01
Lu6Pt8          1 F= -.65315039E+03 E0= -.65313784E+03  d E =-.251013E-01
Lu2Fe1Ir3       1 F= -.25047060E+03 E0= -.25045902E+03  d E =-.231649E-01  mag=     2.8673
Fe1             1 F= -.14184565E+02 E0= -.14182664E+02  d E =-.380326E-02  mag=     2.5975
Ti2             1 F= -.25398549E+02 E0= -.25394158E+02  d E =-.878273E-02
Fe1Pt2Ti1       1 F= -.13270113E+03 E0= -.13269572E+03  d E =-.108161E-01  mag=     2.6493
Ti2Ir2          1 F= -.13378079E+03 E0= -.13377377E+03  d E =-.140375E-01
Lu2             1 F= -.74594403E+02 E0= -.74586961E+02  d E =-.148844E-01
Ti3Ir5          1 F= -.30654162E+03 E0= -.30653299E+03  d E =-.172592E-01
Ti6Ir8          1 F= -.50736847E+03 E0= -.50735098E+03  d E =-.349764E-01
Lu6Pt10         1 F= -.75769112E+03 E0= -.75767930E+03  d E =-.236436E-01
Ti4Pt2Ir10      1 F= -.68915361E+03 E0= -.68913046E+03  d E =-.462928E-01
Ir6Lu4Ti2       1 F= -.50070793E+03 E0= -.50069525E+03  d E =-.253619E-01
Pt1             1 F= -.51354631E+02 E0= -.51351042E+02  d E =-.717808E-02
Ir1             1 F= -.52248288E+02 E0= -.52245879E+02  d E =-.481675E-02
```

A phase's energy is its E0 over its atoms, and its formation energy is that less the pure elements' in the same proportions. For the crystal that is −34.3637 − (0.2000 × (−12.6971) + 0.2000 × (−14.1827) + 0.2000 × (−37.2935) + 0.2000 × (−52.2459) + 0.2000 × (−51.3510)) = −0.810 eV per atom.

| Phase | Space group | Energy (eV/atom) | Formation energy (eV/atom) | In the learned potential | Source |
|---|---|---|---|---|---|
| Ti₂FeIr | Fm-3m | −23.6429 | −0.687 | −0.632 | DFT |
| TiIr₃ | Pm-3m | −43.1462 | −0.787 | −0.711 | DFT |
| LuPt | Pnma | −45.7038 | −1.382 | −1.255 | DFT |
| LuPt₃ | Pm-3m | −48.9589 | −1.122 | −1.025 | DFT |
| Ti₃Pt₅ | Ibam | −37.8808 | −1.025 | −0.924 | DFT |
| TiPt | Pmma | −33.0314 | −1.007 | −0.921 | DFT |
| Lu₃Pt₄ | R-3 | −46.6527 | −1.326 | −1.195 | DFT |
| Lu₂FeIr₃ | R-3m | −41.7432 | −0.825 | −0.752 | DFT |
| Fe | Im-3m | −14.1827 | 0.000 | 0.000 | DFT |
| Ti | P6_3/mmc | −12.6971 | 0.000 | 0.000 | DFT |
| TiFePt₂ | I4/mmm | −33.1739 | −0.778 | −0.691 | DFT |
| TiIr | Cmmm | −33.4434 | −0.972 | −0.860 | DFT |
| Lu | P6_3/mmc | −37.2935 | 0.000 | 0.000 | DFT |
| Ti₃Ir₅ | Cmmm | −38.3166 | −0.902 | −0.796 | DFT |
| Ti₃Ir₄ | P-1 | −36.2394 | −0.943 | −0.830 | DFT |
| Lu₃Pt₅ | Cmcm | −47.3550 | −1.275 | −1.149 | DFT |
| Ti₂Ir₅Pt | Pbam | −43.0707 | −0.824 | −0.743 | DFT |
| Lu₂TiIr₃ | P6_3/mmc | −41.7246 | −1.054 | −0.934 | DFT |
| Pt | Fm-3m | −51.3510 | 0.000 | 0.000 | DFT |
| Ir | Fm-3m | −52.2459 | 0.000 | 0.000 | DFT |
| LuTiFeIrPt | Immm | −34.3637 | −0.810 |  | DFT |

With these settings the crystal lies 132 meV per atom above a mixture of LuPt, Fe and TiIr, so no chemical potentials make it stable. A choice has to be made, and the one made here is to raise every other phase by those 132 meV per atom. The crystal then just touches that mixture, and the potentials can move only as far as the mixture's own can. This describes a metastable crystal that is kept from splitting, and a potential can exceed its pure element's by that much.

Writing Δμ for a potential less the pure element's, the crystal requires 0.2000 Δμ(Ti) + 0.2000 Δμ(Fe) + 0.2000 Δμ(Lu) + 0.2000 Δμ(Ir) + 0.2000 Δμ(Pt) = −0.810 eV. The region's corners are these, in eV.

| Δμ(Ti) | Δμ(Fe) | Δμ(Lu) | Δμ(Ir) | Δμ(Pt) | Phases that it touches |
|---|---|---|---|---|---|
| −1.04 | 0.13 | −1.29 | −0.64 | −1.21 | LuPt, Fe, TiIr, Ti₃Ir₄, Lu₂TiIr₃ |
| −1.04 | 0.13 | −1.64 | −0.64 | −0.86 | LuPt, Lu₃Pt₄, Fe, TiIr, Ti₃Ir₄ |
| −0.67 | 0.13 | −1.42 | −1.01 | −1.08 | Ti₂FeIr, LuPt, TiPt, Fe, TiIr |
| −0.67 | 0.13 | −0.92 | −1.01 | −1.58 | Ti₂FeIr, LuPt, Fe, TiIr, Lu₂TiIr₃ |
| −0.99 | 0.13 | −1.64 | −0.69 | −0.86 | LuPt, Lu₃Pt₄, Fe, TiFePt₂, TiIr |
| −0.78 | 0.13 | −1.53 | −0.90 | −0.97 | LuPt, TiPt, Fe, TiFePt₂, TiIr |

Two conditions are followed in full, each the mean of the corners at one extreme. Pt-rich, where the crystal touches LuPt, Lu₃Pt₄, Fe and TiIr, has Δμ = −1.02 eV for Ti, 0.13 eV for Fe, −1.64 eV for Lu, −0.66 eV for Ir and −0.86 eV for Pt. Pt-poor, where the crystal touches Ti₂FeIr, LuPt, Fe, TiIr and Lu₂TiIr₃, has Δμ = −0.67 eV for Ti, 0.13 eV for Fe, −0.92 eV for Lu, −1.01 eV for Ir and −1.58 eV for Pt.

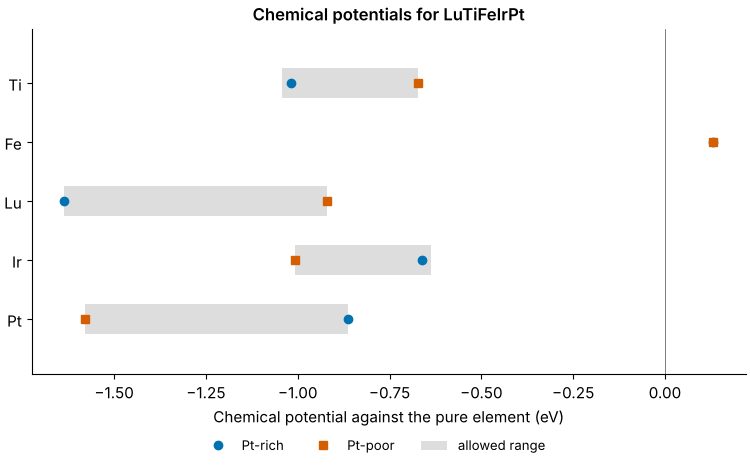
The range over which each element's chemical potential can vary, and its values under the two conditions that are used. The ranges aren't independent, since the potentials must add up to the crystal's own energy.

### Choosing each defect's site

The small cell has 6 distinct sites. Its vectors are (−3.362, 0.000, 0.000), (0.000, −4.199, 0.000) and (0.000, 0.000, 23.091) Å.

| Site | Fractional coordinates | In the small cell | Nearest atom (Å) |
|---|---|---|---|
| Ti1 | 0.997 0.501 0.082 | 4 |  |
| Fe1 | 0.997 0.001 0.000 | 2 |  |
| Fe2 | 0.997 0.001 0.500 | 2 |  |
| Lu1 | 0.997 0.001 0.200 | 4 |  |
| Ir1 | 0.497 0.001 0.082 | 4 |  |
| Pt1 | 0.997 0.001 0.329 | 4 |  |

No interstitial was tried. Every vacancy and antisite was first relaxed, shaken and neutral, in the potential PET-OMat, with the far atoms held, and the lowest site of each kind went on to DFT. The table gives the energy that it returned for each, in eV, with a star where the relaxation hadn't ended. The perfect supercell's was −941.465.

| Defect | Sites | Chosen |
|---|---|---|
| Ti vacancy | Ti1 −930.618 | Ti1 |
| Ti-on-Fe antisite | Fe1 −942.179; Fe2 −940.775 | Fe1 |
| Ti-on-Lu antisite | Lu1 −944.370 | Lu1 |
| Ti-on-Ir antisite | Ir1 −939.503 | Ir1 |
| Ti-on-Pt antisite | Pt1 −940.029 | Pt1 |
| Fe vacancy | Fe1 −931.467; Fe2 −931.985 | Fe2 |
| Fe-on-Ti antisite | Ti1 −940.340 | Ti1 |
| Fe-on-Lu antisite | Lu1 −943.234 | Lu1 |
| Fe-on-Ir antisite | Ir1 −939.923 | Ir1 |
| Fe-on-Pt antisite | Pt1 −941.212 | Pt1 |
| Lu vacancy | Lu1 −933.453 | Lu1 |
| Lu-on-Ti antisite | Ti1 −937.810 | Ti1 |
| Lu-on-Fe antisite | Fe1 −937.635; Fe2 −936.369 | Fe1 |
| Lu-on-Ir antisite | Ir1 −935.557 | Ir1 |
| Lu-on-Pt antisite | Pt1 −935.853 | Pt1 |
| Ir vacancy | Ir1 −930.539 | Ir1 |
| Ir-on-Ti antisite | Ti1 −940.612 | Ti1 |
| Ir-on-Fe antisite | Fe1 −942.636; Fe2 −942.724 | Fe2 |
| Ir-on-Lu antisite | Lu1 −943.893 | Lu1 |
| Ir-on-Pt antisite | Pt1 −943.513 | Pt1 |
| Pt vacancy | Pt1 −933.108 | Pt1 |
| Pt-on-Ti antisite | Ti1 −938.225 | Ti1 |
| Pt-on-Fe antisite | Fe1 −940.017; Fe2 −940.121 | Fe2 |
| Pt-on-Lu antisite | Lu1 −941.933 | Lu1 |
| Pt-on-Ir antisite | Ir1 −939.107 | Ir1 |

Together these 30 relaxations took 1 min of wall time on 60 CPU cores.

### The defects, one by one

Each energy's error bar adds these in quadrature, in this order: its change with the second sampling of k, and the energy that the optimiser still expected to gain, or that of the last three steps where a large force was left. The sum goes up to the next 0.01 eV, unless it's within 0.003 eV of the one below, and is never under 0.01 eV. In VASP's lines F is the free energy and E0 the energy without smearing, which is the one used, and the count of steps starts again whenever the program did.

#### The Ti vacancy, on site Ti1

##### Charge 0

VASP printed this energy after each step of the relaxation, in eV, and then these last iterations.

```
   1 F= -.41077649E+04 E0= -.41075841E+04  d E =-.361548E+00  mag=     1.5176
   1 F= -.41079000E+04 E0= -.41077219E+04  d E =-.410790E+04  mag=     1.3814
   2 F= -.41079314E+04 E0= -.41077572E+04  d E =-.410793E+04  mag=     1.1004
   3 F= -.41079367E+04 E0= -.41077641E+04  d E =-.410794E+04  mag=     1.0169
   4 F= -.41079401E+04 E0= -.41077685E+04  d E =-.410794E+04  mag=     0.9146
   5 F= -.41079410E+04 E0= -.41077694E+04  d E =-.410794E+04  mag=     0.8546
   6 F= -.41079417E+04 E0= -.41077696E+04  d E =-.410794E+04  mag=     0.8676
   7 F= -.41075990E+04 E0= -.41074186E+04  d E =-.410760E+04  mag=     1.5794
   8 F= -.41079367E+04 E0= -.41077630E+04  d E =-.410794E+04  mag=     0.9788
   9 F= -.41079417E+04 E0= -.41077685E+04  d E =-.410794E+04  mag=     0.9520
   1 F= -.41079419E+04 E0= -.41077689E+04  d E =-.346048E+00  mag=     0.9562

       N       E                     dE             d eps       ncg     rms          rms(c)
...
DAV:   4    -0.410795244307E+04    0.49477E-02   -0.14317E-01 26865   0.147E+00    0.746E-01
DAV:   5    -0.410794458854E+04    0.78545E-02   -0.50531E-02 26115   0.911E-01    0.428E-01
DAV:   6    -0.410794241141E+04    0.21771E-02   -0.19739E-02 25395   0.456E-01    0.319E-01
DAV:   7    -0.410794194864E+04    0.46277E-03   -0.77441E-03 22695   0.344E-01    0.199E-01
DAV:   8    -0.410794195531E+04   -0.66624E-05   -0.33892E-03 21585   0.203E-01    0.133E-01
DAV:   9    -0.410794194638E+04    0.89311E-05   -0.42525E-04 10260   0.108E-01
   1 F= -.41079419E+04 E0= -.41077689E+04  d E =-.346048E+00  mag=     0.9562

  free  energy   TOTEN  =     -4107.94194638 eV
  energy  without entropy=    -4107.59589834  energy(sigma->0) =    -4107.76892236
```

It started from PET-OMat's structure, slightly shaken. In 11 steps F fell by 0.18 eV, E0 ended at −4107.7689 eV, and the largest force ended at 0.043 eV/Å. The cell's moment is 0.96 μB, against 0.01 without the defect.

Its atoms are Ti 1 to 23, Fe 24 to 47, Lu 48 to 71, Ir 72 to 95 and Pt 96 to 119. These are the relaxed atoms nearest to the defect, and any others that moved far, with the moments that VASP found in their spheres.

| Atom | From the defect (Å) | Offset x, y, z (Å) | Moved (Å) | Moment (μB) |
|---|---|---|---|---|
| Fe35 | 2.42 | −1.58 −0.01 −1.84 | 0.16 | 2.73 |
| Fe47 | 2.43 | 1.58 0.00 −1.84 | 0.16 | 2.73 |
| Pt117 | 2.45 | 1.57 0.01 1.88 | 0.17 | 0.02 |
| Pt105 | 2.46 | −1.58 −0.01 1.89 | 0.16 | 0.02 |
| Ir80 | 2.76 | −1.73 2.15 −0.04 | 0.07 | 0.36 |
| Ir84 | 2.76 | 1.73 −2.15 −0.04 | 0.07 | 0.36 |
| Ir92 | 2.77 | 1.73 2.16 −0.05 | 0.08 | 0.36 |
| Ir72 | 2.77 | −1.73 −2.17 −0.05 | 0.08 | 0.36 |
| Fe44 | 2.79 | −0.01 2.07 −1.87 | 0.10 | 3.06 |
| Fe36 | 2.80 | 0.01 −2.08 −1.87 | 0.09 | 3.06 |
| Lu60 | 3.37 | 0.00 −2.11 2.62 | 0.05 | −0.02 |
| Ti17 | 3.37 | 3.37 −0.01 −0.01 | 0.01 | −0.51 |
| Lu68 | 3.37 | −0.02 2.11 2.62 | 0.06 | −0.02 |
| Ti9 | 3.37 | −3.37 0.00 −0.01 | 0.01 | −0.51 |

E_defect − E_perfect = −4107.7689 − (−4123.5809) = 15.812 eV.

With the second sampling of k the same atoms gave this.

```
   1 F= -.41079298E+04 E0= -.41077627E+04  d E =-.334127E+00  mag=     0.8866
```

There the difference is −4107.7627 − (−4123.5568) = 15.794 eV, which is the one used, as that mesh is denser. The error bar is √(0.018² + 0.001²), which is rounded to 0.02 eV.

Against the pure elements, E_f = 15.794 + (−12.697) = 3.10 ± 0.02 eV. It becomes 3.10 + (−1.02) = 2.08 eV when Pt-rich and 3.10 + (−0.67) = 2.42 eV when Pt-poor.

#### The Ti-on-Fe antisite, on site Fe1

##### Charge 0

VASP printed this energy after each step of the relaxation, in eV, and then these last iterations.

```
   1 F= -.41231383E+04 E0= -.41229556E+04  d E =-.365414E+00  mag=    -5.2615
   1 F= -.41232559E+04 E0= -.41230789E+04  d E =-.412326E+04  mag=    -5.1899
   2 F= -.41232849E+04 E0= -.41231155E+04  d E =-.412328E+04  mag=    -5.1876
   3 F= -.41232887E+04 E0= -.41231216E+04  d E =-.412329E+04  mag=    -5.1125
   4 F= -.41232913E+04 E0= -.41231261E+04  d E =-.412329E+04  mag=    -5.0656
   5 F= -.41232926E+04 E0= -.41231266E+04  d E =-.412329E+04  mag=    -5.0430
   6 F= -.41232929E+04 E0= -.41231257E+04  d E =-.412329E+04  mag=    -5.0445
   7 F= -.41230051E+04 E0= -.41228220E+04  d E =-.412301E+04  mag=    -4.6811
   8 F= -.41232885E+04 E0= -.41231195E+04  d E =-.412329E+04  mag=    -4.9712
   9 F= -.41232927E+04 E0= -.41231246E+04  d E =-.412329E+04  mag=    -4.9724
  10 F= -.41232939E+04 E0= -.41231263E+04  d E =-.412329E+04  mag=    -4.9592
  11 F= -.41232842E+04 E0= -.41231191E+04  d E =-.412328E+04  mag=    -4.9019
  12 F= -.41232945E+04 E0= -.41231280E+04  d E =-.412329E+04  mag=    -4.9144
   1 F= -.41232950E+04 E0= -.41231283E+04  d E =-.333280E+00  mag=    -4.8563

       N       E                     dE             d eps       ncg     rms          rms(c)
...
DAV:   9    -0.412329311832E+04    0.52062E-02   -0.45700E-02 26265   0.890E-01    0.572E-01
DAV:  10    -0.412329365396E+04   -0.53564E-03   -0.18431E-02 27240   0.527E-01    0.440E-01
DAV:  11    -0.412329399283E+04   -0.33886E-03   -0.57492E-03 20535   0.324E-01    0.322E-01
DAV:  12    -0.412329452342E+04   -0.53059E-03   -0.33037E-03 19965   0.182E-01    0.213E-01
DAV:  13    -0.412329487548E+04   -0.35207E-03   -0.22358E-03 18405   0.164E-01    0.158E-01
DAV:  14    -0.412329495085E+04   -0.75372E-04   -0.99526E-04 13860   0.105E-01
   1 F= -.41232950E+04 E0= -.41231283E+04  d E =-.333280E+00  mag=    -4.8563

  free  energy   TOTEN  =     -4123.29495085 eV
  energy  without entropy=    -4122.96167086  energy(sigma->0) =    -4123.12831086
```

It started from PET-OMat's structure, slightly shaken. In 14 steps F fell by 0.16 eV, E0 ended at −4123.1283 eV, and the largest force ended at 0.041 eV/Å. The cell's moment is −4.87 μB, against 0.01 without the defect.

Its atoms are Ti 1 to 25, Fe 26 to 48, Lu 49 to 72, Ir 73 to 96 and Pt 97 to 120. These are the relaxed atoms nearest to the defect, and any others that moved far, with the moments that VASP found in their spheres.

| Atom | From the defect (Å) | Offset x, y, z (Å) | Moved (Å) | Moment (μB) |
|---|---|---|---|---|
| Ti23 (the defect's) | 0.00 | 0.00 0.00 0.00 | 0.05 | −0.40 |
| Ir96 | 2.54 | 1.60 0.01 −1.97 | 0.07 | 0.16 |
| Ir93 | 2.54 | 1.60 0.01 1.97 | 0.07 | 0.16 |
| Ir81 | 2.55 | −1.65 −0.02 1.94 | 0.08 | 0.17 |
| Ir84 | 2.55 | −1.66 −0.02 −1.94 | 0.08 | 0.17 |
| Fe48 | 2.70 | 1.64 −2.15 0.00 | 0.05 | 2.16 |
| Fe29 | 2.71 | 1.64 2.16 0.00 | 0.06 | 2.27 |
| Fe33 | 2.75 | −1.73 2.14 0.00 | 0.04 | 2.24 |
| Fe37 | 2.76 | −1.73 −2.14 0.00 | 0.04 | 2.54 |
| Ti1 | 2.95 | −0.05 2.18 1.99 | 0.09 | −0.37 |
| Ti4 | 2.95 | −0.06 2.18 −1.99 | 0.09 | −0.37 |
| Ti25 | 2.96 | −0.01 −2.18 −2.00 | 0.10 | −0.35 |
| Ti21 | 2.96 | −0.01 −2.19 2.00 | 0.10 | −0.35 |
| Fe42 | 3.24 | 3.24 0.01 0.00 | 0.07 | 3.08 |

E_defect − E_perfect = −4123.1283 − (−4123.5809) = 0.453 eV.

The error bar lacks the part for the sampling of k, which wasn't measured. The error bar is √(0.000² + 0.001²), which is rounded to 0.01 eV.

Against the pure elements, E_f = 0.453 − (−12.697) + (−14.183) = −1.03 ± 0.01 eV. It becomes −1.03 − (−1.02) + (0.13) = 0.12 eV when Pt-rich and −1.03 − (−0.67) + (0.13) = −0.23 eV when Pt-poor.

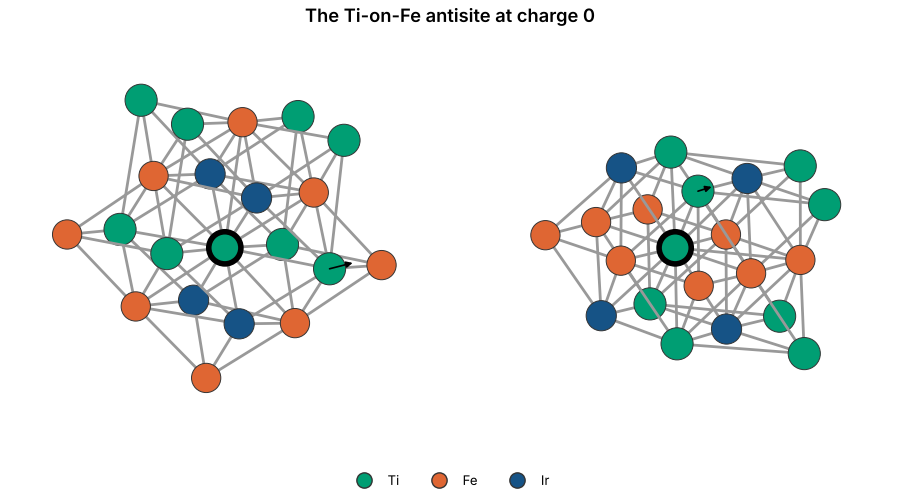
The relaxed atoms within 4.4 Å of the Ti-on-Fe antisite at charge 0, in two views. The defect's own atom has a thick black ring. An arrow starts at an atom's new place and shows the move that brought it there, 6 times enlarged, where that is over 0.1 Å.

#### The Ti-on-Lu antisite, on site Lu1

##### Charge 0

VASP printed this energy after each step of the relaxation, in eV, and then these last iterations.

```
   1 F= -.40986214E+04 E0= -.40984425E+04  d E =-.357932E+00  mag=    -0.4242
   1 F= -.40986873E+04 E0= -.40985120E+04  d E =-.409869E+04  mag=    -0.5489
   2 F= -.40987027E+04 E0= -.40985307E+04  d E =-.409870E+04  mag=    -0.7242
   3 F= -.40987072E+04 E0= -.40985372E+04  d E =-.409871E+04  mag=    -0.8649
   4 F= -.40987056E+04 E0= -.40985390E+04  d E =-.409871E+04  mag=    -1.1417
   5 F= -.40987117E+04 E0= -.40985428E+04  d E =-.409871E+04  mag=    -1.0529
   6 F= -.40987107E+04 E0= -.40985404E+04  d E =-.409871E+04  mag=    -1.0943
   7 F= -.40987054E+04 E0= -.40985338E+04  d E =-.409871E+04  mag=    -1.1271
   8 F= -.40987054E+04 E0= -.40985353E+04  d E =-.409871E+04  mag=    -1.2491
   9 F= -.40986419E+04 E0= -.40984780E+04  d E =-.409864E+04  mag=    -1.4584
  10 F= -.40987062E+04 E0= -.40985377E+04  d E =-.409871E+04  mag=    -1.2530
  11 F= -.40987073E+04 E0= -.40985399E+04  d E =-.409871E+04  mag=    -1.2268
  12 F= -.40987089E+04 E0= -.40985397E+04  d E =-.409871E+04  mag=    -1.1804
   1 F= -.40987090E+04 E0= -.40985395E+04  d E =-.339037E+00  mag=    -1.1656

       N       E                     dE             d eps       ncg     rms          rms(c)
DAV:   1    -0.409872137882E+04   -0.40987E+04   -0.49003E-02 22440   0.148E+00    0.103E+00
DAV:   2    -0.409874680074E+04   -0.25422E-01   -0.33900E-01 24225   0.315E+00    0.203E+00
DAV:   3    -0.409870757249E+04    0.39228E-01   -0.15518E-01 23805   0.182E+00    0.556E-01
DAV:   4    -0.409870887641E+04   -0.13039E-02   -0.13191E-02 20895   0.481E-01    0.163E-01
DAV:   5    -0.409870899924E+04   -0.12283E-03   -0.15887E-03 16635   0.112E-01
   1 F= -.40987090E+04 E0= -.40985395E+04  d E =-.339037E+00  mag=    -1.1656

  free  energy   TOTEN  =     -4098.70899924 eV
  energy  without entropy=    -4098.36996224  energy(sigma->0) =    -4098.53948074
```

It started from PET-OMat's structure, slightly shaken. In 14 steps F fell by 0.09 eV, E0 ended at −4098.5395 eV, and the largest force ended at 0.063 eV/Å. The cell's moment is −1.17 μB, against 0.01 without the defect.

Its atoms are Ti 1 to 25, Fe 26 to 49, Lu 50 to 72, Ir 73 to 96 and Pt 97 to 120. These are the relaxed atoms nearest to the defect, and any others that moved far, with the moments that VASP found in their spheres.

| Atom | From the defect (Å) | Offset x, y, z (Å) | Moved (Å) | Moment (μB) |
|---|---|---|---|---|
| Ti23 (the defect's) | 0.00 | 0.00 0.00 0.00 | 0.04 | −0.09 |
| Pt98 | 2.61 | 1.54 2.02 −0.60 | 0.15 | 0.01 |
| Pt106 | 2.62 | −1.55 −2.03 −0.60 | 0.16 | 0.01 |
| Pt102 | 2.64 | −1.56 2.04 −0.60 | 0.13 | 0.01 |
| Pt118 | 2.65 | 1.56 −2.05 −0.60 | 0.13 | 0.01 |
| Pt117 | 2.85 | −0.01 0.00 2.85 | 0.12 | −0.01 |
| Ir81 | 3.09 | −1.60 −0.01 −2.65 | 0.09 | 0.28 |
| Ir93 | 3.09 | 1.61 −0.01 −2.65 | 0.08 | 0.28 |
| Lu66 | 3.32 | 3.32 0.00 0.04 | 0.04 | −0.01 |
| Lu58 | 3.32 | −3.32 −0.01 0.04 | 0.04 | −0.01 |
| Ti1 | 3.42 | 0.00 2.11 −2.69 | 0.06 | −0.38 |
| Ti21 | 3.44 | 0.01 −2.14 −2.69 | 0.07 | −0.38 |
| Lu51 | 3.51 | 1.65 2.09 2.29 | 0.04 | 0.01 |
| Lu70 | 3.52 | 1.65 −2.11 2.28 | 0.04 | 0.01 |

E_defect − E_perfect = −4098.5395 − (−4123.5809) = 25.041 eV.

With the second sampling of k the same atoms gave this.

```
   1 F= -.40986784E+04 E0= -.40985018E+04  d E =-.353155E+00  mag=    -0.8567
```

There the difference is −4098.5018 − (−4123.5568) = 25.055 eV, which is the one used, as that mesh is denser. The error bar is √(0.014² + 0.008²), which is rounded to 0.02 eV.

Against the pure elements, E_f = 25.055 − (−12.697) + (−37.293) = 0.46 ± 0.02 eV. It becomes 0.46 − (−1.02) + (−1.64) = −0.16 eV when Pt-rich and 0.46 − (−0.67) + (−0.92) = 0.21 eV when Pt-poor.

#### The Ti-on-Ir antisite, on site Ir1

##### Charge 0

VASP printed this energy after each step of the relaxation, in eV, and then these last iterations.

```
   1 F= -.40828956E+04 E0= -.40827024E+04  d E =-.386443E+00  mag=    -3.7934
   1 F= -.40830351E+04 E0= -.40828448E+04  d E =-.408304E+04  mag=    -3.8941
   2 F= -.40830907E+04 E0= -.40829046E+04  d E =-.408309E+04  mag=    -4.0449
   3 F= -.40830968E+04 E0= -.40829115E+04  d E =-.408310E+04  mag=    -4.1140
   4 F= -.40831006E+04 E0= -.40829154E+04  d E =-.408310E+04  mag=    -4.1081
   5 F= -.40831017E+04 E0= -.40829164E+04  d E =-.408310E+04  mag=    -4.0954
   6 F= -.40831025E+04 E0= -.40829171E+04  d E =-.408310E+04  mag=    -4.0863
   7 F= -.40831018E+04 E0= -.40829161E+04  d E =-.408310E+04  mag=    -4.0511
   8 F= -.40830886E+04 E0= -.40829027E+04  d E =-.408309E+04  mag=    -3.9767
   9 F= -.40830995E+04 E0= -.40829137E+04  d E =-.408310E+04  mag=    -3.9956
  10 F= -.40830993E+04 E0= -.40829137E+04  d E =-.408310E+04  mag=    -4.0456
  11 F= -.40830853E+04 E0= -.40828997E+04  d E =-.408309E+04  mag=    -4.0501
  12 F= -.40830994E+04 E0= -.40829133E+04  d E =-.408310E+04  mag=    -3.9896
   1 F= -.40830994E+04 E0= -.40829133E+04  d E =-.372124E+00  mag=    -3.9953

       N       E                     dE             d eps       ncg     rms          rms(c)
DAV:   1    -0.408310470658E+04   -0.40831E+04   -0.17647E-02 16845   0.129E+00    0.547E-01
DAV:   2    -0.408311811431E+04   -0.13408E-01   -0.14259E-01 20985   0.270E+00    0.137E+00
DAV:   3    -0.408309875844E+04    0.19356E-01   -0.81224E-02 19515   0.131E+00    0.346E-01
DAV:   4    -0.408309929893E+04   -0.54049E-03   -0.62599E-03 17415   0.455E-01    0.770E-02
DAV:   5    -0.408309938612E+04   -0.87193E-04   -0.59368E-04 12795   0.570E-02
   1 F= -.40830994E+04 E0= -.40829133E+04  d E =-.372124E+00  mag=    -3.9953

  free  energy   TOTEN  =     -4083.09938612 eV
  energy  without entropy=    -4082.72726165  energy(sigma->0) =    -4082.91332389
```

It started from PET-OMat's structure, slightly shaken. In 14 steps F fell by 0.20 eV, E0 ended at −4082.9133 eV, and the largest force ended at 0.037 eV/Å. The cell's moment is −3.99 μB, against 0.01 without the defect.

Its atoms are Ti 1 to 25, Fe 26 to 49, Lu 50 to 73, Ir 74 to 96 and Pt 97 to 120. These are the relaxed atoms nearest to the defect, and any others that moved far, with the moments that VASP found in their spheres.

| Atom | From the defect (Å) | Offset x, y, z (Å) | Moved (Å) | Moment (μB) |
|---|---|---|---|---|
| Ti23 (the defect's) | 0.00 | 0.00 0.00 0.00 | 0.10 | −1.20 |
| Fe46 | 2.52 | −1.74 −0.02 −1.82 | 0.05 | 2.91 |
| Fe42 | 2.52 | 1.75 0.01 −1.82 | 0.09 | 2.91 |
| Ti1 | 2.79 | −1.78 2.14 0.12 | 0.10 | −0.47 |
| Fe29 | 2.79 | 0.00 2.12 −1.81 | 0.04 | 2.50 |
| Ti17 | 2.79 | 1.78 −2.15 0.13 | 0.12 | −0.47 |
| Fe49 | 2.80 | 0.01 −2.13 −1.81 | 0.04 | 2.49 |
| Ti13 | 2.83 | 1.77 2.21 0.12 | 0.16 | −0.49 |
| Ti21 | 2.84 | −1.77 −2.22 0.12 | 0.13 | −0.49 |
| Pt98 | 2.92 | 0.00 2.06 2.06 | 0.10 | −0.01 |
| Pt118 | 2.92 | −0.01 −2.07 2.06 | 0.11 | −0.01 |
| Lu66 | 3.29 | 1.70 0.00 2.81 | 0.04 | −0.02 |
| Lu70 | 3.30 | −1.72 0.00 2.82 | 0.02 | −0.02 |
| Ir82 | 3.34 | −3.34 −0.01 0.12 | 0.04 | 0.28 |

E_defect − E_perfect = −4082.9133 − (−4123.5809) = 40.668 eV.

With the second sampling of k the same atoms gave this.

```
   1 F= -.40830784E+04 E0= -.40828952E+04  d E =-.366464E+00  mag=    -4.1937
```

There the difference is −4082.8952 − (−4123.5568) = 40.662 eV, which is the one used, as that mesh is denser. The error bar is √(0.006² + 0.009²), which is rounded to 0.01 eV.

Against the pure elements, E_f = 40.662 − (−12.697) + (−52.246) = 1.11 ± 0.01 eV. It becomes 1.11 − (−1.02) + (−0.66) = 1.47 eV when Pt-rich and 1.11 − (−0.67) + (−1.01) = 0.78 eV when Pt-poor.

#### The Ti-on-Pt antisite, on site Pt1

##### Charge 0

VASP printed this energy after each step of the relaxation, in eV, and then these last iterations.

```
   1 F= -.40815137E+04 E0= -.40813315E+04  d E =-.364522E+00  mag=     3.2728
   1 F= -.40816020E+04 E0= -.40814235E+04  d E =-.408160E+04  mag=     3.3709
   2 F= -.40816259E+04 E0= -.40814512E+04  d E =-.408163E+04  mag=     3.4309
   3 F= -.40816317E+04 E0= -.40814590E+04  d E =-.408163E+04  mag=     3.4941
   4 F= -.40816330E+04 E0= -.40814626E+04  d E =-.408163E+04  mag=     3.5525
   5 F= -.40816397E+04 E0= -.40814681E+04  d E =-.408164E+04  mag=     3.4954
   6 F= -.40816385E+04 E0= -.40814652E+04  d E =-.408164E+04  mag=     3.4362
   7 F= -.40816314E+04 E0= -.40814576E+04  d E =-.408163E+04  mag=     3.4571
   8 F= -.40816326E+04 E0= -.40814590E+04  d E =-.408163E+04  mag=     3.6208
   9 F= -.40816528E+04 E0= -.40814799E+04  d E =-.408165E+04  mag=     3.6546
  10 F= -.40816506E+04 E0= -.40814780E+04  d E =-.408165E+04  mag=     3.7401
  11 F= -.40816701E+04 E0= -.40814964E+04  d E =-.408167E+04  mag=     3.6966
  12 F= -.40816739E+04 E0= -.40814988E+04  d E =-.408167E+04  mag=     3.6738
  13 F= -.40816807E+04 E0= -.40815055E+04  d E =-.408168E+04  mag=     3.7501
  14 F= -.40816798E+04 E0= -.40815039E+04  d E =-.408168E+04  mag=     4.1857
  15 F= -.40816979E+04 E0= -.40815213E+04  d E =-.408170E+04  mag=     4.1605
  16 F= -.40817140E+04 E0= -.40815385E+04  d E =-.408171E+04  mag=     4.5119
  17 F= -.40817275E+04 E0= -.40815534E+04  d E =-.408173E+04  mag=     4.8168
  18 F= -.40817353E+04 E0= -.40815608E+04  d E =-.408174E+04  mag=     4.8307
  19 F= -.40817299E+04 E0= -.40815548E+04  d E =-.408173E+04  mag=     4.7064
  20 F= -.40817404E+04 E0= -.40815658E+04  d E =-.408174E+04  mag=     4.7668
  21 F= -.40817363E+04 E0= -.40815623E+04  d E =-.408174E+04  mag=     4.7499
  22 F= -.40817404E+04 E0= -.40815661E+04  d E =-.408174E+04  mag=     4.7189
  23 F= -.40817404E+04 E0= -.40815661E+04  d E =-.408174E+04  mag=     4.6891
  24 F= -.40817395E+04 E0= -.40815655E+04  d E =-.408174E+04  mag=     4.6354
  25 F= -.40817415E+04 E0= -.40815680E+04  d E =-.408174E+04  mag=     4.6571
  26 F= -.40817391E+04 E0= -.40815668E+04  d E =-.408174E+04  mag=     4.6696
  27 F= -.40817406E+04 E0= -.40815686E+04  d E =-.408174E+04  mag=     4.5933
   1 F= -.40817415E+04 E0= -.40815689E+04  d E =-.345136E+00  mag=     4.4123

       N       E                     dE             d eps       ncg     rms          rms(c)
...
DAV:   9    -0.408174002007E+04    0.65723E-02   -0.70148E-02 24255   0.937E-01    0.710E-01
DAV:  10    -0.408173957917E+04    0.44090E-03   -0.24120E-02 23595   0.526E-01    0.430E-01
DAV:  11    -0.408174021232E+04   -0.63315E-03   -0.61475E-03 25005   0.275E-01    0.346E-01
DAV:  12    -0.408174086356E+04   -0.65124E-03   -0.28692E-03 19560   0.229E-01    0.229E-01
DAV:  13    -0.408174126858E+04   -0.40502E-03   -0.27931E-03 18735   0.188E-01    0.171E-01
DAV:  14    -0.408174149785E+04   -0.22927E-03   -0.16713E-03 16800   0.153E-01
   1 F= -.40817415E+04 E0= -.40815689E+04  d E =-.345136E+00  mag=     4.4123

  free  energy   TOTEN  =     -4081.74149785 eV
  energy  without entropy=    -4081.39636229  energy(sigma->0) =    -4081.56893007
```

It started from PET-OMat's structure, slightly shaken. In 29 steps F fell by 0.23 eV, E0 ended at −4081.5689 eV, and the largest force ended at 0.061 eV/Å. The cell's moment is 4.43 μB, against 0.01 without the defect.

Its atoms are Ti 1 to 25, Fe 26 to 49, Lu 50 to 73, Ir 74 to 97 and Pt 98 to 120. These are the relaxed atoms nearest to the defect, and any others that moved far, with the moments that VASP found in their spheres.

| Atom | From the defect (Å) | Offset x, y, z (Å) | Moved (Å) | Moment (μB) |
|---|---|---|---|---|
| Ti23 (the defect's) | 0.00 | 0.00 0.00 0.00 | 0.47 | 0.65 |
| Ir75 | 2.50 | 0.20 1.95 1.55 | 0.26 | −0.17 |
| Ir95 | 2.50 | −0.22 −1.95 1.56 | 0.26 | −0.17 |
| Ti22 | 2.63 | 1.96 −0.20 1.75 | 0.40 | 0.63 |
| Ti10 | 2.64 | −1.97 0.20 1.74 | 0.39 | 0.63 |
| Lu51 | 2.95 | 1.74 2.10 −1.13 | 0.07 | 0.03 |
| Lu59 | 2.96 | −1.75 −2.10 −1.13 | 0.06 | 0.03 |
| Lu71 | 2.96 | 1.71 −2.13 −1.16 | 0.06 | 0.04 |
| Lu55 | 2.97 | −1.72 2.12 −1.15 | 0.05 | 0.04 |
| Pt114 | 3.38 | 3.34 −0.03 −0.48 | 0.04 | 0.01 |
| Pt106 | 3.40 | −3.37 0.04 −0.48 | 0.03 | 0.01 |
| Lu70 | 3.45 | −0.01 0.00 −3.45 | 0.06 | −0.01 |
| Fe47 | 3.48 | −0.01 0.00 3.48 | 0.04 | −2.60 |
| Pt110 | 4.17 | −0.04 −4.14 −0.48 | 0.06 | 0.00 |

E_defect − E_perfect = −4081.5689 − (−4123.5809) = 42.012 eV.

With the second sampling of k the same atoms gave this.

```
   1 F= -.40817178E+04 E0= -.40815454E+04  d E =-.344800E+00  mag=     4.5093
```

There the difference is −4081.5454 − (−4123.5568) = 42.011 eV, which is the one used, as that mesh is denser. The error bar is √(0.001² + 0.001²), which is rounded to 0.01 eV.

Against the pure elements, E_f = 42.011 − (−12.697) + (−51.351) = 3.36 ± 0.01 eV. It becomes 3.36 − (−1.02) + (−0.86) = 3.51 eV when Pt-rich and 3.36 − (−0.67) + (−1.58) = 2.45 eV when Pt-poor.

#### The Fe vacancy, on site Fe2

##### Charge 0

VASP printed this energy after each step of the relaxation, in eV, and then these last iterations.

```
   1 F= -.41080997E+04 E0= -.41079098E+04  d E =-.379770E+00  mag=     3.1576
   1 F= -.41082007E+04 E0= -.41080172E+04  d E =-.410820E+04  mag=     3.3766
   2 F= -.41082203E+04 E0= -.41080456E+04  d E =-.410822E+04  mag=     3.7852
   3 F= -.41082284E+04 E0= -.41080552E+04  d E =-.410823E+04  mag=     3.7907
   4 F= -.41082313E+04 E0= -.41080617E+04  d E =-.410823E+04  mag=     3.8397
   5 F= -.41082188E+04 E0= -.41080548E+04  d E =-.410822E+04  mag=     4.0359
   6 F= -.41082299E+04 E0= -.41080641E+04  d E =-.410823E+04  mag=     3.9366
   7 F= -.41082323E+04 E0= -.41080634E+04  d E =-.410823E+04  mag=     3.7876
   8 F= -.41082270E+04 E0= -.41080577E+04  d E =-.410823E+04  mag=     3.6773
   9 F= -.41082278E+04 E0= -.41080610E+04  d E =-.410823E+04  mag=     3.7323
  10 F= -.41082181E+04 E0= -.41080554E+04  d E =-.410822E+04  mag=     3.9217
  11 F= -.41082290E+04 E0= -.41080632E+04  d E =-.410823E+04  mag=     3.8079
  12 F= -.41082195E+04 E0= -.41080468E+04  d E =-.410822E+04  mag=     3.6802
   1 F= -.41082197E+04 E0= -.41080464E+04  d E =-.346494E+00  mag=     3.6769

       N       E                     dE             d eps       ncg     rms          rms(c)
DAV:   1    -0.410822354367E+04   -0.41082E+04   -0.20181E-02 21015   0.663E-01    0.699E-01
DAV:   2    -0.410822949793E+04   -0.59543E-02   -0.12174E-01 22500   0.142E+00    0.132E+00
DAV:   3    -0.410821890186E+04    0.10596E-01   -0.52071E-02 21150   0.803E-01    0.178E-01
DAV:   4    -0.410821968360E+04   -0.78173E-03   -0.18549E-03 15960   0.177E-01    0.102E-01
DAV:   5    -0.410821967832E+04    0.52724E-05   -0.24442E-04  9855   0.684E-02
   1 F= -.41082197E+04 E0= -.41080464E+04  d E =-.346494E+00  mag=     3.6769

  free  energy   TOTEN  =     -4108.21967832 eV
  energy  without entropy=    -4107.87318467  energy(sigma->0) =    -4108.04643150
```

It started from PET-OMat's structure, slightly shaken. In 14 steps F fell by 0.12 eV, E0 ended at −4108.0464 eV, and the largest force ended at 0.107 eV/Å. The cell's moment is 3.67 μB, against 0.01 without the defect.

Its atoms are Ti 1 to 24, Fe 25 to 47, Lu 48 to 71, Ir 72 to 95 and Pt 96 to 119. These are the relaxed atoms nearest to the defect, and any others that moved far, with the moments that VASP found in their spheres.

| Atom | From the defect (Å) | Offset x, y, z (Å) | Moved (Å) | Moment (μB) |
|---|---|---|---|---|
| Ti23 | 2.46 | 1.62 0.00 1.85 | 0.12 | 0.41 |
| Ti22 | 2.47 | 1.62 0.00 −1.86 | 0.12 | 0.41 |
| Ti10 | 2.47 | −1.63 0.01 −1.85 | 0.12 | 0.41 |
| Ti11 | 2.47 | −1.63 0.00 1.85 | 0.12 | 0.41 |
| Fe27 | 2.68 | 1.64 2.12 −0.01 | 0.05 | −3.08 |
| Fe35 | 2.69 | −1.66 −2.12 0.00 | 0.03 | −3.08 |
| Fe46 | 2.69 | 1.64 −2.14 0.00 | 0.06 | −3.08 |
| Fe31 | 2.71 | −1.66 2.15 0.00 | 0.06 | −3.08 |
| Ir93 | 2.84 | −0.01 −2.09 −1.92 | 0.01 | −0.30 |
| Ir74 | 2.84 | −0.02 2.10 1.92 | 0.02 | −0.30 |
| Ir94 | 2.84 | 0.00 −2.10 1.92 | 0.01 | −0.30 |
| Ir73 | 2.85 | −0.02 2.10 −1.92 | 0.02 | −0.30 |
| Fe42 | 3.37 | 3.37 0.00 0.00 | 0.01 | −2.46 |
| Fe34 | 3.38 | −3.38 0.01 0.00 | 0.03 | −2.44 |

E_defect − E_perfect = −4108.0464 − (−4123.5809) = 15.534 eV.

With the second sampling of k the same atoms gave this.

```
   1 F= -.41081923E+04 E0= -.41080178E+04  d E =-.348914E+00  mag=     3.7161
```

There the difference is −4108.0178 − (−4123.5568) = 15.539 eV, which is the one used, as that mesh is denser. The error bar is √(0.005² + 0.019²), which is rounded to 0.02 eV.

Against the pure elements, E_f = 15.539 + (−14.183) = 1.36 ± 0.02 eV. It becomes 1.36 + (0.13) = 1.49 eV when Pt-rich and 1.36 + (0.13) = 1.49 eV when Pt-poor.

#### The Fe-on-Ti antisite, on site Ti1

##### Charge 0

VASP printed this energy after each step of the relaxation, in eV, and then these last iterations.

```
   1 F= -.41231451E+04 E0= -.41229711E+04  d E =-.348135E+00  mag=    -2.7696
   1 F= -.41232379E+04 E0= -.41230678E+04  d E =-.412324E+04  mag=    -2.9589
   2 F= -.41232686E+04 E0= -.41231023E+04  d E =-.412327E+04  mag=    -3.2224
   3 F= -.41232735E+04 E0= -.41231078E+04  d E =-.412327E+04  mag=    -3.3366
   4 F= -.41232757E+04 E0= -.41231104E+04  d E =-.412328E+04  mag=    -3.5649
   5 F= -.41232782E+04 E0= -.41231121E+04  d E =-.412328E+04  mag=    -3.5429
   6 F= -.41232786E+04 E0= -.41231116E+04  d E =-.412328E+04  mag=    -3.5202
   7 F= -.41232788E+04 E0= -.41231117E+04  d E =-.412328E+04  mag=    -3.6086
   8 F= -.41232295E+04 E0= -.41230627E+04  d E =-.412323E+04  mag=    -3.9676
   9 F= -.41232777E+04 E0= -.41231108E+04  d E =-.412328E+04  mag=    -3.7138
  10 F= -.41232707E+04 E0= -.41231052E+04  d E =-.412327E+04  mag=    -3.9177
  11 F= -.41232601E+04 E0= -.41230948E+04  d E =-.412326E+04  mag=    -4.0316
  12 F= -.41232727E+04 E0= -.41231063E+04  d E =-.412327E+04  mag=    -3.8135
   1 F= -.41232740E+04 E0= -.41231069E+04  d E =-.334135E+00  mag=    -3.7276

       N       E                     dE             d eps       ncg     rms          rms(c)
...
DAV:   8    -0.412327354657E+04    0.40240E-02   -0.57193E-02 24090   0.837E-01    0.725E-01
DAV:   9    -0.412327288519E+04    0.66138E-03   -0.31771E-02 21840   0.668E-01    0.497E-01
DAV:  10    -0.412327322408E+04   -0.33888E-03   -0.93607E-03 22155   0.350E-01    0.356E-01
DAV:  11    -0.412327353668E+04   -0.31260E-03   -0.31702E-03 21825   0.196E-01    0.256E-01
DAV:  12    -0.412327387792E+04   -0.34124E-03   -0.20885E-03 16710   0.175E-01    0.200E-01
DAV:  13    -0.412327400401E+04   -0.12609E-03   -0.15133E-03 17055   0.120E-01
   1 F= -.41232740E+04 E0= -.41231069E+04  d E =-.334135E+00  mag=    -3.7276

  free  energy   TOTEN  =     -4123.27400401 eV
  energy  without entropy=    -4122.93986865  energy(sigma->0) =    -4123.10693633
```

It started from PET-OMat's structure, slightly shaken. In 14 steps F fell by 0.13 eV, E0 ended at −4123.1069 eV, and the largest force ended at 0.036 eV/Å. The cell's moment is −3.74 μB, against 0.01 without the defect.

Its atoms are Ti 1 to 23, Fe 24 to 48, Lu 49 to 72, Ir 73 to 96 and Pt 97 to 120. These are the relaxed atoms nearest to the defect, and any others that moved far, with the moments that VASP found in their spheres.

| Atom | From the defect (Å) | Offset x, y, z (Å) | Moved (Å) | Moment (μB) |
|---|---|---|---|---|
| Fe44 (the defect's) | 0.00 | 0.00 0.00 0.00 | 0.03 | −3.28 |
| Fe48 | 2.58 | 1.68 0.00 −1.95 | 0.04 | 2.56 |
| Fe35 | 2.58 | −1.68 0.00 −1.95 | 0.04 | 2.56 |
| Pt106 | 2.59 | −1.69 0.00 1.97 | 0.05 | −0.03 |
| Pt118 | 2.60 | 1.70 0.00 1.97 | 0.04 | −0.03 |
| Ir85 | 2.70 | 1.71 −2.09 −0.08 | 0.02 | 0.23 |
| Ir81 | 2.70 | −1.71 2.09 −0.08 | 0.06 | 0.23 |
| Ir93 | 2.71 | 1.72 2.09 −0.07 | 0.02 | 0.23 |
| Ir73 | 2.71 | −1.72 −2.09 −0.07 | 0.07 | 0.23 |
| Fe36 | 2.82 | −0.01 −2.05 −1.93 | 0.07 | 3.03 |
| Fe45 | 2.82 | 0.00 2.05 −1.94 | 0.08 | 3.03 |
| Lu61 | 3.33 | 0.00 −2.08 2.61 | 0.06 | −0.01 |
| Lu69 | 3.33 | 0.01 2.08 2.61 | 0.06 | −0.01 |
| Ti17 | 3.39 | 3.39 −0.01 −0.03 | 0.02 | −0.45 |

E_defect − E_perfect = −4123.1069 − (−4123.5809) = 0.474 eV.

With the second sampling of k the same atoms gave this.

```
   1 F= -.41232453E+04 E0= -.41230698E+04  d E =-.351060E+00  mag=    -3.5178
```

There the difference is −4123.0698 − (−4123.5568) = 0.487 eV, which is the one used, as that mesh is denser. The error bar is √(0.013² + 0.006²), which is rounded to 0.02 eV.

Against the pure elements, E_f = 0.487 + (−12.697) − (−14.183) = 1.97 ± 0.02 eV. It becomes 1.97 + (−1.02) − (0.13) = 0.82 eV when Pt-rich and 1.97 + (−0.67) − (0.13) = 1.17 eV when Pt-poor.

#### The Fe-on-Lu antisite, on site Lu1

##### Charge 0

VASP printed this energy after each step of the relaxation, in eV, and then these last iterations.

```
   1 F= -.40981648E+04 E0= -.40979826E+04  d E =-.364291E+00  mag=    -3.4901
   1 F= -.40982629E+04 E0= -.40980845E+04  d E =-.409826E+04  mag=    -3.5832
   2 F= -.40982872E+04 E0= -.40981118E+04  d E =-.409829E+04  mag=    -3.6944
   3 F= -.40982925E+04 E0= -.40981180E+04  d E =-.409829E+04  mag=    -3.7632
   4 F= -.40982838E+04 E0= -.40981121E+04  d E =-.409828E+04  mag=    -3.9231
   5 F= -.40982967E+04 E0= -.40981229E+04  d E =-.409830E+04  mag=    -3.8140
   6 F= -.40982969E+04 E0= -.40981224E+04  d E =-.409830E+04  mag=    -3.7728
   7 F= -.40982339E+04 E0= -.40980581E+04  d E =-.409823E+04  mag=    -3.6879
   8 F= -.40982948E+04 E0= -.40981203E+04  d E =-.409829E+04  mag=    -3.7578
   9 F= -.40982969E+04 E0= -.40981230E+04  d E =-.409830E+04  mag=    -3.7631
  10 F= -.40982633E+04 E0= -.40980914E+04  d E =-.409826E+04  mag=    -3.7759
  11 F= -.40982944E+04 E0= -.40981210E+04  d E =-.409829E+04  mag=    -3.7616
  12 F= -.40982959E+04 E0= -.40981225E+04  d E =-.409830E+04  mag=    -3.7506
   1 F= -.40982958E+04 E0= -.40981224E+04  d E =-.346887E+00  mag=    -3.7478

       N       E                     dE             d eps       ncg     rms          rms(c)
DAV:   1    -0.409829887218E+04   -0.40983E+04   -0.15358E-02 20970   0.475E-01    0.648E-01
DAV:   2    -0.409830522608E+04   -0.63539E-02   -0.10812E-01 21840   0.121E+00    0.125E+00
DAV:   3    -0.409829523245E+04    0.99936E-02   -0.49503E-02 21180   0.791E-01    0.218E-01
DAV:   4    -0.409829582878E+04   -0.59633E-03   -0.22149E-03 15810   0.176E-01    0.832E-02
DAV:   5    -0.409829584712E+04   -0.18343E-04   -0.18709E-04  9510   0.591E-02
   1 F= -.40982958E+04 E0= -.40981224E+04  d E =-.346887E+00  mag=    -3.7478

  free  energy   TOTEN  =     -4098.29584712 eV
  energy  without entropy=    -4097.94896048  energy(sigma->0) =    -4098.12240380
```

It started from PET-OMat's structure, slightly shaken. In 14 steps F fell by 0.13 eV, E0 ended at −4098.1224 eV, and the largest force ended at 0.027 eV/Å. The cell's moment is −3.75 μB, against 0.01 without the defect.

Its atoms are Ti 1 to 24, Fe 25 to 49, Lu 50 to 72, Ir 73 to 96 and Pt 97 to 120. These are the relaxed atoms nearest to the defect, and any others that moved far, with the moments that VASP found in their spheres.

| Atom | From the defect (Å) | Offset x, y, z (Å) | Moved (Å) | Moment (μB) |
|---|---|---|---|---|
| Fe47 (the defect's) | 0.00 | 0.00 0.00 0.00 | 0.07 | −3.38 |
| Pt98 | 2.62 | 1.52 2.01 −0.71 | 0.17 | −0.02 |
| Pt106 | 2.62 | −1.52 −2.02 −0.71 | 0.20 | −0.02 |
| Pt102 | 2.65 | −1.53 2.04 −0.71 | 0.17 | −0.02 |
| Pt118 | 2.66 | 1.54 −2.05 −0.71 | 0.14 | −0.02 |
| Pt117 | 2.76 | −0.02 0.00 2.76 | 0.10 | −0.04 |
| Ir81 | 3.24 | −1.66 0.00 −2.78 | 0.03 | 0.26 |
| Ir93 | 3.24 | 1.67 −0.01 −2.78 | 0.02 | 0.25 |
| Lu66 | 3.30 | 3.30 0.00 −0.08 | 0.05 | −0.01 |
| Lu58 | 3.30 | −3.30 0.00 −0.07 | 0.08 | −0.01 |
| Lu51 | 3.44 | 1.65 2.10 2.17 | 0.04 | 0.02 |
| Lu70 | 3.44 | 1.65 −2.11 2.16 | 0.05 | 0.02 |
| Lu59 | 3.45 | −1.67 −2.09 2.17 | 0.04 | 0.02 |
| Lu55 | 3.46 | −1.68 2.12 2.17 | 0.05 | 0.02 |

E_defect − E_perfect = −4098.1224 − (−4123.5809) = 25.458 eV.

With the second sampling of k the same atoms gave this.

```
   1 F= -.40982781E+04 E0= -.40980986E+04  d E =-.359096E+00  mag=    -3.6316
```

There the difference is −4098.0985 − (−4123.5568) = 25.458 eV, which is the one used, as that mesh is denser. The error bar is √(0.000² + 0.005²), which is rounded to 0.01 eV.

Against the pure elements, E_f = 25.458 − (−14.183) + (−37.293) = 2.35 ± 0.01 eV. It becomes 2.35 − (0.13) + (−1.64) = 0.58 eV when Pt-rich and 2.35 − (0.13) + (−0.92) = 1.30 eV when Pt-poor.

#### The Fe-on-Ir antisite, on site Ir1

##### Charge 0

VASP printed this energy after each step of the relaxation, in eV, and then these last iterations.

```
   1 F= -.40844326E+04 E0= -.40842605E+04  d E =-.344152E+00  mag=     1.4022
   1 F= -.40844996E+04 E0= -.40843305E+04  d E =-.408450E+04  mag=     1.2770
   2 F= -.40845266E+04 E0= -.40843609E+04  d E =-.408453E+04  mag=     1.1495
   3 F= -.40845292E+04 E0= -.40843642E+04  d E =-.408453E+04  mag=     1.0863
   4 F= -.40845317E+04 E0= -.40843665E+04  d E =-.408453E+04  mag=     1.0253
   5 F= -.40845325E+04 E0= -.40843668E+04  d E =-.408453E+04  mag=     1.0143
   6 F= -.40845140E+04 E0= -.40843462E+04  d E =-.408451E+04  mag=     0.8600
   7 F= -.40845315E+04 E0= -.40843650E+04  d E =-.408453E+04  mag=     0.9447
   8 F= -.40845322E+04 E0= -.40843657E+04  d E =-.408453E+04  mag=     0.9177
   9 F= -.40845217E+04 E0= -.40843554E+04  d E =-.408452E+04  mag=     0.8718
  10 F= -.40845320E+04 E0= -.40843650E+04  d E =-.408453E+04  mag=     0.8917
  11 F= -.40845159E+04 E0= -.40843483E+04  d E =-.408452E+04  mag=     0.8847
  12 F= -.40845301E+04 E0= -.40843625E+04  d E =-.408453E+04  mag=     0.9004
   1 F= -.40845301E+04 E0= -.40843625E+04  d E =-.335252E+00  mag=     0.8980

       N       E                     dE             d eps       ncg     rms          rms(c)
DAV:   1    -0.408453539783E+04   -0.40845E+04   -0.16790E-02 17115   0.128E+00    0.521E-01
DAV:   2    -0.408454486399E+04   -0.94662E-02   -0.11342E-01 20760   0.262E+00    0.117E+00
DAV:   3    -0.408452969867E+04    0.15165E-01   -0.55399E-02 19410   0.123E+00    0.290E-01
DAV:   4    -0.408453003562E+04   -0.33695E-03   -0.40775E-03 17085   0.393E-01    0.730E-02
DAV:   5    -0.408453008382E+04   -0.48199E-04   -0.43265E-04 11925   0.593E-02
   1 F= -.40845301E+04 E0= -.40843625E+04  d E =-.335252E+00  mag=     0.8980

  free  energy   TOTEN  =     -4084.53008382 eV
  energy  without entropy=    -4084.19483220  energy(sigma->0) =    -4084.36245801
```

It started from PET-OMat's structure, slightly shaken. In 14 steps F fell by 0.10 eV, E0 ended at −4084.3625 eV, and the largest force ended at 0.032 eV/Å. The cell's moment is 0.89 μB, against 0.01 without the defect.

Its atoms are Ti 1 to 24, Fe 25 to 49, Lu 50 to 73, Ir 74 to 96 and Pt 97 to 120. These are the relaxed atoms nearest to the defect, and any others that moved far, with the moments that VASP found in their spheres.

| Atom | From the defect (Å) | Offset x, y, z (Å) | Moved (Å) | Moment (μB) |
|---|---|---|---|---|
| Fe47 (the defect's) | 0.00 | 0.00 0.00 0.00 | 0.05 | 2.70 |
| Fe45 | 2.45 | −1.63 0.00 −1.83 | 0.06 | 2.98 |
| Fe41 | 2.45 | 1.64 −0.01 −1.83 | 0.06 | 2.98 |
| Ti1 | 2.70 | −1.70 2.10 0.09 | 0.02 | −0.52 |
| Ti13 | 2.70 | 1.70 2.10 0.08 | 0.03 | −0.52 |
| Ti17 | 2.70 | 1.70 −2.10 0.09 | 0.03 | −0.52 |
| Ti21 | 2.71 | −1.70 −2.11 0.08 | 0.03 | −0.52 |
| Fe28 | 2.78 | 0.00 2.08 −1.84 | 0.04 | 2.40 |
| Fe49 | 2.78 | 0.00 −2.09 −1.84 | 0.02 | 2.41 |
| Pt118 | 2.91 | −0.01 −2.06 2.06 | 0.06 | 0.01 |
| Pt98 | 2.93 | 0.00 2.08 2.06 | 0.07 | 0.01 |
| Lu66 | 3.25 | 1.69 0.01 2.77 | 0.02 | −0.02 |
| Lu70 | 3.25 | −1.70 0.01 2.77 | 0.02 | −0.02 |
| Ir82 | 3.36 | −3.36 0.00 0.05 | 0.01 | 0.35 |

E_defect − E_perfect = −4084.3625 − (−4123.5809) = 39.218 eV.

With the second sampling of k the same atoms gave this.

```
   1 F= -.40844943E+04 E0= -.40843175E+04  d E =-.353563E+00  mag=     0.7494
```

There the difference is −4084.3175 − (−4123.5568) = 39.239 eV, which is the one used, as that mesh is denser. The error bar is √(0.021² + 0.008²), which is rounded to 0.02 eV.

Against the pure elements, E_f = 39.239 − (−14.183) + (−52.246) = 1.18 ± 0.02 eV. It becomes 1.18 − (0.13) + (−0.66) = 0.38 eV when Pt-rich and 1.18 − (0.13) + (−1.01) = 0.04 eV when Pt-poor.

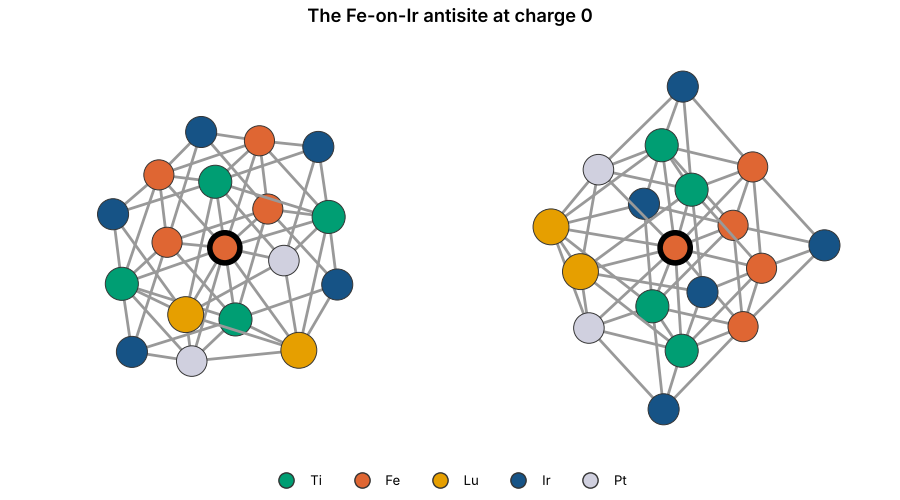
The relaxed atoms within 4.3 Å of the Fe-on-Ir antisite at charge 0, in two views. The defect's own atom has a thick black ring. No atom here has moved over 0.1 Å.

#### The Fe-on-Pt antisite, on site Pt1

##### Charge 0

VASP printed this energy after each step of the relaxation, in eV, and then these last iterations.

```
   1 F= -.40836476E+04 E0= -.40834661E+04  d E =-.362989E+00  mag=    -1.9929
   1 F= -.40837244E+04 E0= -.40835458E+04  d E =-.408372E+04  mag=    -1.8120
   2 F= -.40837533E+04 E0= -.40835781E+04  d E =-.408375E+04  mag=    -1.5593
   3 F= -.40837580E+04 E0= -.40835835E+04  d E =-.408376E+04  mag=    -1.4167
   4 F= -.40837580E+04 E0= -.40835848E+04  d E =-.408376E+04  mag=    -1.1104
   5 F= -.40837624E+04 E0= -.40835882E+04  d E =-.408376E+04  mag=    -1.2032
   6 F= -.40837575E+04 E0= -.40835820E+04  d E =-.408376E+04  mag=    -1.1886
   7 F= -.40837581E+04 E0= -.40835827E+04  d E =-.408376E+04  mag=    -1.1790
   8 F= -.40837354E+04 E0= -.40835628E+04  d E =-.408374E+04  mag=    -1.0170
   9 F= -.40837601E+04 E0= -.40835858E+04  d E =-.408376E+04  mag=    -1.1027
  10 F= -.40837592E+04 E0= -.40835851E+04  d E =-.408376E+04  mag=    -1.1190
  11 F= -.40834569E+04 E0= -.40832851E+04  d E =-.408346E+04  mag=    -1.1619
  12 F= -.40837550E+04 E0= -.40835798E+04  d E =-.408376E+04  mag=    -1.1657
   1 F= -.40837595E+04 E0= -.40835849E+04  d E =-.349119E+00  mag=    -1.1314

       N       E                     dE             d eps       ncg     rms          rms(c)
...
DAV:   8    -0.408375871802E+04    0.75553E-02   -0.54233E-02 26535   0.827E-01    0.635E-01
DAV:   9    -0.408375800401E+04    0.71400E-03   -0.35536E-02 23550   0.635E-01    0.476E-01
DAV:  10    -0.408375849180E+04   -0.48779E-03   -0.13487E-02 22950   0.394E-01    0.310E-01
DAV:  11    -0.408375879697E+04   -0.30517E-03   -0.25843E-03 19830   0.180E-01    0.234E-01
DAV:  12    -0.408375924599E+04   -0.44902E-03   -0.17265E-03 17385   0.164E-01    0.169E-01
DAV:  13    -0.408375945559E+04   -0.20960E-03   -0.13013E-03 14925   0.133E-01
   1 F= -.40837595E+04 E0= -.40835849E+04  d E =-.349119E+00  mag=    -1.1314

  free  energy   TOTEN  =     -4083.75945559 eV
  energy  without entropy=    -4083.41033663  energy(sigma->0) =    -4083.58489611
```

It started from PET-OMat's structure, slightly shaken. In 14 steps F fell by 0.11 eV, E0 ended at −4083.5849 eV, and the largest force ended at 0.063 eV/Å. The cell's moment is −1.13 μB, against 0.01 without the defect.

Its atoms are Ti 1 to 24, Fe 25 to 49, Lu 50 to 73, Ir 74 to 97 and Pt 98 to 120. These are the relaxed atoms nearest to the defect, and any others that moved far, with the moments that VASP found in their spheres.

| Atom | From the defect (Å) | Offset x, y, z (Å) | Moved (Å) | Moment (μB) |
|---|---|---|---|---|
| Fe47 (the defect's) | 0.00 | 0.00 0.00 0.00 | 0.24 | −2.38 |
| Ti22 | 2.46 | 1.69 −0.02 1.78 | 0.02 | 0.56 |
| Ti10 | 2.46 | −1.70 −0.01 1.79 | 0.03 | 0.55 |
| Ir75 | 2.72 | 0.00 2.06 1.77 | 0.07 | −0.36 |
| Ir95 | 2.73 | −0.01 −2.08 1.77 | 0.06 | −0.36 |
| Lu51 | 2.80 | 1.67 2.07 −0.87 | 0.05 | 0.04 |
| Lu59 | 2.80 | −1.66 −2.08 −0.86 | 0.04 | 0.04 |
| Lu55 | 2.80 | −1.66 2.09 −0.86 | 0.04 | 0.05 |
| Lu71 | 2.81 | 1.68 −2.09 −0.86 | 0.04 | 0.05 |
| Lu70 | 3.15 | 0.02 0.00 −3.15 | 0.02 | 0.03 |
| Pt106 | 3.36 | −3.36 0.00 −0.24 | 0.01 | −0.03 |
| Pt114 | 3.38 | 3.37 −0.01 −0.25 | 0.01 | −0.03 |
| Fe46 | 3.73 | 0.00 −0.01 3.73 | 0.02 | −2.36 |
| Pt98 | 4.21 | 0.02 4.20 −0.24 | 0.01 | −0.01 |

E_defect − E_perfect = −4083.5849 − (−4123.5809) = 39.996 eV.

With the second sampling of k the same atoms gave this.

```
   1 F= -.40837350E+04 E0= -.40835554E+04  d E =-.359215E+00  mag=    -0.9739
```

There the difference is −4083.5554 − (−4123.5568) = 40.001 eV, which is the one used, as that mesh is denser. The error bar is √(0.005² + 0.005²), which is rounded to 0.01 eV.

Against the pure elements, E_f = 40.001 − (−14.183) + (−51.351) = 2.83 ± 0.01 eV. It becomes 2.83 − (0.13) + (−0.86) = 1.84 eV when Pt-rich and 2.83 − (0.13) + (−1.58) = 1.12 eV when Pt-poor.

#### The Lu vacancy, on site Lu1

##### Charge 0

VASP printed this energy after each step of the relaxation, in eV, and then these last iterations.

```
   1 F= -.40820139E+04 E0= -.40818130E+04  d E =-.401738E+00  mag=     0.4658
   1 F= -.40820953E+04 E0= -.40819022E+04  d E =-.408210E+04  mag=     0.4327
   2 F= -.40821123E+04 E0= -.40819262E+04  d E =-.408211E+04  mag=     0.4472
   3 F= -.40821171E+04 E0= -.40819339E+04  d E =-.408212E+04  mag=     0.4771
   4 F= -.40820976E+04 E0= -.40819232E+04  d E =-.408210E+04  mag=     0.4822
   5 F= -.40821197E+04 E0= -.40819394E+04  d E =-.408212E+04  mag=     0.4887
   6 F= -.40821212E+04 E0= -.40819405E+04  d E =-.408212E+04  mag=     0.5210
   7 F= -.40820886E+04 E0= -.40819062E+04  d E =-.408209E+04  mag=     0.5419
   8 F= -.40821196E+04 E0= -.40819391E+04  d E =-.408212E+04  mag=     0.5430
   9 F= -.40821217E+04 E0= -.40819409E+04  d E =-.408212E+04  mag=     0.5290
  10 F= -.40820321E+04 E0= -.40818512E+04  d E =-.408203E+04  mag=     0.3765
  11 F= -.40821208E+04 E0= -.40819399E+04  d E =-.408212E+04  mag=     0.4821
  12 F= -.40821228E+04 E0= -.40819424E+04  d E =-.408212E+04  mag=     0.4755
   1 F= -.40821226E+04 E0= -.40819419E+04  d E =-.361496E+00  mag=     0.4774

       N       E                     dE             d eps       ncg     rms          rms(c)
DAV:   1    -0.408212943650E+04   -0.40821E+04   -0.27207E-02 21840   0.111E+00    0.764E-01
DAV:   2    -0.408213402244E+04   -0.45859E-02   -0.12926E-01 22650   0.247E+00    0.118E+00
DAV:   3    -0.408212242809E+04    0.11594E-01   -0.51133E-02 21300   0.126E+00    0.291E-01
DAV:   4    -0.408212261080E+04   -0.18271E-03   -0.40370E-03 17325   0.290E-01    0.119E-01
DAV:   5    -0.408212261402E+04   -0.32241E-05   -0.47359E-04 11595   0.831E-02
   1 F= -.40821226E+04 E0= -.40819419E+04  d E =-.361496E+00  mag=     0.4774

  free  energy   TOTEN  =     -4082.12261402 eV
  energy  without entropy=    -4081.76111804  energy(sigma->0) =    -4081.94186603
```

It started from PET-OMat's structure, slightly shaken. In 14 steps F fell by 0.11 eV, E0 ended at −4081.9419 eV, and the largest force ended at 0.022 eV/Å. The cell's moment is 0.48 μB, against 0.01 without the defect.

Its atoms are Ti 1 to 24, Fe 25 to 48, Lu 49 to 71, Ir 72 to 95 and Pt 96 to 119. These are the relaxed atoms nearest to the defect, and any others that moved far, with the moments that VASP found in their spheres.

| Atom | From the defect (Å) | Offset x, y, z (Å) | Moved (Å) | Moment (μB) |
|---|---|---|---|---|
| Pt105 | 2.63 | −1.56 −2.02 −0.62 | 0.15 | 0.03 |
| Pt97 | 2.64 | 1.57 2.03 −0.63 | 0.13 | 0.03 |
| Pt117 | 2.68 | 1.59 −2.07 −0.64 | 0.10 | 0.03 |
| Pt101 | 2.69 | −1.58 2.08 −0.64 | 0.10 | 0.03 |
| Pt116 | 3.01 | −0.01 0.00 3.01 | 0.08 | −0.02 |
| Ir80 | 3.26 | −1.76 0.02 −2.75 | 0.09 | 0.31 |
| Ir92 | 3.27 | 1.77 −0.01 −2.75 | 0.10 | 0.31 |
| Lu57 | 3.28 | −3.28 0.01 −0.01 | 0.09 | 0.00 |
| Lu65 | 3.29 | 3.29 −0.01 −0.01 | 0.07 | 0.00 |
| Ti21 | 3.33 | 0.00 −1.99 −2.67 | 0.10 | −0.43 |
| Ti1 | 3.34 | 0.02 2.01 −2.67 | 0.09 | −0.43 |
| Lu50 | 3.46 | 1.65 2.07 2.24 | 0.06 | 0.01 |
| Lu58 | 3.48 | −1.65 −2.08 2.24 | 0.05 | 0.01 |
| Lu54 | 3.48 | −1.65 2.10 2.24 | 0.05 | 0.01 |

E_defect − E_perfect = −4081.9419 − (−4123.5809) = 41.639 eV.

With the second sampling of k the same atoms gave this.

```
   1 F= -.40821035E+04 E0= -.40819259E+04  d E =-.355165E+00  mag=     0.3528
```

There the difference is −4081.9259 − (−4123.5568) = 41.631 eV, which is the one used, as that mesh is denser. The error bar is √(0.008² + 0.002²), which is rounded to 0.01 eV.

Against the pure elements, E_f = 41.631 + (−37.293) = 4.34 ± 0.01 eV. It becomes 4.34 + (−1.64) = 2.70 eV when Pt-rich and 4.34 + (−0.92) = 3.42 eV when Pt-poor.

#### The Lu-on-Ti antisite, on site Ti1

##### Charge 0

VASP printed this energy after each step of the relaxation, in eV, and then these last iterations.

```
   1 F= -.41480015E+04 E0= -.41478123E+04  d E =-.378397E+00  mag=    -0.0924
   1 F= -.41481098E+04 E0= -.41479243E+04  d E =-.414811E+04  mag=    -0.0648
   2 F= -.41481308E+04 E0= -.41479482E+04  d E =-.414813E+04  mag=    -0.0512
   3 F= -.41481343E+04 E0= -.41479531E+04  d E =-.414813E+04  mag=    -0.0739
   4 F= -.41481342E+04 E0= -.41479544E+04  d E =-.414813E+04  mag=    -0.0571
   5 F= -.41481364E+04 E0= -.41479557E+04  d E =-.414814E+04  mag=    -0.0627
   6 F= -.41477610E+04 E0= -.41475700E+04  d E =-.414776E+04  mag=    -0.5332
   7 F= -.41481334E+04 E0= -.41479505E+04  d E =-.414813E+04  mag=    -0.1435
   8 F= -.41481351E+04 E0= -.41479524E+04  d E =-.414814E+04  mag=    -0.1391
   9 F= -.41481264E+04 E0= -.41479433E+04  d E =-.414813E+04  mag=    -0.1348
  10 F= -.41481351E+04 E0= -.41479528E+04  d E =-.414814E+04  mag=    -0.1211
  11 F= -.41481315E+04 E0= -.41479506E+04  d E =-.414813E+04  mag=    -0.0670
  12 F= -.41481335E+04 E0= -.41479521E+04  d E =-.414813E+04  mag=    -0.0841
   1 F= -.41481335E+04 E0= -.41479520E+04  d E =-.362902E+00  mag=    -0.0866

       N       E                     dE             d eps       ncg     rms          rms(c)
DAV:   1    -0.414813599390E+04   -0.41481E+04   -0.11490E-02 19395   0.482E-01    0.555E-01
DAV:   2    -0.414814309922E+04   -0.71053E-02   -0.84274E-02 21540   0.121E+00    0.116E+00
DAV:   3    -0.414813288170E+04    0.10218E-01   -0.40532E-02 20610   0.845E-01    0.253E-01
DAV:   4    -0.414813343799E+04   -0.55629E-03   -0.26185E-03 16455   0.192E-01    0.796E-02
DAV:   5    -0.414813346333E+04   -0.25346E-04   -0.26513E-04 10275   0.515E-02
   1 F= -.41481335E+04 E0= -.41479520E+04  d E =-.362902E+00  mag=    -0.0866

  free  energy   TOTEN  =     -4148.13346333 eV
  energy  without entropy=    -4147.77056112  energy(sigma->0) =    -4147.95201223
```

It started from PET-OMat's structure, slightly shaken. In 14 steps F fell by 0.13 eV, E0 ended at −4147.9520 eV, and the largest force ended at 0.033 eV/Å. The cell's moment is −0.08 μB, against 0.01 without the defect.

Its atoms are Ti 1 to 23, Fe 24 to 47, Lu 48 to 72, Ir 73 to 96 and Pt 97 to 120. These are the relaxed atoms nearest to the defect, and any others that moved far, with the moments that VASP found in their spheres.

| Atom | From the defect (Å) | Offset x, y, z (Å) | Moved (Å) | Moment (μB) |
|---|---|---|---|---|
| Lu68 (the defect's) | 0.00 | 0.00 0.00 0.00 | 0.01 | −0.11 |
| Fe47 | 2.74 | 1.84 0.00 −2.02 | 0.16 | 2.43 |
| Pt106 | 2.74 | −1.77 0.00 2.09 | 0.12 | 0.01 |
| Fe35 | 2.74 | −1.85 −0.01 −2.02 | 0.19 | 2.42 |
| Pt118 | 2.75 | 1.78 −0.01 2.09 | 0.11 | 0.01 |
| Ir85 | 2.81 | 1.81 −2.15 −0.06 | 0.14 | 0.28 |
| Ir81 | 2.82 | −1.82 2.14 −0.07 | 0.16 | 0.28 |
| Ir93 | 2.84 | 1.83 2.17 −0.06 | 0.16 | 0.28 |
| Ir73 | 2.85 | −1.83 −2.18 −0.06 | 0.19 | 0.29 |
| Fe44 | 2.90 | −0.01 2.14 −1.95 | 0.04 | 3.06 |
| Fe36 | 2.90 | 0.00 −2.15 −1.95 | 0.06 | 3.06 |
| Lu69 | 3.40 | 0.02 2.06 2.71 | 0.05 | −0.01 |
| Lu60 | 3.40 | 0.00 −2.07 2.71 | 0.04 | −0.01 |
| Ti9 | 3.42 | −3.42 −0.01 0.01 | 0.07 | −0.43 |

E_defect − E_perfect = −4147.9520 − (−4123.5809) = −24.371 eV.

With the second sampling of k the same atoms gave this.

```
   1 F= -.41481273E+04 E0= -.41479534E+04  d E =-.347778E+00  mag=    -0.1837
```

There the difference is −4147.9534 − (−4123.5568) = −24.397 eV, which is the one used, as that mesh is denser. The error bar is √(0.025² + 0.009²), which is rounded to 0.03 eV.

Against the pure elements, E_f = −24.397 + (−12.697) − (−37.293) = 0.20 ± 0.03 eV. It becomes 0.20 + (−1.02) − (−1.64) = 0.82 eV when Pt-rich and 0.20 + (−0.67) − (−0.92) = 0.45 eV when Pt-poor.

#### The Lu-on-Fe antisite, on site Fe1

##### Charge 0

VASP printed this energy after each step of the relaxation, in eV, and then these last iterations.

```
   1 F= -.41466157E+04 E0= -.41464292E+04  d E =-.373018E+00  mag=    -4.5867
   1 F= -.41467846E+04 E0= -.41466028E+04  d E =-.414678E+04  mag=    -4.5736
   2 F= -.41468190E+04 E0= -.41466407E+04  d E =-.414682E+04  mag=    -4.3092
   3 F= -.41468266E+04 E0= -.41466494E+04  d E =-.414683E+04  mag=    -4.2023
   4 F= -.41468229E+04 E0= -.41466473E+04  d E =-.414682E+04  mag=    -3.8385
   5 F= -.41468306E+04 E0= -.41466531E+04  d E =-.414683E+04  mag=    -3.9550
   6 F= -.41468313E+04 E0= -.41466528E+04  d E =-.414683E+04  mag=    -3.9137
   7 F= -.41468052E+04 E0= -.41466237E+04  d E =-.414681E+04  mag=    -3.7516
   8 F= -.41468313E+04 E0= -.41466523E+04  d E =-.414683E+04  mag=    -3.8073
   9 F= -.41468319E+04 E0= -.41466538E+04  d E =-.414683E+04  mag=    -3.7540
  10 F= -.41466512E+04 E0= -.41464890E+04  d E =-.414665E+04  mag=    -3.1678
  11 F= -.41468309E+04 E0= -.41466543E+04  d E =-.414683E+04  mag=    -3.6922
  12 F= -.41468319E+04 E0= -.41466564E+04  d E =-.414683E+04  mag=    -3.6927
   1 F= -.41468318E+04 E0= -.41466561E+04  d E =-.351349E+00  mag=    -3.6950

       N       E                     dE             d eps       ncg     rms          rms(c)
DAV:   1    -0.414683671860E+04   -0.41468E+04   -0.23318E-02 22425   0.753E-01    0.715E-01
DAV:   2    -0.414684022308E+04   -0.35045E-02   -0.10759E-01 24075   0.149E+00    0.112E+00
DAV:   3    -0.414683172210E+04    0.85010E-02   -0.41549E-02 22005   0.876E-01    0.319E-01
DAV:   4    -0.414683181921E+04   -0.97117E-04   -0.38009E-03 18690   0.256E-01    0.131E-01
DAV:   5    -0.414683182020E+04   -0.99145E-06   -0.51521E-04 12465   0.900E-02
   1 F= -.41468318E+04 E0= -.41466561E+04  d E =-.351349E+00  mag=    -3.6950

  free  energy   TOTEN  =     -4146.83182020 eV
  energy  without entropy=    -4146.48047164  energy(sigma->0) =    -4146.65614592
```

It started from PET-OMat's structure, slightly shaken. In 14 steps F fell by 0.22 eV, E0 ended at −4146.6561 eV, and the largest force ended at 0.026 eV/Å. The cell's moment is −3.69 μB, against 0.01 without the defect.

Its atoms are Ti 1 to 24, Fe 25 to 47, Lu 48 to 72, Ir 73 to 96 and Pt 97 to 120. These are the relaxed atoms nearest to the defect, and any others that moved far, with the moments that VASP found in their spheres.

| Atom | From the defect (Å) | Offset x, y, z (Å) | Moved (Å) | Moment (μB) |
|---|---|---|---|---|
| Lu68 (the defect's) | 0.00 | 0.00 0.00 0.00 | 0.01 | −0.15 |
| Ir96 | 2.70 | 1.77 0.02 −2.04 | 0.15 | 0.23 |
| Ir81 | 2.70 | −1.77 −0.02 2.04 | 0.16 | 0.23 |
| Ir93 | 2.70 | 1.77 0.02 2.04 | 0.14 | 0.23 |
| Ir84 | 2.70 | −1.77 −0.02 −2.04 | 0.16 | 0.23 |
| Fe32 | 2.82 | −1.77 2.19 0.00 | 0.13 | 2.32 |
| Fe47 | 2.82 | 1.77 −2.19 0.00 | 0.12 | 2.33 |
| Fe28 | 2.84 | 1.77 2.23 0.00 | 0.14 | 2.50 |
| Fe36 | 2.84 | −1.76 −2.23 0.00 | 0.16 | 2.49 |
| Ti1 | 2.99 | −0.02 2.19 2.04 | 0.12 | −0.37 |
| Ti24 | 3.00 | 0.02 −2.20 −2.04 | 0.13 | −0.37 |
| Ti4 | 3.00 | −0.02 2.19 −2.04 | 0.12 | −0.37 |
| Ti21 | 3.00 | 0.02 −2.20 2.04 | 0.13 | −0.37 |
| Fe33 | 3.33 | −3.33 −0.01 0.00 | 0.03 | 3.10 |

E_defect − E_perfect = −4146.6561 − (−4123.5809) = −23.075 eV.

The error bar lacks the part for the sampling of k, which wasn't measured. The error bar is √(0.000² + 0.001²), which is rounded to 0.01 eV.

Against the pure elements, E_f = −23.075 + (−14.183) − (−37.293) = 0.04 ± 0.01 eV. It becomes 0.04 + (0.13) − (−1.64) = 1.80 eV when Pt-rich and 0.04 + (0.13) − (−0.92) = 1.09 eV when Pt-poor.

#### The Lu-on-Ir antisite, on site Ir1

##### Charge 0

VASP printed this energy after each step of the relaxation, in eV, and then these last iterations.

```
   1 F= -.41068384E+04 E0= -.41066495E+04  d E =-.377810E+00  mag=    -3.4949
   1 F= -.41070038E+04 E0= -.41068158E+04  d E =-.410700E+04  mag=    -3.3614
   2 F= -.41070396E+04 E0= -.41068541E+04  d E =-.410704E+04  mag=    -3.3478
   3 F= -.41070548E+04 E0= -.41068717E+04  d E =-.410705E+04  mag=    -3.3371
   4 F= -.41070619E+04 E0= -.41068863E+04  d E =-.410706E+04  mag=    -3.2832
   1 F= -.41070620E+04 E0= -.41068865E+04  d E =-.351044E+00  mag=    -3.2835

       N       E                     dE             d eps       ncg     rms          rms(c)
DAV:   1    -0.410706731082E+04   -0.41071E+04   -0.19200E-02 19650   0.692E-01    0.639E-01
DAV:   2    -0.410709205047E+04   -0.24740E-01   -0.21938E-01 23370   0.209E+00    0.174E+00
DAV:   3    -0.410705945108E+04    0.32599E-01   -0.12171E-01 21855   0.152E+00    0.271E-01
DAV:   4    -0.410706196733E+04   -0.25163E-02   -0.50026E-03 18075   0.202E-01    0.100E-01
DAV:   5    -0.410706199746E+04   -0.30130E-04   -0.53214E-04 12135   0.711E-02
   1 F= -.41070620E+04 E0= -.41068865E+04  d E =-.351044E+00  mag=    -3.2835

  free  energy   TOTEN  =     -4107.06199746 eV
  energy  without entropy=    -4106.71095380  energy(sigma->0) =    -4106.88647563
```

It started from PET-OMat's structure, slightly shaken. In 6 steps F fell by 0.22 eV, E0 ended at −4106.8865 eV, and the largest force ended at 0.266 eV/Å. The relaxation hadn't ended, with about 0.09 eV still to gain, so the energy is an upper bound. The cell's moment is −3.27 μB, against 0.01 without the defect.

Its atoms are Ti 1 to 24, Fe 25 to 48, Lu 49 to 73, Ir 74 to 96 and Pt 97 to 120. These are the relaxed atoms nearest to the defect, and any others that moved far, with the moments that VASP found in their spheres.

| Atom | From the defect (Å) | Offset x, y, z (Å) | Moved (Å) | Moment (μB) |
|---|---|---|---|---|
| Lu71 (the defect's) | 0.00 | 0.00 0.00 0.00 | 0.04 | −0.23 |
| Fe41 | 2.73 | 1.87 0.04 −1.99 | 0.20 | 2.96 |
| Fe45 | 2.75 | −1.89 −0.05 −1.99 | 0.21 | 2.97 |
| Pt118 | 2.83 | −0.01 −2.08 1.91 | 0.12 | 0.00 |
| Pt98 | 2.83 | 0.00 2.08 1.92 | 0.11 | 0.00 |
| Ti1 | 2.85 | −1.89 2.13 −0.03 | 0.21 | −0.49 |
| Ti17 | 2.86 | 1.89 −2.15 −0.02 | 0.22 | −0.48 |
| Fe48 | 2.89 | 0.08 −2.14 −1.94 | 0.09 | 2.59 |
| Fe28 | 2.90 | −0.09 2.15 −1.94 | 0.10 | 2.58 |
| Ti13 | 3.00 | 1.81 2.39 −0.10 | 0.35 | −0.60 |
| Ti21 | 3.02 | −1.83 −2.40 −0.11 | 0.35 | −0.60 |
| Lu69 | 3.25 | −1.73 −0.01 2.74 | 0.08 | −0.01 |
| Lu65 | 3.26 | 1.74 0.01 2.76 | 0.10 | −0.01 |
| Ir90 | 3.36 | 3.36 0.02 0.01 | 0.05 | 0.27 |

E_defect − E_perfect = −4106.8865 − (−4123.5809) = 16.694 eV.

The error bar lacks the part for the sampling of k, which wasn't measured. The error bar is √(0.000² + 0.089²), which is rounded to 0.09 eV.

Against the pure elements, E_f = 16.694 − (−37.293) + (−52.246) = 1.74 ± 0.09 eV. It becomes 1.74 − (−1.64) + (−0.66) = 2.72 eV when Pt-rich and 1.74 − (−0.92) + (−1.01) = 1.65 eV when Pt-poor.

#### The Lu-on-Pt antisite, on site Pt1

##### Charge 0

VASP printed this energy after each step of the relaxation, in eV, and then these last iterations.

```
   1 F= -.41052884E+04 E0= -.41051059E+04  d E =-.364900E+00  mag=     1.6846
   1 F= -.41054187E+04 E0= -.41052367E+04  d E =-.410542E+04  mag=     1.4603
   2 F= -.41054563E+04 E0= -.41052766E+04  d E =-.410546E+04  mag=     1.3350
   3 F= -.41054686E+04 E0= -.41052901E+04  d E =-.410547E+04  mag=     1.2653
   4 F= -.41054725E+04 E0= -.41052950E+04  d E =-.410547E+04  mag=     1.2181
   5 F= -.41054763E+04 E0= -.41052989E+04  d E =-.410548E+04  mag=     1.2299
   6 F= -.41054771E+04 E0= -.41052995E+04  d E =-.410548E+04  mag=     1.2540
   7 F= -.41054738E+04 E0= -.41052963E+04  d E =-.410547E+04  mag=     1.2544
   8 F= -.41054781E+04 E0= -.41053007E+04  d E =-.410548E+04  mag=     1.2476
   9 F= -.41054729E+04 E0= -.41052955E+04  d E =-.410547E+04  mag=     1.2237
  10 F= -.41054723E+04 E0= -.41052946E+04  d E =-.410547E+04  mag=     1.2552
  11 F= -.41054636E+04 E0= -.41052851E+04  d E =-.410546E+04  mag=     1.3116
  12 F= -.41054761E+04 E0= -.41052984E+04  d E =-.410548E+04  mag=     1.2760
   1 F= -.41054761E+04 E0= -.41052983E+04  d E =-.355445E+00  mag=     1.2812

       N       E                     dE             d eps       ncg     rms          rms(c)
DAV:   1    -0.410548472399E+04   -0.41055E+04   -0.29931E-02 19290   0.158E+00    0.778E-01
DAV:   2    -0.410550254284E+04   -0.17819E-01   -0.21592E-01 21735   0.328E+00    0.168E+00
DAV:   3    -0.410547545940E+04    0.27083E-01   -0.12297E-01 21075   0.162E+00    0.451E-01
DAV:   4    -0.410547592284E+04   -0.46345E-03   -0.96219E-03 18420   0.507E-01    0.106E-01
DAV:   5    -0.410547606775E+04   -0.14491E-03   -0.10846E-03 14805   0.867E-02
   1 F= -.41054761E+04 E0= -.41052983E+04  d E =-.355445E+00  mag=     1.2812

  free  energy   TOTEN  =     -4105.47606775 eV
  energy  without entropy=    -4105.12062302  energy(sigma->0) =    -4105.29834539
```

It started from PET-OMat's structure, slightly shaken. In 14 steps F fell by 0.19 eV, E0 ended at −4105.2984 eV, and the largest force ended at 0.051 eV/Å. The cell's moment is 1.28 μB, against 0.01 without the defect.

Its atoms are Ti 1 to 24, Fe 25 to 48, Lu 49 to 73, Ir 74 to 97 and Pt 98 to 120. These are the relaxed atoms nearest to the defect, and any others that moved far, with the moments that VASP found in their spheres.

| Atom | From the defect (Å) | Offset x, y, z (Å) | Moved (Å) | Moment (μB) |
|---|---|---|---|---|
| Lu71 (the defect's) | 0.00 | 0.00 0.00 0.00 | 0.25 | 0.07 |
| Ir75 | 2.73 | 0.00 2.04 1.81 | 0.07 | −0.21 |
| Ir95 | 2.74 | −0.07 −2.05 1.81 | 0.07 | −0.21 |
| Ti22 | 2.75 | 1.90 −0.03 1.99 | 0.32 | 0.61 |
| Ti10 | 2.77 | −1.94 0.01 1.98 | 0.33 | 0.58 |
| Lu70 | 2.97 | 1.77 −2.18 −0.99 | 0.15 | 0.01 |
| Lu54 | 2.98 | −1.78 2.18 −0.97 | 0.14 | 0.01 |
| Lu50 | 3.00 | 1.77 2.23 −0.95 | 0.16 | 0.00 |
| Lu58 | 3.00 | −1.79 −2.22 −0.94 | 0.17 | 0.01 |
| Pt114 | 3.28 | 3.27 0.01 −0.26 | 0.09 | 0.00 |
| Pt106 | 3.31 | −3.30 0.00 −0.26 | 0.07 | 0.00 |
| Lu69 | 3.37 | 0.00 0.01 −3.37 | 0.20 | −0.06 |
| Fe46 | 3.71 | −0.03 −0.01 3.71 | 0.03 | −2.57 |
| Pt110 | 4.15 | 0.03 −4.14 −0.25 | 0.06 | −0.01 |

E_defect − E_perfect = −4105.2984 − (−4123.5809) = 18.283 eV.

With the second sampling of k the same atoms gave this.

```
   1 F= -.41054678E+04 E0= -.41052905E+04  d E =-.354653E+00  mag=     1.4743
```

There the difference is −4105.2905 − (−4123.5568) = 18.266 eV, which is the one used, as that mesh is denser. The error bar is √(0.016² + 0.008²), which is rounded to 0.02 eV.

Against the pure elements, E_f = 18.266 − (−37.293) + (−51.351) = 4.21 ± 0.02 eV. It becomes 4.21 − (−1.64) + (−0.86) = 4.98 eV when Pt-rich and 4.21 − (−0.92) + (−1.58) = 3.55 eV when Pt-poor.

#### The Ir vacancy, on site Ir1

##### Charge 0

VASP printed this energy after each step of the relaxation, in eV, and then these last iterations.

```
   1 F= -.40689447E+04 E0= -.40687660E+04  d E =-.357445E+00  mag=    -1.4684
   1 F= -.40690258E+04 E0= -.40688487E+04  d E =-.406903E+04  mag=    -1.5384
   2 F= -.40690518E+04 E0= -.40688779E+04  d E =-.406905E+04  mag=    -1.7543
   3 F= -.40690570E+04 E0= -.40688843E+04  d E =-.406906E+04  mag=    -1.8171
   4 F= -.40690595E+04 E0= -.40688892E+04  d E =-.406906E+04  mag=    -1.9797
   5 F= -.40690615E+04 E0= -.40688913E+04  d E =-.406906E+04  mag=    -1.9889
   6 F= -.40690628E+04 E0= -.40688923E+04  d E =-.406906E+04  mag=    -1.9970
   7 F= -.40690421E+04 E0= -.40688694E+04  d E =-.406904E+04  mag=    -1.9805
   8 F= -.40690625E+04 E0= -.40688914E+04  d E =-.406906E+04  mag=    -2.0241
   9 F= -.40690589E+04 E0= -.40688872E+04  d E =-.406906E+04  mag=    -2.0440
  10 F= -.40690229E+04 E0= -.40688506E+04  d E =-.406902E+04  mag=    -2.1465
  11 F= -.40690577E+04 E0= -.40688862E+04  d E =-.406906E+04  mag=    -2.0806
  12 F= -.40690582E+04 E0= -.40688874E+04  d E =-.406906E+04  mag=    -2.0864
   1 F= -.40690582E+04 E0= -.40688876E+04  d E =-.341193E+00  mag=    -2.0881

       N       E                     dE             d eps       ncg     rms          rms(c)
DAV:   1    -0.406906585773E+04   -0.40691E+04   -0.36719E-02 20400   0.133E+00    0.880E-01
DAV:   2    -0.406907400518E+04   -0.81474E-02   -0.20782E-01 21435   0.272E+00    0.155E+00
DAV:   3    -0.406905739978E+04    0.16605E-01   -0.86183E-02 20595   0.127E+00    0.231E-01
DAV:   4    -0.406905820675E+04   -0.80697E-03   -0.37930E-03 16410   0.260E-01    0.106E-01
DAV:   5    -0.406905821403E+04   -0.72815E-05   -0.54945E-04 11565   0.814E-02
   1 F= -.40690582E+04 E0= -.40688876E+04  d E =-.341193E+00  mag=    -2.0881

  free  energy   TOTEN  =     -4069.05821403 eV
  energy  without entropy=    -4068.71702092  energy(sigma->0) =    -4068.88761748
```

It started from PET-OMat's structure, slightly shaken. In 14 steps F fell by 0.11 eV, E0 ended at −4068.8876 eV, and the largest force ended at 0.037 eV/Å. The cell's moment is −2.10 μB, against 0.01 without the defect.

Its atoms are Ti 1 to 24, Fe 25 to 48, Lu 49 to 72, Ir 73 to 95 and Pt 96 to 119. These are the relaxed atoms nearest to the defect, and any others that moved far, with the moments that VASP found in their spheres.

| Atom | From the defect (Å) | Offset x, y, z (Å) | Moved (Å) | Moment (μB) |
|---|---|---|---|---|
| Fe41 | 2.41 | 1.55 −0.01 −1.84 | 0.15 | 3.03 |
| Fe45 | 2.44 | −1.60 −0.01 −1.84 | 0.11 | 3.03 |
| Ti13 | 2.63 | 1.65 2.05 0.01 | 0.07 | −0.54 |
| Ti17 | 2.65 | 1.66 −2.07 0.01 | 0.06 | −0.57 |
| Ti1 | 2.67 | −1.71 2.06 0.01 | 0.07 | −0.58 |
| Ti21 | 2.68 | −1.70 −2.07 0.01 | 0.05 | −0.54 |
| Fe28 | 2.81 | −0.03 2.09 −1.88 | 0.05 | 2.24 |
| Fe48 | 2.83 | −0.01 −2.11 −1.88 | 0.04 | 2.24 |
| Pt97 | 2.91 | −0.02 2.09 2.02 | 0.05 | 0.01 |
| Pt117 | 2.91 | −0.02 −2.09 2.03 | 0.05 | 0.01 |
| Lu65 | 3.20 | 1.68 0.00 2.73 | 0.01 | −0.01 |
| Lu69 | 3.22 | −1.71 0.00 2.73 | 0.04 | −0.01 |
| Ir89 | 3.35 | 3.35 0.00 −0.02 | 0.03 | 0.29 |
| Ir81 | 3.39 | −3.39 −0.01 −0.02 | 0.04 | 0.29 |

E_defect − E_perfect = −4068.8876 − (−4123.5809) = 54.693 eV.

With the second sampling of k the same atoms gave this.

```
   1 F= -.40690430E+04 E0= -.40688699E+04  d E =-.346324E+00  mag=    -2.3265
```

There the difference is −4068.8699 − (−4123.5568) = 54.687 eV, which is the one used, as that mesh is denser. The error bar is √(0.006² + 0.011²), which is rounded to 0.01 eV.

Against the pure elements, E_f = 54.687 + (−52.246) = 2.44 ± 0.01 eV. It becomes 2.44 + (−0.66) = 1.78 eV when Pt-rich and 2.44 + (−1.01) = 1.43 eV when Pt-poor.

#### The Ir-on-Ti antisite, on site Ti1

##### Charge 0

VASP printed this energy after each step of the relaxation, in eV, and then these last iterations.

```
   1 F= -.41611676E+04 E0= -.41609837E+04  d E =-.367801E+00  mag=     0.6873
   1 F= -.41612714E+04 E0= -.41610890E+04  d E =-.416127E+04  mag=     0.4775
   2 F= -.41612957E+04 E0= -.41611162E+04  d E =-.416130E+04  mag=     0.3066
   3 F= -.41613000E+04 E0= -.41611216E+04  d E =-.416130E+04  mag=     0.2420
   4 F= -.41613029E+04 E0= -.41611268E+04  d E =-.416130E+04  mag=     0.1049
   5 F= -.41613056E+04 E0= -.41611292E+04  d E =-.416131E+04  mag=     0.1178
   6 F= -.41613066E+04 E0= -.41611298E+04  d E =-.416131E+04  mag=     0.1330
   7 F= -.41612349E+04 E0= -.41610564E+04  d E =-.416123E+04  mag=     0.2452
   8 F= -.41613058E+04 E0= -.41611289E+04  d E =-.416131E+04  mag=     0.1388
   9 F= -.41613065E+04 E0= -.41611304E+04  d E =-.416131E+04  mag=     0.1126
  10 F= -.41613068E+04 E0= -.41611309E+04  d E =-.416131E+04  mag=     0.1093
  11 F= -.41613031E+04 E0= -.41611276E+04  d E =-.416130E+04  mag=     0.1112
  12 F= -.41613048E+04 E0= -.41611292E+04  d E =-.416130E+04  mag=     0.1387
   1 F= -.41613049E+04 E0= -.41611293E+04  d E =-.351149E+00  mag=     0.1323

       N       E                     dE             d eps       ncg     rms          rms(c)
DAV:   1    -0.416130793407E+04   -0.41613E+04   -0.13708E-02 18465   0.705E-01    0.530E-01
DAV:   2    -0.416131783101E+04   -0.98969E-02   -0.11988E-01 21435   0.162E+00    0.121E+00
DAV:   3    -0.416130411393E+04    0.13717E-01   -0.65720E-02 19845   0.100E+00    0.285E-01
DAV:   4    -0.416130485563E+04   -0.74170E-03   -0.39907E-03 16665   0.246E-01    0.712E-02
DAV:   5    -0.416130489889E+04   -0.43266E-04   -0.31431E-04 10260   0.516E-02
   1 F= -.41613049E+04 E0= -.41611293E+04  d E =-.351149E+00  mag=     0.1323

  free  energy   TOTEN  =     -4161.30489889 eV
  energy  without entropy=    -4160.95374984  energy(sigma->0) =    -4161.12932437
```

It started from PET-OMat's structure, slightly shaken. In 14 steps F fell by 0.14 eV, E0 ended at −4161.1293 eV, and the largest force ended at 0.044 eV/Å. The cell's moment is 0.14 μB, against 0.01 without the defect.

Its atoms are Ti 1 to 23, Fe 24 to 47, Lu 48 to 71, Ir 72 to 96 and Pt 97 to 120. These are the relaxed atoms nearest to the defect, and any others that moved far, with the moments that VASP found in their spheres.

| Atom | From the defect (Å) | Offset x, y, z (Å) | Moved (Å) | Moment (μB) |
|---|---|---|---|---|
| Ir92 (the defect's) | 0.00 | 0.00 0.00 0.00 | 0.12 | 0.54 |
| Fe35 | 2.51 | −1.75 −0.01 −1.81 | 0.07 | 2.63 |
| Fe47 | 2.52 | 1.75 0.01 −1.81 | 0.08 | 2.62 |
| Fe36 | 2.66 | 0.00 −2.01 −1.75 | 0.13 | 3.02 |
| Fe44 | 2.66 | 0.01 2.01 −1.75 | 0.13 | 3.02 |
| Pt118 | 2.73 | 1.75 0.00 2.10 | 0.09 | 0.02 |
| Pt106 | 2.74 | −1.76 0.00 2.10 | 0.09 | 0.02 |
| Ir80 | 2.78 | −1.81 2.10 0.07 | 0.13 | 0.27 |
| Ir84 | 2.78 | 1.82 −2.11 0.07 | 0.14 | 0.28 |
| Ir72 | 2.82 | −1.84 −2.14 0.07 | 0.16 | 0.28 |
| Ir93 | 2.82 | 1.84 2.14 0.07 | 0.17 | 0.28 |
| Lu68 | 3.39 | 0.00 2.03 2.71 | 0.10 | −0.02 |
| Lu60 | 3.39 | −0.01 −2.03 2.72 | 0.11 | −0.02 |
| Ti17 | 3.45 | 3.45 0.00 0.09 | 0.10 | −0.48 |

E_defect − E_perfect = −4161.1293 − (−4123.5809) = −37.548 eV.

With the second sampling of k the same atoms gave this.

```
   1 F= -.41612661E+04 E0= -.41610843E+04  d E =-.363688E+00  mag=     0.5039
```

There the difference is −4161.0843 − (−4123.5568) = −37.527 eV, which is the one used, as that mesh is denser. The error bar is √(0.021² + 0.008²), which is rounded to 0.02 eV.

Against the pure elements, E_f = −37.527 + (−12.697) − (−52.246) = 2.02 ± 0.02 eV. It becomes 2.02 + (−1.02) − (−0.66) = 1.67 eV when Pt-rich and 2.02 + (−0.67) − (−1.01) = 2.36 eV when Pt-poor.

#### The Ir-on-Fe antisite, on site Fe2

##### Charge 0

VASP printed this energy after each step of the relaxation, in eV, and then these last iterations.

```
   1 F= -.41627399E+04 E0= -.41625604E+04  d E =-.358978E+00  mag=     1.0825
   1 F= -.41628431E+04 E0= -.41626678E+04  d E =-.416284E+04  mag=     1.0576
   2 F= -.41628694E+04 E0= -.41627003E+04  d E =-.416287E+04  mag=     1.1245
   3 F= -.41628770E+04 E0= -.41627094E+04  d E =-.416288E+04  mag=     1.0934
   4 F= -.41628804E+04 E0= -.41627151E+04  d E =-.416288E+04  mag=     1.0429
   5 F= -.41628813E+04 E0= -.41627162E+04  d E =-.416288E+04  mag=     0.9774
   6 F= -.41628775E+04 E0= -.41627117E+04  d E =-.416288E+04  mag=     0.8672
   7 F= -.41628659E+04 E0= -.41626992E+04  d E =-.416287E+04  mag=     0.7761
   8 F= -.41628765E+04 E0= -.41627105E+04  d E =-.416288E+04  mag=     0.8126
   9 F= -.41627603E+04 E0= -.41625966E+04  d E =-.416276E+04  mag=     1.1914
  10 F= -.41628788E+04 E0= -.41627129E+04  d E =-.416288E+04  mag=     0.9124
  11 F= -.41628801E+04 E0= -.41627147E+04  d E =-.416288E+04  mag=     0.9440
  12 F= -.41627257E+04 E0= -.41625611E+04  d E =-.416273E+04  mag=     1.1324
   1 F= -.41628795E+04 E0= -.41627152E+04  d E =-.328541E+00  mag=     1.0098

       N       E                     dE             d eps       ncg     rms          rms(c)
...
DAV:  28    -0.416288052604E+04    0.10488E-02   -0.49611E-03 23700   0.860E-01    0.417E-01
DAV:  29    -0.416287871064E+04    0.18154E-02   -0.53264E-03 21420   0.872E-01    0.315E-01
DAV:  30    -0.416287891277E+04   -0.20213E-03   -0.29679E-03 21525   0.778E-01    0.175E-01
DAV:  31    -0.416287932913E+04   -0.41636E-03   -0.48484E-03 23205   0.299E-01    0.136E-01
DAV:  32    -0.416287944337E+04   -0.11424E-03   -0.30187E-03 15885   0.219E-01    0.153E-01
DAV:  33    -0.416287949259E+04   -0.49223E-04   -0.48378E-04 11310   0.982E-02
   1 F= -.41628795E+04 E0= -.41627152E+04  d E =-.328541E+00  mag=     1.0098

  free  energy   TOTEN  =     -4162.87949259 eV
  energy  without entropy=    -4162.55095182  energy(sigma->0) =    -4162.71522221
```

It started from PET-OMat's structure, slightly shaken. In 14 steps F fell by 0.14 eV, E0 ended at −4162.7152 eV, and the largest force ended at 0.066 eV/Å. The cell's moment is 0.98 μB, against 0.01 without the defect.

Its atoms are Ti 1 to 24, Fe 25 to 47, Lu 48 to 71, Ir 72 to 96 and Pt 97 to 120. These are the relaxed atoms nearest to the defect, and any others that moved far, with the moments that VASP found in their spheres.

| Atom | From the defect (Å) | Offset x, y, z (Å) | Moved (Å) | Moment (μB) |
|---|---|---|---|---|
| Ir92 (the defect's) | 0.00 | 0.00 0.00 0.00 | 0.02 | −0.34 |
| Ti23 | 2.61 | 1.70 0.00 1.98 | 0.04 | 0.24 |
| Ti22 | 2.61 | 1.70 0.00 −1.98 | 0.04 | 0.25 |
| Ti10 | 2.61 | −1.71 0.00 −1.97 | 0.01 | 0.25 |
| Ti11 | 2.61 | −1.71 0.00 1.98 | 0.02 | 0.24 |
| Fe35 | 2.74 | −1.71 −2.14 0.00 | 0.04 | −3.11 |
| Fe27 | 2.74 | 1.71 2.14 0.00 | 0.06 | −3.11 |
| Fe31 | 2.74 | −1.71 2.14 0.00 | 0.05 | −3.13 |
| Fe46 | 2.75 | 1.72 −2.15 0.00 | 0.07 | −3.12 |
| Ir74 | 2.87 | 0.00 2.14 1.92 | 0.04 | −0.28 |
| Ir95 | 2.87 | 0.00 −2.14 1.91 | 0.05 | −0.28 |
| Ir73 | 2.87 | 0.00 2.14 −1.92 | 0.04 | −0.28 |
| Ir94 | 2.88 | 0.00 −2.14 −1.92 | 0.05 | −0.28 |
| Fe42 | 3.38 | 3.38 0.00 0.00 | 0.03 | −2.46 |

E_defect − E_perfect = −4162.7152 − (−4123.5809) = −39.134 eV.

With the second sampling of k the same atoms gave this.

```
   1 F= -.41628452E+04 E0= -.41626703E+04  d E =-.349651E+00  mag=     0.9789
```

There the difference is −4162.6703 − (−4123.5568) = −39.113 eV, which is the one used, as that mesh is denser. The error bar is √(0.021² + 0.005²), which is rounded to 0.02 eV.

Against the pure elements, E_f = −39.113 + (−14.183) − (−52.246) = −1.05 ± 0.02 eV. It becomes −1.05 + (0.13) − (−0.66) = −0.26 eV when Pt-rich and −1.05 + (0.13) − (−1.01) = 0.09 eV when Pt-poor.

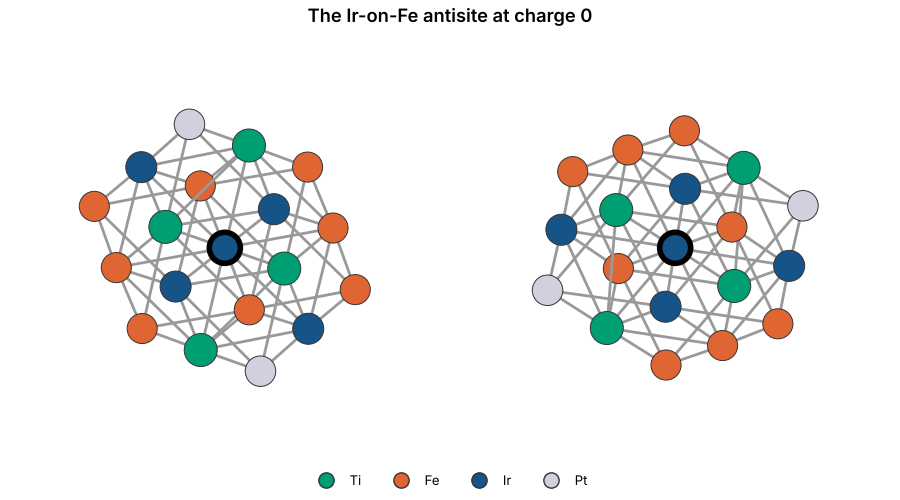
The relaxed atoms within 4.3 Å of the Ir-on-Fe antisite at charge 0, in two views. The defect's own atom has a thick black ring. No atom here has moved over 0.1 Å.

#### The Ir-on-Lu antisite, on site Lu1

##### Charge 0

VASP printed this energy after each step of the relaxation, in eV, and then these last iterations.

```
   1 F= -.41362870E+04 E0= -.41360999E+04  d E =-.374190E+00  mag=    -0.3676
   1 F= -.41363756E+04 E0= -.41361915E+04  d E =-.413638E+04  mag=    -0.4238
   2 F= -.41363960E+04 E0= -.41362150E+04  d E =-.413640E+04  mag=    -0.5161
   3 F= -.41364015E+04 E0= -.41362225E+04  d E =-.413640E+04  mag=    -0.5808
   4 F= -.41363861E+04 E0= -.41362125E+04  d E =-.413639E+04  mag=    -0.7136
   5 F= -.41364046E+04 E0= -.41362274E+04  d E =-.413640E+04  mag=    -0.6262
   6 F= -.41364043E+04 E0= -.41362269E+04  d E =-.413640E+04  mag=    -0.6353
   7 F= -.41363914E+04 E0= -.41362145E+04  d E =-.413639E+04  mag=    -0.6797
   8 F= -.41364030E+04 E0= -.41362261E+04  d E =-.413640E+04  mag=    -0.6641
   9 F= -.41364023E+04 E0= -.41362258E+04  d E =-.413640E+04  mag=    -0.6659
  10 F= -.41364011E+04 E0= -.41362241E+04  d E =-.413640E+04  mag=    -0.6563
  11 F= -.41361914E+04 E0= -.41360111E+04  d E =-.413619E+04  mag=    -0.4285
  12 F= -.41363958E+04 E0= -.41362168E+04  d E =-.413640E+04  mag=    -0.6167
   1 F= -.41364012E+04 E0= -.41362233E+04  d E =-.355936E+00  mag=    -0.6349

       N       E                     dE             d eps       ncg     rms          rms(c)
...
DAV:   6    -0.413640123913E+04    0.57204E-02   -0.99693E-02 25125   0.101E+00    0.752E-01
DAV:   7    -0.413639998823E+04    0.12509E-02   -0.27829E-02 23415   0.697E-01    0.471E-01
DAV:   8    -0.413640054853E+04   -0.56030E-03   -0.11049E-02 23625   0.368E-01    0.340E-01
DAV:   9    -0.413640091964E+04   -0.37111E-03   -0.35000E-03 19260   0.220E-01    0.236E-01
DAV:  10    -0.413640118285E+04   -0.26321E-03   -0.17225E-03 15390   0.153E-01    0.163E-01
DAV:  11    -0.413640122335E+04   -0.40501E-04   -0.96402E-04 13170   0.121E-01
   1 F= -.41364012E+04 E0= -.41362233E+04  d E =-.355936E+00  mag=    -0.6349

  free  energy   TOTEN  =     -4136.40122335 eV
  energy  without entropy=    -4136.04528775  energy(sigma->0) =    -4136.22325555
```

It started from PET-OMat's structure, slightly shaken. In 14 steps F fell by 0.11 eV, E0 ended at −4136.2233 eV, and the largest force ended at 0.050 eV/Å. The cell's moment is −0.64 μB, against 0.01 without the defect.

Its atoms are Ti 1 to 24, Fe 25 to 48, Lu 49 to 71, Ir 72 to 96 and Pt 97 to 120. These are the relaxed atoms nearest to the defect, and any others that moved far, with the moments that VASP found in their spheres.

| Atom | From the defect (Å) | Offset x, y, z (Å) | Moved (Å) | Moment (μB) |
|---|---|---|---|---|
| Ir92 (the defect's) | 0.00 | 0.00 0.00 0.00 | 0.30 | 0.00 |
| Pt117 | 2.65 | −0.02 −0.01 2.65 | 0.02 | −0.03 |
| Pt106 | 2.69 | −1.46 −2.05 −0.97 | 0.24 | 0.01 |
| Pt98 | 2.70 | 1.46 2.05 −0.98 | 0.22 | 0.01 |
| Pt102 | 2.74 | −1.50 2.08 −0.97 | 0.20 | 0.01 |
| Pt118 | 2.74 | 1.49 −2.08 −0.98 | 0.18 | 0.01 |
| Lu65 | 3.23 | 3.21 0.00 −0.31 | 0.14 | −0.01 |
| Lu57 | 3.24 | −3.23 −0.01 −0.31 | 0.15 | −0.01 |
| Lu50 | 3.27 | 1.63 2.07 1.93 | 0.06 | 0.01 |
| Lu69 | 3.29 | 1.63 −2.11 1.92 | 0.06 | 0.01 |
| Lu54 | 3.30 | −1.67 2.09 1.93 | 0.05 | 0.01 |
| Lu58 | 3.31 | −1.67 −2.09 1.94 | 0.04 | 0.01 |
| Ir80 | 3.43 | −1.63 0.01 −3.02 | 0.06 | 0.29 |
| Ir93 | 3.44 | 1.64 0.00 −3.02 | 0.03 | 0.29 |

E_defect − E_perfect = −4136.2233 − (−4123.5809) = −12.642 eV.

With the second sampling of k the same atoms gave this.

```
   1 F= -.41363796E+04 E0= -.41361978E+04  d E =-.363490E+00  mag=    -0.6865
```

There the difference is −4136.1978 − (−4123.5568) = −12.641 eV, which is the one used, as that mesh is denser. The error bar is √(0.001² + 0.007²), which is rounded to 0.01 eV.

Against the pure elements, E_f = −12.641 + (−37.293) − (−52.246) = 2.31 ± 0.01 eV. It becomes 2.31 + (−1.64) − (−0.66) = 1.34 eV when Pt-rich and 2.31 + (−0.92) − (−1.01) = 2.40 eV when Pt-poor.

#### The Ir-on-Pt antisite, on site Pt1

##### Charge 0

VASP printed this energy after each step of the relaxation, in eV, and then these last iterations.

```
   1 F= -.41238989E+04 E0= -.41237168E+04  d E =-.364271E+00  mag=    -0.4801
   1 F= -.41239416E+04 E0= -.41237653E+04  d E =-.412394E+04  mag=    -0.4058
   2 F= -.41239480E+04 E0= -.41237762E+04  d E =-.412395E+04  mag=    -0.3757
   3 F= -.41239485E+04 E0= -.41237803E+04  d E =-.412395E+04  mag=    -0.3051
   4 F= -.41239499E+04 E0= -.41237810E+04  d E =-.412395E+04  mag=    -0.2972
   5 F= -.41235019E+04 E0= -.41233107E+04  d E =-.412350E+04  mag=     0.1317
   6 F= -.41239468E+04 E0= -.41237736E+04  d E =-.412395E+04  mag=    -0.2460
   7 F= -.41239485E+04 E0= -.41237757E+04  d E =-.412395E+04  mag=    -0.2122
   8 F= -.41239469E+04 E0= -.41237748E+04  d E =-.412395E+04  mag=    -0.1797
   9 F= -.41239333E+04 E0= -.41237629E+04  d E =-.412393E+04  mag=    -0.1443
  10 F= -.41239462E+04 E0= -.41237756E+04  d E =-.412395E+04  mag=    -0.1766
  11 F= -.41237985E+04 E0= -.41236293E+04  d E =-.412380E+04  mag=    -0.1848
  12 F= -.41239441E+04 E0= -.41237732E+04  d E =-.412394E+04  mag=    -0.1698
   1 F= -.41239479E+04 E0= -.41237762E+04  d E =-.343361E+00  mag=    -0.1325

       N       E                     dE             d eps       ncg     rms          rms(c)
...
DAV:  10    -0.412394573186E+04   -0.20694E-03   -0.21069E-02 25305   0.650E-01    0.443E-01
DAV:  11    -0.412394629953E+04   -0.56767E-03   -0.92051E-03 24570   0.390E-01    0.343E-01
DAV:  12    -0.412394682278E+04   -0.52325E-03   -0.38827E-03 18945   0.255E-01    0.212E-01
DAV:  13    -0.412394755354E+04   -0.73076E-03   -0.36409E-03 17730   0.156E-01    0.160E-01
DAV:  14    -0.412394780306E+04   -0.24952E-03   -0.90261E-04 13110   0.146E-01    0.100E-01
DAV:  15    -0.412394792761E+04   -0.12454E-03   -0.31211E-04 10230   0.120E-01
   1 F= -.41239479E+04 E0= -.41237762E+04  d E =-.343361E+00  mag=    -0.1325

  free  energy   TOTEN  =     -4123.94792761 eV
  energy  without entropy=    -4123.60456622  energy(sigma->0) =    -4123.77624692
```

It started from PET-OMat's structure, slightly shaken. In 14 steps F fell by 0.05 eV, E0 ended at −4123.7762 eV, and the largest force ended at 0.023 eV/Å. The cell's moment is −0.14 μB, against 0.01 without the defect.

Its atoms are Ti 1 to 24, Fe 25 to 48, Lu 49 to 72, Ir 73 to 97 and Pt 98 to 120. These are the relaxed atoms nearest to the defect, and any others that moved far, with the moments that VASP found in their spheres.

| Atom | From the defect (Å) | Offset x, y, z (Å) | Moved (Å) | Moment (μB) |
|---|---|---|---|---|
| Ir95 (the defect's) | 0.00 | 0.00 0.00 0.00 | 0.03 | −0.07 |
| Ti10 | 2.56 | −1.64 −0.01 1.96 | 0.06 | 0.36 |
| Ti22 | 2.56 | 1.65 0.00 1.96 | 0.04 | 0.36 |
| Lu70 | 2.75 | 1.66 −2.09 −0.66 | 0.03 | 0.01 |
| Lu50 | 2.75 | 1.66 2.09 −0.67 | 0.02 | 0.01 |
| Lu54 | 2.75 | −1.66 2.09 −0.67 | 0.03 | 0.01 |
| Lu58 | 2.76 | −1.67 −2.09 −0.67 | 0.03 | 0.01 |
| Lu69 | 2.93 | −0.02 0.00 −2.93 | 0.03 | −0.01 |
| Ir74 | 2.95 | 0.00 2.12 2.04 | 0.03 | −0.31 |
| Ir94 | 2.95 | 0.01 −2.13 2.04 | 0.03 | −0.31 |
| Pt106 | 3.35 | −3.35 0.00 −0.03 | 0.02 | −0.01 |
| Pt114 | 3.36 | 3.36 0.00 −0.03 | 0.01 | −0.01 |
| Fe46 | 3.95 | 0.01 0.00 3.95 | 0.02 | −2.43 |
| Pt98 | 4.21 | 0.00 4.21 −0.03 | 0.02 | −0.02 |

E_defect − E_perfect = −4123.7762 − (−4123.5809) = −0.195 eV.

With the second sampling of k the same atoms gave this.

```
   1 F= -.41239282E+04 E0= -.41237556E+04  d E =-.345216E+00  mag=    -0.0530
```

There the difference is −4123.7556 − (−4123.5568) = −0.199 eV, which is the one used, as that mesh is denser. The error bar is √(0.003² + 0.004²), which is rounded to 0.01 eV.

Against the pure elements, E_f = −0.199 − (−52.246) + (−51.351) = 0.70 ± 0.01 eV. It becomes 0.70 − (−0.66) + (−0.86) = 0.50 eV when Pt-rich and 0.70 − (−1.01) + (−1.58) = 0.12 eV when Pt-poor.

#### The Pt vacancy, on site Pt1

##### Charge 0

VASP printed this energy after each step of the relaxation, in eV, and then these last iterations.

```
   1 F= -.40696762E+04 E0= -.40694944E+04  d E =-.363519E+00  mag=     0.1916
   1 F= -.40697422E+04 E0= -.40695633E+04  d E =-.406974E+04  mag=     0.3314
   2 F= -.40697618E+04 E0= -.40695875E+04  d E =-.406976E+04  mag=     0.5584
   3 F= -.40697675E+04 E0= -.40695961E+04  d E =-.406977E+04  mag=     0.7143
   4 F= -.40697496E+04 E0= -.40695864E+04  d E =-.406975E+04  mag=     1.1493
   5 F= -.40697716E+04 E0= -.40696029E+04  d E =-.406977E+04  mag=     0.8894
   6 F= -.40697728E+04 E0= -.40696039E+04  d E =-.406977E+04  mag=     0.8960
   7 F= -.40695706E+04 E0= -.40693922E+04  d E =-.406957E+04  mag=     0.7721
   8 F= -.40697721E+04 E0= -.40696023E+04  d E =-.406977E+04  mag=     0.9174
   9 F= -.40697725E+04 E0= -.40696033E+04  d E =-.406977E+04  mag=     0.9329
  10 F= -.40694366E+04 E0= -.40692676E+04  d E =-.406944E+04  mag=     1.1936
  11 F= -.40697700E+04 E0= -.40695999E+04  d E =-.406977E+04  mag=     0.9504
  12 F= -.40697722E+04 E0= -.40696037E+04  d E =-.406977E+04  mag=     0.9360
   1 F= -.40697721E+04 E0= -.40696031E+04  d E =-.338122E+00  mag=     0.9366

       N       E                     dE             d eps       ncg     rms          rms(c)
DAV:   1    -0.406978137270E+04   -0.40698E+04   -0.50629E-02 23040   0.920E-01    0.963E-01
DAV:   2    -0.406978542237E+04   -0.40497E-02   -0.21059E-01 24450   0.175E+00    0.145E+00
DAV:   3    -0.406977184050E+04    0.13582E-01   -0.79406E-02 22275   0.982E-01    0.361E-01
DAV:   4    -0.406977213209E+04   -0.29159E-03   -0.62462E-03 19455   0.317E-01    0.155E-01
DAV:   5    -0.406977212299E+04    0.91005E-05   -0.96495E-04 13320   0.125E-01
   1 F= -.40697721E+04 E0= -.40696031E+04  d E =-.338122E+00  mag=     0.9366

  free  energy   TOTEN  =     -4069.77212299 eV
  energy  without entropy=    -4069.43400119  energy(sigma->0) =    -4069.60306209
```

It started from PET-OMat's structure, slightly shaken. In 14 steps F fell by 0.10 eV, E0 ended at −4069.6031 eV, and the largest force ended at 0.025 eV/Å. The cell's moment is 0.93 μB, against 0.01 without the defect.

Its atoms are Ti 1 to 24, Fe 25 to 48, Lu 49 to 72, Ir 73 to 96 and Pt 97 to 119. These are the relaxed atoms nearest to the defect, and any others that moved far, with the moments that VASP found in their spheres.

| Atom | From the defect (Å) | Offset x, y, z (Å) | Moved (Å) | Moment (μB) |
|---|---|---|---|---|
| Ti22 | 2.47 | 1.54 −0.01 1.93 | 0.17 | 0.41 |
| Ti10 | 2.48 | −1.56 0.00 1.92 | 0.15 | 0.41 |
| Lu50 | 2.70 | 1.65 2.05 −0.60 | 0.08 | 0.01 |
| Lu58 | 2.71 | −1.67 −2.04 −0.60 | 0.08 | 0.01 |
| Lu70 | 2.74 | 1.66 −2.09 −0.60 | 0.06 | 0.01 |
| Lu54 | 2.75 | −1.68 2.09 −0.60 | 0.06 | 0.01 |
| Ir74 | 2.86 | −0.02 2.07 1.98 | 0.10 | −0.27 |
| Ir94 | 2.86 | −0.01 −2.07 1.98 | 0.09 | −0.27 |
| Lu69 | 3.08 | 0.00 0.00 −3.08 | 0.15 | −0.03 |
| Pt113 | 3.35 | 3.35 −0.01 0.00 | 0.02 | −0.01 |
| Pt105 | 3.37 | −3.37 0.01 0.00 | 0.01 | −0.01 |
| Fe46 | 3.96 | −0.01 −0.01 3.96 | 0.02 | −2.24 |
| Pt97 | 4.22 | 0.03 4.22 0.00 | 0.04 | −0.01 |
| Pt109 | 4.22 | −0.05 −4.22 0.00 | 0.06 | −0.01 |

E_defect − E_perfect = −4069.6031 − (−4123.5809) = 53.978 eV.

With the second sampling of k the same atoms gave this.

```
   1 F= -.40697371E+04 E0= -.40695595E+04  d E =-.355270E+00  mag=     0.8822
```

There the difference is −4069.5595 − (−4123.5568) = 53.997 eV, which is the one used, as that mesh is denser. The error bar is √(0.020² + 0.003²), which is rounded to 0.02 eV.

Against the pure elements, E_f = 53.997 + (−51.351) = 2.65 ± 0.02 eV. It becomes 2.65 + (−0.86) = 1.78 eV when Pt-rich and 2.65 + (−1.58) = 1.07 eV when Pt-poor.

#### The Pt-on-Ti antisite, on site Ti1

##### Charge 0

VASP printed this energy after each step of the relaxation, in eV, and then these last iterations.

```
   1 F= -.41608387E+04 E0= -.41606601E+04  d E =-.357065E+00  mag=     1.1560
   1 F= -.41609376E+04 E0= -.41607612E+04  d E =-.416094E+04  mag=     0.9026
   2 F= -.41609615E+04 E0= -.41607873E+04  d E =-.416096E+04  mag=     0.7993
   3 F= -.41609685E+04 E0= -.41607957E+04  d E =-.416097E+04  mag=     0.7106
   4 F= -.41609703E+04 E0= -.41608003E+04  d E =-.416097E+04  mag=     0.5015
   5 F= -.41609772E+04 E0= -.41608061E+04  d E =-.416098E+04  mag=     0.5909
   6 F= -.41609801E+04 E0= -.41608086E+04  d E =-.416098E+04  mag=     0.5937
   7 F= -.41609692E+04 E0= -.41607970E+04  d E =-.416097E+04  mag=     0.6318
   8 F= -.41609821E+04 E0= -.41608107E+04  d E =-.416098E+04  mag=     0.6150
   9 F= -.41609838E+04 E0= -.41608134E+04  d E =-.416098E+04  mag=     0.5912
  10 F= -.41609345E+04 E0= -.41607668E+04  d E =-.416093E+04  mag=     0.5554
  11 F= -.41609812E+04 E0= -.41608110E+04  d E =-.416098E+04  mag=     0.6275
  12 F= -.41609822E+04 E0= -.41608121E+04  d E =-.416098E+04  mag=     0.6402
  13 F= -.41609565E+04 E0= -.41607862E+04  d E =-.416096E+04  mag=     0.7630
   1 F= -.41609820E+04 E0= -.41608115E+04  d E =-.340821E+00  mag=     0.6309

       N       E                     dE             d eps       ncg     rms          rms(c)
...
DAV:  16    -0.416098033680E+04   -0.54092E-03   -0.26549E-02 23355   0.946E-01    0.496E-01
DAV:  17    -0.416098107438E+04   -0.73759E-03   -0.10517E-02 24045   0.645E-01    0.370E-01
DAV:  18    -0.416098141866E+04   -0.34428E-03   -0.55093E-03 23070   0.382E-01    0.228E-01
DAV:  19    -0.416098162895E+04   -0.21029E-03   -0.28740E-03 21165   0.249E-01    0.152E-01
DAV:  20    -0.416098187347E+04   -0.24451E-03   -0.23918E-03 16500   0.133E-01    0.120E-01
DAV:  21    -0.416098195459E+04   -0.81126E-04   -0.22525E-04  9855   0.127E-01
   1 F= -.41609820E+04 E0= -.41608115E+04  d E =-.340821E+00  mag=     0.6309

  free  energy   TOTEN  =     -4160.98195459 eV
  energy  without entropy=    -4160.64113351  energy(sigma->0) =    -4160.81154405
```

It started from PET-OMat's structure, slightly shaken. In 15 steps F fell by 0.14 eV, E0 ended at −4160.8115 eV, and the largest force ended at 0.028 eV/Å. The cell's moment is 0.64 μB, against 0.01 without the defect.

Its atoms are Ti 1 to 23, Fe 24 to 47, Lu 48 to 71, Ir 72 to 95 and Pt 96 to 120. These are the relaxed atoms nearest to the defect, and any others that moved far, with the moments that VASP found in their spheres.

| Atom | From the defect (Å) | Offset x, y, z (Å) | Moved (Å) | Moment (μB) |
|---|---|---|---|---|
| Pt116 (the defect's) | 0.00 | 0.00 0.00 0.00 | 0.02 | 0.24 |
| Fe35 | 2.58 | −1.71 −0.01 −1.93 | 0.05 | 2.69 |
| Fe47 | 2.58 | 1.72 0.00 −1.93 | 0.06 | 2.68 |
| Pt118 | 2.72 | 1.84 −0.01 2.00 | 0.17 | 0.02 |
| Pt105 | 2.73 | −1.85 0.02 2.00 | 0.16 | 0.02 |
| Fe44 | 2.76 | 0.00 2.02 −1.87 | 0.13 | 3.06 |
| Fe36 | 2.76 | 0.00 −2.03 −1.87 | 0.12 | 3.05 |
| Ir80 | 2.80 | −1.83 2.12 −0.07 | 0.14 | 0.29 |
| Ir84 | 2.80 | 1.83 −2.12 −0.07 | 0.17 | 0.29 |
| Ir72 | 2.84 | −1.85 −2.15 −0.07 | 0.17 | 0.31 |
| Ir92 | 2.84 | 1.85 2.16 −0.07 | 0.19 | 0.31 |
| Lu60 | 3.22 | −0.02 −1.98 2.54 | 0.17 | −0.02 |
| Lu68 | 3.22 | 0.01 1.99 2.54 | 0.17 | −0.02 |
| Ti17 | 3.47 | 3.47 0.00 −0.05 | 0.12 | −0.48 |

E_defect − E_perfect = −4160.8115 − (−4123.5809) = −37.231 eV.

With the second sampling of k the same atoms gave this.

```
   1 F= -.41609504E+04 E0= -.41607784E+04  d E =-.344005E+00  mag=     0.8650
```

There the difference is −4160.7784 − (−4123.5568) = −37.222 eV, which is the one used, as that mesh is denser. The error bar is √(0.009² + 0.007²), which is rounded to 0.01 eV.

Against the pure elements, E_f = −37.222 + (−12.697) − (−51.351) = 1.43 ± 0.01 eV. It becomes 1.43 + (−1.02) − (−0.86) = 1.28 eV when Pt-rich and 1.43 + (−0.67) − (−1.58) = 2.34 eV when Pt-poor.

#### The Pt-on-Fe antisite, on site Fe2

##### Charge 0

VASP printed this energy after each step of the relaxation, in eV, and then these last iterations.

```
   1 F= -.41619134E+04 E0= -.41617270E+04  d E =-.372623E+00  mag=     2.2383
   1 F= -.41620186E+04 E0= -.41618345E+04  d E =-.416202E+04  mag=     2.3363
   2 F= -.41620492E+04 E0= -.41618687E+04  d E =-.416205E+04  mag=     2.4968
   3 F= -.41620551E+04 E0= -.41618756E+04  d E =-.416206E+04  mag=     2.5012
   4 F= -.41620557E+04 E0= -.41618792E+04  d E =-.416206E+04  mag=     2.5057
   5 F= -.41620594E+04 E0= -.41618824E+04  d E =-.416206E+04  mag=     2.4331
   6 F= -.41620595E+04 E0= -.41618833E+04  d E =-.416206E+04  mag=     2.2849
   7 F= -.41620552E+04 E0= -.41618803E+04  d E =-.416206E+04  mag=     2.1873
   8 F= -.41620300E+04 E0= -.41618607E+04  d E =-.416203E+04  mag=     2.0141
   9 F= -.41620574E+04 E0= -.41618861E+04  d E =-.416206E+04  mag=     2.1560
  10 F= -.41620562E+04 E0= -.41618884E+04  d E =-.416206E+04  mag=     2.1784
  11 F= -.41620547E+04 E0= -.41618890E+04  d E =-.416205E+04  mag=     2.1717
  12 F= -.41620543E+04 E0= -.41618880E+04  d E =-.416205E+04  mag=     2.1630
   1 F= -.41620543E+04 E0= -.41618881E+04  d E =-.332468E+00  mag=     2.1711

       N       E                     dE             d eps       ncg     rms          rms(c)
DAV:   1    -0.416205564596E+04   -0.41621E+04   -0.62824E-03 17250   0.387E-01    0.373E-01
DAV:   2    -0.416205679347E+04   -0.11475E-02   -0.33345E-02 19245   0.928E-01    0.613E-01
DAV:   3    -0.416205419460E+04    0.25989E-02   -0.12810E-02 18585   0.444E-01    0.491E-02
DAV:   4    -0.416205433783E+04   -0.14322E-03   -0.22078E-04 11130   0.869E-02
   1 F= -.41620543E+04 E0= -.41618881E+04  d E =-.332468E+00  mag=     2.1711

  free  energy   TOTEN  =     -4162.05433783 eV
  energy  without entropy=    -4161.72186964  energy(sigma->0) =    -4161.88810373
```

It started from PET-OMat's structure, slightly shaken. In 14 steps F fell by 0.14 eV, E0 ended at −4161.8881 eV, and the largest force ended at 0.064 eV/Å. The cell's moment is 2.17 μB, against 0.01 without the defect.

Its atoms are Ti 1 to 24, Fe 25 to 47, Lu 48 to 71, Ir 72 to 95 and Pt 96 to 120. These are the relaxed atoms nearest to the defect, and any others that moved far, with the moments that VASP found in their spheres.

| Atom | From the defect (Å) | Offset x, y, z (Å) | Moved (Å) | Moment (μB) |
|---|---|---|---|---|
| Pt116 (the defect's) | 0.00 | 0.00 0.00 0.00 | 0.03 | −0.04 |
| Ti23 | 2.64 | 1.76 0.01 1.97 | 0.05 | 0.31 |
| Ti22 | 2.64 | 1.76 0.01 −1.97 | 0.06 | 0.32 |
| Ti10 | 2.64 | −1.77 −0.01 −1.96 | 0.12 | 0.32 |
| Ti11 | 2.65 | −1.77 −0.01 1.96 | 0.12 | 0.32 |
| Fe27 | 2.75 | 1.74 2.14 0.00 | 0.04 | −3.09 |
| Fe35 | 2.76 | −1.75 −2.13 0.00 | 0.11 | −3.09 |
| Fe46 | 2.76 | 1.76 −2.12 0.00 | 0.06 | −3.10 |
| Fe31 | 2.76 | −1.78 2.12 0.00 | 0.12 | −3.10 |
| Ir94 | 2.84 | 0.00 −2.13 1.89 | 0.06 | −0.28 |
| Ir73 | 2.85 | −0.01 2.13 −1.88 | 0.05 | −0.28 |
| Ir74 | 2.85 | −0.01 2.13 1.89 | 0.06 | −0.28 |
| Ir93 | 2.85 | 0.00 −2.13 −1.89 | 0.06 | −0.28 |
| Fe42 | 3.42 | 3.42 0.01 0.00 | 0.03 | −2.30 |

E_defect − E_perfect = −4161.8881 − (−4123.5809) = −38.307 eV.

With the second sampling of k the same atoms gave this.

```
   1 F= -.41620291E+04 E0= -.41618565E+04  d E =-.345144E+00  mag=     2.2334
```

There the difference is −4161.8566 − (−4123.5568) = −38.300 eV, which is the one used, as that mesh is denser. The error bar is √(0.008² + 0.011²), which is rounded to 0.02 eV.

Against the pure elements, E_f = −38.300 + (−14.183) − (−51.351) = −1.13 ± 0.02 eV. It becomes −1.13 + (0.13) − (−0.86) = −0.14 eV when Pt-rich and −1.13 + (0.13) − (−1.58) = 0.58 eV when Pt-poor.

#### The Pt-on-Lu antisite, on site Lu1

##### Charge 0

VASP printed this energy after each step of the relaxation, in eV, and then these last iterations.

```
   1 F= -.41361242E+04 E0= -.41359385E+04  d E =-.371290E+00  mag=    -0.3433
   1 F= -.41362019E+04 E0= -.41360205E+04  d E =-.413620E+04  mag=    -0.4472
   2 F= -.41362183E+04 E0= -.41360404E+04  d E =-.413622E+04  mag=    -0.5312
   3 F= -.41362197E+04 E0= -.41360463E+04  d E =-.413622E+04  mag=    -0.6543
   4 F= -.41362243E+04 E0= -.41360500E+04  d E =-.413622E+04  mag=    -0.6439
   5 F= -.41361005E+04 E0= -.41359204E+04  d E =-.413610E+04  mag=    -0.5785
   6 F= -.41362237E+04 E0= -.41360487E+04  d E =-.413622E+04  mag=    -0.6491
   7 F= -.41362239E+04 E0= -.41360488E+04  d E =-.413622E+04  mag=    -0.6611
   8 F= -.41362236E+04 E0= -.41360486E+04  d E =-.413622E+04  mag=    -0.6846
   9 F= -.41362196E+04 E0= -.41360452E+04  d E =-.413622E+04  mag=    -0.7271
  10 F= -.41362241E+04 E0= -.41360501E+04  d E =-.413622E+04  mag=    -0.7302
  11 F= -.41362165E+04 E0= -.41360432E+04  d E =-.413622E+04  mag=    -0.7986
  12 F= -.41362234E+04 E0= -.41360495E+04  d E =-.413622E+04  mag=    -0.7759
   1 F= -.41362235E+04 E0= -.41360498E+04  d E =-.347452E+00  mag=    -0.7862

       N       E                     dE             d eps       ncg     rms          rms(c)
DAV:   1    -0.413622745495E+04   -0.41362E+04   -0.18046E-02 21840   0.611E-01    0.634E-01
DAV:   2    -0.413623132103E+04   -0.38661E-02   -0.90030E-02 23400   0.126E+00    0.108E+00
DAV:   3    -0.413622341287E+04    0.79082E-02   -0.40422E-02 21405   0.813E-01    0.326E-01
DAV:   4    -0.413622349863E+04   -0.85762E-04   -0.37366E-03 17715   0.247E-01    0.987E-02
DAV:   5    -0.413622353546E+04   -0.36825E-04   -0.34150E-04 10620   0.727E-02
   1 F= -.41362235E+04 E0= -.41360498E+04  d E =-.347452E+00  mag=    -0.7862

  free  energy   TOTEN  =     -4136.22353546 eV
  energy  without entropy=    -4135.87608393  energy(sigma->0) =    -4136.04980969
```

It started from PET-OMat's structure, slightly shaken. In 14 steps F fell by 0.10 eV, E0 ended at −4136.0498 eV, and the largest force ended at 0.028 eV/Å. The cell's moment is −0.79 μB, against 0.01 without the defect.

Its atoms are Ti 1 to 24, Fe 25 to 48, Lu 49 to 71, Ir 72 to 95 and Pt 96 to 120. These are the relaxed atoms nearest to the defect, and any others that moved far, with the moments that VASP found in their spheres.

| Atom | From the defect (Å) | Offset x, y, z (Å) | Moved (Å) | Moment (μB) |
|---|---|---|---|---|
| Pt116 (the defect's) | 0.00 | 0.00 0.00 0.00 | 0.27 | 0.00 |
| Pt97 | 2.72 | 1.51 2.06 −0.96 | 0.17 | 0.01 |
| Pt105 | 2.73 | −1.51 −2.06 −0.95 | 0.18 | 0.01 |
| Pt117 | 2.73 | −0.02 −0.01 2.73 | 0.08 | −0.02 |
| Pt101 | 2.76 | −1.53 2.09 −0.96 | 0.15 | 0.01 |
| Pt118 | 2.77 | 1.53 −2.09 −0.96 | 0.15 | 0.01 |
| Lu57 | 3.26 | −3.24 0.00 −0.29 | 0.12 | −0.01 |
| Lu65 | 3.26 | 3.25 0.00 −0.30 | 0.11 | −0.01 |
| Lu50 | 3.28 | 1.64 2.06 1.95 | 0.07 | 0.01 |
| Lu69 | 3.30 | 1.64 −2.09 1.94 | 0.07 | 0.01 |
| Lu58 | 3.30 | −1.66 −2.08 1.95 | 0.06 | 0.01 |
| Lu54 | 3.30 | −1.66 2.09 1.95 | 0.06 | 0.01 |
| Ir80 | 3.43 | −1.67 0.00 −3.00 | 0.02 | 0.29 |
| Ir92 | 3.44 | 1.68 −0.01 −3.00 | 0.01 | 0.29 |

E_defect − E_perfect = −4136.0498 − (−4123.5809) = −12.469 eV.

With the second sampling of k the same atoms gave this.

```
   1 F= -.41362079E+04 E0= -.41360285E+04  d E =-.358874E+00  mag=    -0.6639
```

There the difference is −4136.0285 − (−4123.5568) = −12.472 eV, which is the one used, as that mesh is denser. The error bar is √(0.003² + 0.007²), which is rounded to 0.01 eV.

Against the pure elements, E_f = −12.472 + (−37.293) − (−51.351) = 1.59 ± 0.01 eV. It becomes 1.59 + (−1.64) − (−0.86) = 0.81 eV when Pt-rich and 1.59 + (−0.92) − (−1.58) = 2.25 eV when Pt-poor.

#### The Pt-on-Ir antisite, on site Ir1

##### Charge 0

VASP printed this energy after each step of the relaxation, in eV, and then these last iterations.

```
   1 F= -.41232084E+04 E0= -.41230305E+04  d E =-.355892E+00  mag=    -0.7910
   1 F= -.41232527E+04 E0= -.41230777E+04  d E =-.412325E+04  mag=    -0.9665
   2 F= -.41232635E+04 E0= -.41230919E+04  d E =-.412326E+04  mag=    -1.0621
   3 F= -.41232662E+04 E0= -.41230960E+04  d E =-.412327E+04  mag=    -1.1322
   4 F= -.41232674E+04 E0= -.41230976E+04  d E =-.412327E+04  mag=    -1.1629
   5 F= -.41231847E+04 E0= -.41230205E+04  d E =-.412318E+04  mag=    -1.4273
   6 F= -.41232664E+04 E0= -.41230979E+04  d E =-.412327E+04  mag=    -1.2204
   7 F= -.41232681E+04 E0= -.41231004E+04  d E =-.412327E+04  mag=    -1.2441
   8 F= -.41232636E+04 E0= -.41230994E+04  d E =-.412326E+04  mag=    -1.3137
   9 F= -.41232698E+04 E0= -.41231057E+04  d E =-.412327E+04  mag=    -1.2990
  10 F= -.41232701E+04 E0= -.41231083E+04  d E =-.412327E+04  mag=    -1.3157
  11 F= -.41229859E+04 E0= -.41228392E+04  d E =-.412299E+04  mag=    -1.4751
  12 F= -.41232675E+04 E0= -.41231086E+04  d E =-.412327E+04  mag=    -1.3243
   1 F= -.41232704E+04 E0= -.41231114E+04  d E =-.318097E+00  mag=    -1.2904

       N       E                     dE             d eps       ncg     rms          rms(c)
...
DAV:   6    -0.412327924894E+04    0.52274E-02   -0.12113E-01 23295   0.958E-01    0.963E-01
DAV:   7    -0.412327304114E+04    0.62078E-02   -0.43548E-02 25770   0.728E-01    0.607E-01
DAV:   8    -0.412327041272E+04    0.26284E-02   -0.16464E-02 22590   0.479E-01    0.387E-01
DAV:   9    -0.412326984639E+04    0.56633E-03   -0.94608E-03 24720   0.319E-01    0.240E-01
DAV:  10    -0.412327030073E+04   -0.45434E-03   -0.42716E-03 22380   0.163E-01    0.212E-01
DAV:  11    -0.412327041430E+04   -0.11357E-03   -0.99064E-04 14175   0.120E-01
   1 F= -.41232704E+04 E0= -.41231114E+04  d E =-.318097E+00  mag=    -1.2904

  free  energy   TOTEN  =     -4123.27041430 eV
  energy  without entropy=    -4122.95231730  energy(sigma->0) =    -4123.11136580
```

It started from PET-OMat's structure, slightly shaken. In 14 steps F fell by 0.06 eV, E0 ended at −4123.1114 eV, and the largest force ended at 0.058 eV/Å. The cell's moment is −1.31 μB, against 0.01 without the defect.

Its atoms are Ti 1 to 24, Fe 25 to 48, Lu 49 to 72, Ir 73 to 95 and Pt 96 to 120. These are the relaxed atoms nearest to the defect, and any others that moved far, with the moments that VASP found in their spheres.

| Atom | From the defect (Å) | Offset x, y, z (Å) | Moved (Å) | Moment (μB) |
|---|---|---|---|---|
| Pt116 (the defect's) | 0.00 | 0.00 0.00 0.00 | 0.04 | 0.08 |
| Fe45 | 2.57 | −1.68 0.00 −1.96 | 0.01 | 3.07 |
| Fe41 | 2.58 | 1.68 0.01 −1.95 | 0.02 | 3.07 |
| Ti17 | 2.72 | 1.72 −2.11 −0.01 | 0.03 | −0.43 |
| Ti1 | 2.72 | −1.71 2.12 −0.01 | 0.05 | −0.43 |
| Ti21 | 2.72 | −1.69 −2.13 0.00 | 0.04 | −0.42 |
| Ti13 | 2.72 | 1.69 2.13 0.00 | 0.04 | −0.42 |
| Fe48 | 2.86 | 0.01 −2.10 −1.94 | 0.02 | 2.34 |
| Fe28 | 2.86 | 0.00 2.10 −1.94 | 0.02 | 2.33 |
| Pt97 | 2.91 | 0.00 2.10 2.01 | 0.03 | 0.01 |
| Pt118 | 2.92 | 0.02 −2.11 2.01 | 0.02 | 0.01 |
| Lu69 | 3.16 | −1.68 −0.01 2.67 | 0.02 | −0.01 |
| Lu65 | 3.17 | 1.69 0.01 2.68 | 0.02 | −0.01 |
| Ir81 | 3.37 | −3.37 −0.02 −0.05 | 0.03 | 0.28 |

E_defect − E_perfect = −4123.1114 − (−4123.5809) = 0.470 eV.

With the second sampling of k the same atoms gave this.

```
   1 F= -.41232247E+04 E0= -.41230500E+04  d E =-.349461E+00  mag=    -1.0606
```

There the difference is −4123.0500 − (−4123.5568) = 0.507 eV, which is the one used, as that mesh is denser. The error bar is √(0.037² + 0.002²), which is rounded to 0.04 eV.

Against the pure elements, E_f = 0.507 + (−52.246) − (−51.351) = −0.39 ± 0.04 eV. It becomes −0.39 + (−0.66) − (−0.86) = −0.19 eV when Pt-rich and −0.39 + (−1.01) − (−1.58) = 0.18 eV when Pt-poor.

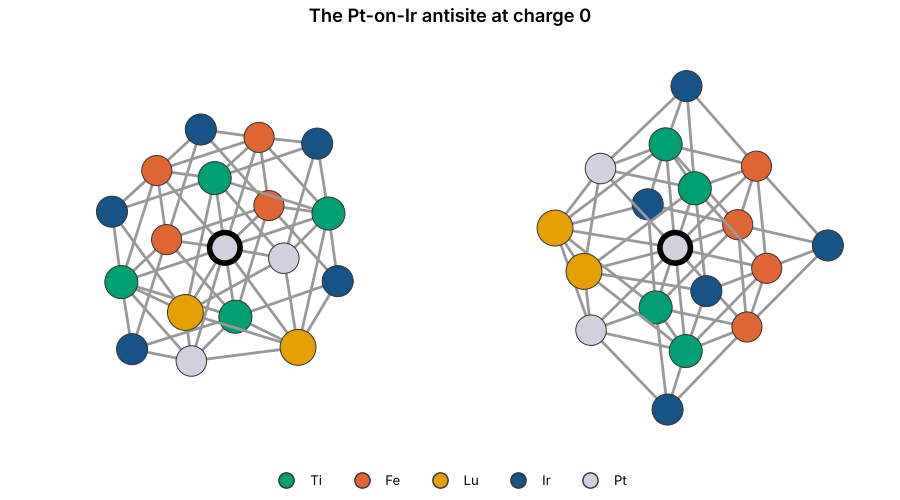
The relaxed atoms within 4.3 Å of the Pt-on-Ir antisite at charge 0, in two views. The defect's own atom has a thick black ring. No atom here has moved over 0.1 Å.

### All the formation energies

| Defect | Pt-rich (eV) | Pt-poor (eV) | Error bar (eV) |
|---|---|---|---|
| Ti vacancy | 2.08 | 2.42 | 0.02 |
| Ti-on-Fe antisite | 0.12 | −0.23 | 0.01 |
| Ti-on-Lu antisite | −0.16 | 0.21 | 0.02 |
| Ti-on-Ir antisite | 1.47 | 0.78 | 0.01 |
| Ti-on-Pt antisite | 3.51 | 2.45 | 0.01 |
| Fe vacancy | 1.49 | 1.49 | 0.02 |
| Fe-on-Ti antisite | 0.82 | 1.17 | 0.02 |
| Fe-on-Lu antisite | 0.58 | 1.30 | 0.01 |
| Fe-on-Ir antisite | 0.38 | 0.04 | 0.02 |
| Fe-on-Pt antisite | 1.84 | 1.12 | 0.01 |
| Lu vacancy | 2.70 | 3.42 | 0.01 |
| Lu-on-Ti antisite | 0.82 | 0.45 | 0.03 |
| Lu-on-Fe antisite | 1.80 | 1.09 | 0.01 |
| Lu-on-Ir antisite | 2.72 | 1.65 | 0.09 |
| Lu-on-Pt antisite | 4.98 | 3.55 | 0.02 |
| Ir vacancy | 1.78 | 1.43 | 0.01 |
| Ir-on-Ti antisite | 1.67 | 2.36 | 0.02 |
| Ir-on-Fe antisite | −0.26 | 0.09 | 0.02 |
| Ir-on-Lu antisite | 1.34 | 2.40 | 0.01 |
| Ir-on-Pt antisite | 0.50 | 0.12 | 0.01 |
| Pt vacancy | 1.78 | 1.07 | 0.02 |
| Pt-on-Ti antisite | 1.28 | 2.34 | 0.01 |
| Pt-on-Fe antisite | −0.14 | 0.58 | 0.02 |
| Pt-on-Lu antisite | 0.81 | 2.25 | 0.01 |
| Pt-on-Ir antisite | −0.19 | 0.18 | 0.04 |

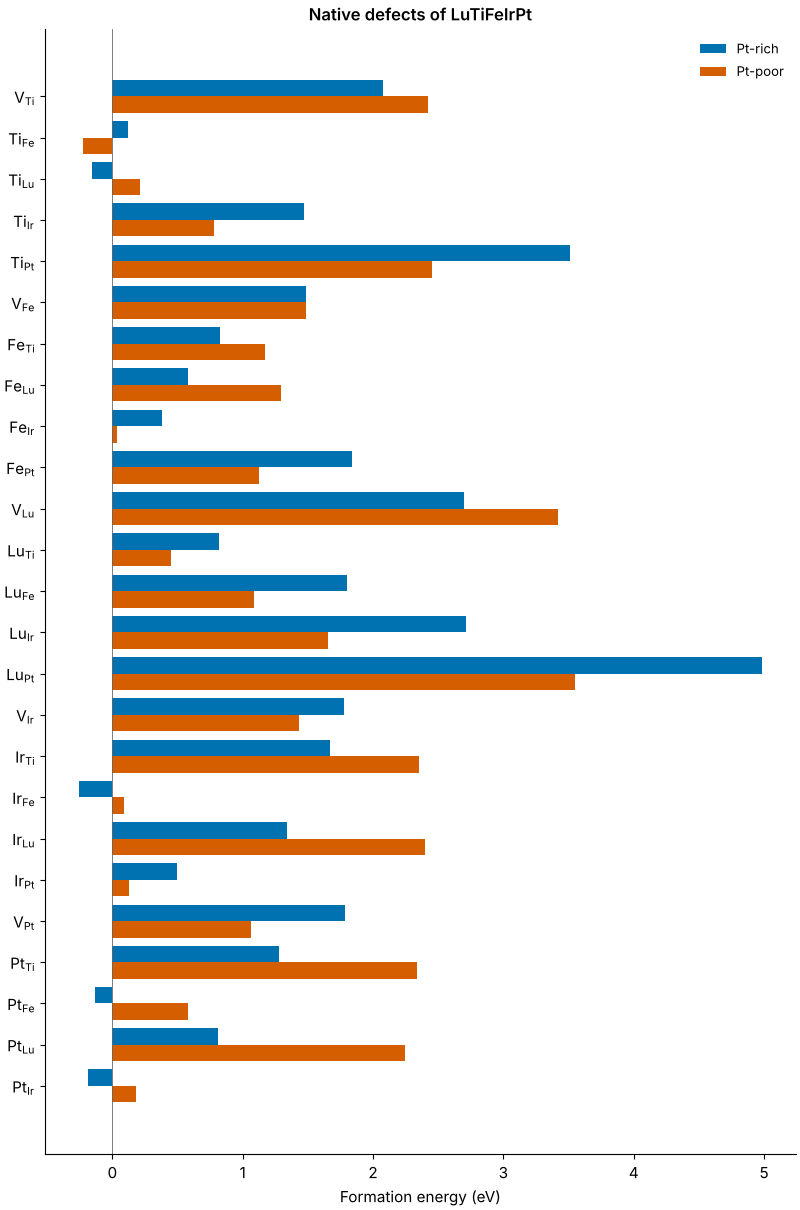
Each defect's formation energy under Pt-rich and Pt-poor conditions. V is a vacancy. A pair of elements is an atom of the first on a site of the second.

### Disorder that keeps the composition

A set of defects that keeps the composition has an energy that depends on no chemical potential. Its members are far apart. In its error bar their changes with k add with their signs.

| Set | Defects | Their E_f against the pure elements (eV) | Sum (eV) | For each defect (eV) |
|---|---|---|---|---|
| Fe–Ir exchange | Fe-on-Ir antisite, Ir-on-Fe antisite | (1.18) + (−1.05) | 0.13 ± 0.05 | 0.06 |
| Ir–Pt exchange | Ir-on-Pt antisite, Pt-on-Ir antisite | (0.70) + (−0.39) | 0.31 ± 0.04 | 0.15 |
| Ti–Lu exchange | Ti-on-Lu antisite, Lu-on-Ti antisite | (0.46) + (0.20) | 0.66 ± 0.02 | 0.33 |
| Ti–Fe exchange | Ti-on-Fe antisite, Fe-on-Ti antisite | (−1.03) + (1.97) | 0.94 ± 0.02 | 0.47 |
| Fe–Pt exchange | Fe-on-Pt antisite, Pt-on-Fe antisite | (2.83) + (−1.13) | 1.70 ± 0.02 | 0.85 |
| Fe–Lu exchange | Fe-on-Lu antisite, Lu-on-Fe antisite | (2.35) + (0.04) | 2.38 ± 0.01 | 1.19 |
| Ti–Ir exchange | Ti-on-Ir antisite, Ir-on-Ti antisite | (1.11) + (2.02) | 3.13 ± 0.02 | 1.57 |
| Schottky set | Fe vacancy, Ir vacancy, Lu vacancy, Pt vacancy, Ti vacancy | (1.36) + (2.44) + (4.34) + (2.65) + (3.10), with 5 atoms returned to the crystal at −0.810 each | 9.83 ± 0.03 | 1.97 |
| Lu–Ir exchange | Lu-on-Ir antisite, Ir-on-Lu antisite | (1.74) + (2.31) | 4.05 ± 0.09 | 2.03 |
| Ti–Pt exchange | Ti-on-Pt antisite, Pt-on-Ti antisite | (3.36) + (1.43) | 4.79 ± 0.02 | 2.39 |
| Lu–Pt exchange | Lu-on-Pt antisite, Pt-on-Lu antisite | (4.21) + (1.59) | 5.79 ± 0.03 | 2.90 |

### Limits

The supercell has 120 atoms, and no larger one was tried. Each kind was calculated on one site, from one start. Clusters and impurities are left out, so the cheapest defect is only that among defects of single atoms. Of the 25 states that count, 1 hadn't finished relaxing. In 1 of the others the energy had nearly stopped falling, but a force of over 0.1 eV/Å was left. The error bars cover the k-points, and the unfinished relaxation, and leave out the cell's size, the functional and any lower minimum that no start found. Only one of the polymorph's orderings was used, and it stands for orderings with under 1% of the weight at 300 K. The ions' moments start with 2 Ti + 2 Fe + 2 Ir up and 2 Ti + 2 Fe + 2 Ir down in the cell of 20 atoms, an order taken from the study of its magnetism. No Hubbard term is added.
